# Simulated properties of K2NaCa6Ta6Tl2CuO24, polymorph S98 (part 2 of 3)

The nominal charges in K2NaCa6Ta6Tl2CuO24 are K +1, Na +1, Ca +2, Ta +5, Tl +1, Cu +1 and O -2. A structure search gave the polymorphs and their orderings their names. “The learned potential” is the interatomic potential of that search. PET-MAD and PET-OMat are open learned potentials, and are named wherever they're used. Our DFT code, like VASP, is a plane-wave DFT code. These logs supplement a report on the compound, whose other calculations supply the inputs that aren't derived here.

S98, an ordered state, as relaxed in r²SCAN+rVV10 with no U, in fractional coordinates:
P1; a 6.717, b 9.801, c 9.849, α 119.5, β 90.5, γ 90.0
K 0.159 0.335 0.663
K 0.929 0.019 0.016
Na 0.176 0.313 0.979
Ca 0.662 0.338 0.661
Ca 0.427 0.000 0.997
Ca 0.915 0.656 0.989
Ca 0.166 0.674 0.679
Ca 0.914 0.020 0.669
Ca 0.168 0.014 0.326
Ta 0.408 0.018 0.686
Ta 0.672 0.669 0.693
Ta 0.678 0.018 0.340
Ta 0.436 0.304 0.326
Ta 0.409 0.671 0.984
Ta 0.674 0.311 0.971
Tl 0.293 0.651 0.315
Tl 0.767 0.643 0.341
Cu 0.027 0.390 0.289
O 0.439 0.553 0.753
O 0.448 0.247 0.791
O 0.449 0.196 0.453
O 0.210 0.560 0.022
O 0.871 0.288 0.822
O 0.879 0.551 0.726
O 0.206 0.980 0.537
O 0.218 0.451 0.444
O 0.878 0.157 0.471
O 0.873 0.777 0.647
O 0.879 0.871 0.224
O 0.878 0.341 0.116
O 0.616 0.482 0.483
O 0.618 0.975 0.518
O 0.623 0.531 0.005
O 0.476 0.344 0.147
O 0.455 0.852 0.199
O 0.458 0.803 0.665
O 0.206 0.042 0.833
O 0.646 0.789 0.923
O 0.646 0.080 0.865
O 0.205 0.792 0.950
O 0.641 0.125 0.215
O 0.228 0.157 0.206
K has 8 or 9 O at 2.59–3.13 Å; Na has 6 O at 2.26–2.52 Å; Ca has 6 or 7 O at 2.25–2.76 Å; Ta has 6 O at 1.87–2.22 Å; Tl has 5 or 7 O at 2.63–3.24 Å (uncounted ones from 3.19); Cu has 2 O at 1.82–1.84 Å.
By those neighbours, no two K share an anion; no two Na share an anion; the Ca polyhedra share corners and edges with one another and form a three-dimensional network; the Ta polyhedra share corners and edges with one another and form sheets; the Tl polyhedra share corners with one another and form isolated groups; no two Cu share an anion. All the bonds between cations and anions together form a three-dimensional network.

A calculation below may use another cell or other axes, or relax the structure again.

## Optical properties of K2NaCa6Ta6Tl2CuO24 in polymorph S98

It is one ordered structure, in space group P1.

#### Set-up

The cell has 42 atoms, and these vectors in Å, which fix the axes x, y and z and all fractional coordinates: a₁ = (6.7174, 0.0044, -0.0058); a₂ = (-0.0114, 9.8008, -0.0012); a₃ = (-0.0688, -4.8554, 8.5691). The ground state is that of r²SCAN+rVV10 in VASP, at 600 eV on a 3×2×2 mesh, with 348 valence electrons.

```
       N       E                     dE             d eps       ncg     rms          rms(c)
DAV:   1    -0.772761127524E+03   -0.77276E+03   -0.29169E+01  4592   0.339E+01    0.936E+01
DAV:   2    -0.770424710121E+03    0.23364E+01   -0.20853E+01  4640   0.411E+01    0.597E+01
DAV:   3    -0.772388044978E+03   -0.19633E+01   -0.27027E+01  4280   0.240E+01    0.340E+01
DAV:   4    -0.769793393947E+03    0.25947E+01   -0.66223E+00  4024   0.284E+01    0.531E+00
DAV:   5    -0.769965006628E+03   -0.17161E+00   -0.19423E+00  5584   0.376E+00    0.692E+00
DAV:   6    -0.769974415597E+03   -0.94090E-02   -0.11111E-01  5456   0.141E+00    0.534E+00
DAV:   7    -0.769970465329E+03    0.39503E-02   -0.60421E-02  5416   0.117E+00    0.451E+00
DAV:   8    -0.769987594122E+03   -0.17129E-01   -0.89162E-02  5080   0.193E+00    0.619E+00
DAV:   9    -0.769983246842E+03    0.43473E-02   -0.22504E-02  5536   0.585E-01    0.686E+00
DAV:  10    -0.769975595848E+03    0.76510E-02   -0.47341E-03  5896   0.421E-01    0.585E+00
DAV:  11    -0.769969926906E+03    0.56689E-02   -0.36656E-03  5440   0.347E-01    0.466E+00
DAV:  12    -0.769966722581E+03    0.32043E-02   -0.22076E-03  5016   0.241E-01    0.399E+00
DAV:  13    -0.769963673473E+03    0.30491E-02   -0.20662E-03  5080   0.261E-01    0.300E+00
DAV:  14    -0.769960845408E+03    0.28281E-02   -0.43245E-03  5232   0.365E-01    0.208E+00
DAV:  15    -0.769960227508E+03    0.61790E-03   -0.15935E-03  4768   0.160E-01    0.142E+00
DAV:  16    -0.769960077177E+03    0.15033E-03   -0.42141E-04  4008   0.729E-02    0.119E+00
DAV:  17    -0.769959560607E+03    0.51657E-03   -0.61855E-04  4216   0.158E-01    0.735E-01
DAV:  18    -0.769959357251E+03    0.20336E-03   -0.96610E-04  5320   0.150E-01    0.286E-01
DAV:  19    -0.769959357042E+03    0.20880E-06   -0.13862E-04  3952   0.464E-02    0.175E-01
DAV:  20    -0.769959360182E+03   -0.31399E-05   -0.16443E-05  2568   0.259E-02
   1 F= -.76995936E+03 E0= -.76995936E+03  d E =-.156006E-44
```

Its density was then held while many empty bands were found on other meshes. ε₂ is the sum of the squared dipoles of all the vertical transitions at each energy, broadened by Gaussians of 0.1 eV, since tetrahedra need too much memory in so large a cell. This treats electrons and holes as independent, so it has no excitons, no local fields and no transitions that need a phonon. These are the optical run's main settings.

```
ENCUT = 600
NBANDS = 341
ISMEAR = 0
SIGMA = 0.1
METAGGA = R2SCAN
LUSE_VDW = True
BPARAM = 11.95
CPARAM = 0.0093
ICHARG = 11
LOPTICS = True
OMEGAMAX = 120
NEDOS = 12001
CSHIFT = 1e-06
```

#### Convergence

Both meshes are moved off Γ by half a step, along each axis that has more than one point. A point that lies right on a light band's edge gives that edge too much weight. Here the edge isn't at Γ, so the mesh whose least direct gap is nearer the true one may overshoot, and the other fall short.

On the 3×2×2 mesh VASP's real part begins with the static tensor:

```
  frequency dependent      REAL DIELECTRIC FUNCTION (independent particle, no local field effects) density-density
     E(ev)        X           Y           Z
    0.000000    5.072502    4.533611    4.420855
```

On the 4×3×3 mesh VASP's real part begins with the static tensor:

```
  frequency dependent      REAL DIELECTRIC FUNCTION (independent particle, no local field effects) density-density
     E(ev)        X           Y           Z
    0.000000    5.021190    4.539612    4.420532
```

| Mesh | Distinct points | Bands | Complete to (eV) | Least direct gap (eV) | ε₁(0) along x | Along y | Along z | Mean |
| --- | --- | --- | --- | --- | --- | --- | --- | --- |
| 3×2×2 | 6 | 352 | 22.45 | 2.033 | 5.070 | 4.533 | 4.420 | 4.674 |
| 4×3×3 | 18 | 352 | 22.46 | 1.921 | 5.020 | 4.539 | 4.420 | 4.660 |

A run is complete up to its top band's lowest level, measured from the valence top. VASP rounds the number of bands up to suit its processors, so two meshes can have unlike numbers. The finer mesh is the one used from here on. As a check, the static limit was also summed directly from the dipoles at the mesh's points, as ε = 1 + (8π e²/V) Σ w r²/ΔE, where r² is the squared dipole as a mean over x, y and z, with e² = 14.400 eV Å, V = 564.11 Å³ and w each point's weight with its spins. That gives 4.660, against 4.660 from VASP. Up to 20 eV, where both runs are complete, this sum is 4.374 on the coarser mesh and 4.359 on the finer. The table shows how this sum and the oscillator strengths build up with the transitions' energy.

| Up to (eV) | ε₁(0) so far | Electrons' worth of strength |
| --- | --- | --- |
| 2 | 1.193 | 0.30 |
| 3 | 1.264 | 0.52 |
| 4 | 1.437 | 1.40 |
| 5 | 1.659 | 3.31 |
| 6 | 2.206 | 10.18 |
| 7 | 2.748 | 19.43 |
| 8 | 3.017 | 25.57 |
| 9 | 3.265 | 32.92 |
| 10 | 3.525 | 42.57 |
| 12 | 3.947 | 62.95 |
| 14 | 4.118 | 74.50 |
| 16 | 4.205 | 82.45 |
| 18 | 4.282 | 91.54 |
| 20 | 4.359 | 102.97 |
| 22 | 4.426 | 115.16 |
| 24 | 4.487 | 128.17 |
| 26 | 4.518 | 136.13 |
| 28 | 4.561 | 149.19 |
| 30 | 4.597 | 161.51 |
| all | 4.660 | 201.38 |

A complete set of bands would give about the cell's 348 electrons, so 147 are missing, all in transitions above 22.46 eV. One electron's strength at the energy ΔE adds (4π e² ħ²/mV)/ΔE² = 2.44 eV²/ΔE² to the static permittivity. So the permittivity here is too low, by at most 147 × 2.44/22.46² = 0.71, and by less as far as those transitions lie higher.

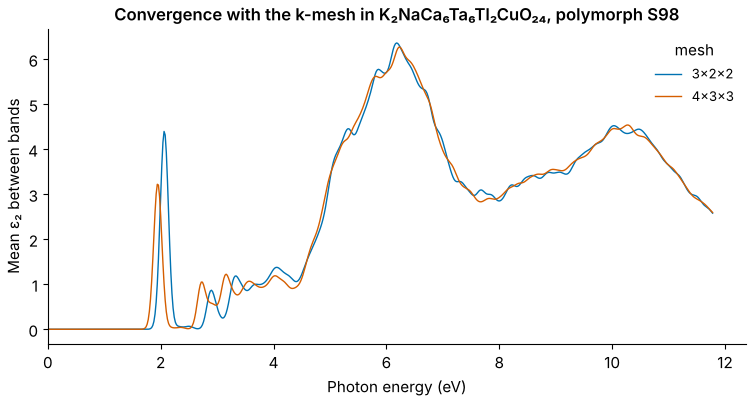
The mean ε₂ of transitions between bands on each k-mesh, as calculated, with no shift and no further smoothing.

#### The gap

The band edges were sought on the finer mesh and in a further run at the held density, at Γ and at the band edges' own points. These are VASP's levels in eV round the gap, where the edges and the least direct gap lie.

```
 k-point     2 :       0.5000    0.3333    0.0000
  band No.  band energies     occupation
    173       4.7351      2.00000
    174       5.1131      2.00000
    175       8.0940      0.00000
    176       8.3528      0.00000
 k-point     3 :       0.0000    0.0000    0.3333
  band No.  band energies     occupation
    173       4.7067      2.00000
    174       4.8930      2.00000
    175       6.6781      0.00000
    176       8.2053      0.00000
```

So r²SCAN+rVV10 has the valence top at (0.5, 0.333, 0) and the conduction bottom at (0, 0, 0.333), and its gap is 6.6781 − 5.1131 = 1.565 eV. The least direct gap is 1.785 eV, at (0, 0, 0.333).

A semilocal functional tends to make gaps too narrow, so the levels were calculated again in the hybrid HSE06. A gap needs fewer k-points than a spectrum does. It was run at 500 eV on a 3×2×2 mesh, with the band edges' own points added at no weight where the mesh lacks them. r²SCAN was run first with the same settings and no rVV10, to give the starting orbitals and a gap to compare with.

```
 k-point     9 :       0.5000    0.3333    0.0000
  band No.  band energies     occupation
    173       4.7663      2.00000
    174       5.1432      2.00000
    175       8.1253      0.00000
    176       8.3807      0.00000
 k-point     5 :       0.0000    0.0000    0.5000
  band No.  band energies     occupation
    173       4.7333      2.00000
    174       4.9253      2.00000
    175       6.7182      0.00000
    176       8.2063      0.00000
```

Its gap is 6.7182 − 5.1432 = 1.575 eV, and its least direct gap among these few points 1.793 eV. The hybrid then took these settings and cycles.

```
ENCUT = 500
NBANDS = 192
GGA = PE
LHFCALC = True
HFSCREEN = 0.20787
PRECFOCK = Fast
```

```
       N       E                     dE             d eps       ncg     rms          rms(c)
DAV:   1    -0.440249834926E+03   -0.44025E+03   -0.97448E+00  5640   0.141E+01    0.237E+02
DAV:   2    -0.440325988969E+03   -0.76154E-01   -0.10961E+00  6448   0.805E+00    0.241E+02
DAV:   3    -0.440319081674E+03    0.69073E-02   -0.24262E-01  7360   0.226E+00    0.225E+02
DAV:   4    -0.440315353844E+03    0.37278E-02   -0.44923E-02  6216   0.113E+00    0.186E+02
DAV:   5    -0.440316591491E+03   -0.12376E-02   -0.17228E-02  5608   0.534E-01    0.153E+02
DAV:   6    -0.440318476917E+03   -0.18854E-02   -0.40671E-03  3168   0.337E-01    0.120E+02
DAV:   7    -0.440319974500E+03   -0.14976E-02   -0.29615E-03  3008   0.289E-01    0.948E+01
DAV:   8    -0.440321184317E+03   -0.12098E-02   -0.26082E-03  3224   0.297E-01    0.758E+01
DAV:   9    -0.440322088095E+03   -0.90378E-03   -0.19105E-03  2760   0.269E-01    0.612E+01
DAV:  10    -0.440322686990E+03   -0.59890E-03   -0.11280E-03  2432   0.258E-01    0.473E+01
DAV:  11    -0.440323087646E+03   -0.40066E-03   -0.93927E-04  2416   0.243E-01
   1 F= -.44032309E+03 E0= -.44032309E+03  d E =-.879416E-33
```

These are its levels at every point that was run.

```
 k-point     1 :       0.0000    0.0000    0.0000
  band No.  band energies     occupation
    173       3.7880      2.00000
    174       4.2933      2.00000
    175       6.8139      0.00000
    176       8.6592      0.00000
 k-point     2 :       0.3333    0.0000    0.0000
  band No.  band energies     occupation
    173       3.6996      2.00000
    174       4.5111      2.00000
    175       8.1630      0.00000
    176       8.7170      0.00000
 k-point     3 :       0.0000    0.5000    0.0000
  band No.  band energies     occupation
    173       3.7676      2.00000
    174       4.2633      2.00000
    175       6.8136      0.00000
    176       8.4406      0.00000
 k-point     4 :       0.3333    0.5000    0.0000
  band No.  band energies     occupation
    173       3.6977      2.00000
    174       4.5200      2.00000
    175       8.0878      0.00000
    176       8.5556      0.00000
 k-point     5 :       0.0000    0.0000    0.5000
  band No.  band energies     occupation
    173       3.7470      2.00000
    174       4.3051      2.00000
    175       6.7867      0.00000
    176       8.5454      0.00000
 k-point     6 :       0.3333    0.0000    0.5000
  band No.  band energies     occupation
    173       3.6914      2.00000
    174       4.4939      2.00000
    175       8.1279      0.00000
    176       8.5765      0.00000
 k-point     7 :       0.0000    0.5000    0.5000
  band No.  band energies     occupation
    173       3.7663      2.00000
    174       4.2639      2.00000
    175       6.8037      0.00000
    176       8.5196      0.00000
 k-point     8 :       0.3333    0.5000    0.5000
  band No.  band energies     occupation
    173       3.6972      2.00000
    174       4.5136      2.00000
    175       8.0898      0.00000
    176       8.6662      0.00000
 k-point     9 :       0.5000    0.3333    0.0000
  band No.  band energies     occupation
    173       3.7066      2.00000
    174       4.5490      2.00000
    175       8.4465      0.00000
    176       8.7246      0.00000
 k-point    10 :       0.0000    0.0000    0.3333
  band No.  band energies     occupation
    173       3.7577      2.00000
    174       4.3024      2.00000
    175       6.7935      0.00000
    176       8.5753      0.00000
```

The valence top lies at (0.5, 0.333, 0) and the conduction bottom at (0, 0, 0.5), so the gap is 6.7867 − 4.5490 = 2.238 eV. Among these points the least direct gap is 2.482 eV, at (0, 0, 0.5). At the same settings the hybrid thus changes the gap by +0.663 eV. Those settings, with no rVV10, a lower cutoff and fewer points, take the gap from r²SCAN+rVV10's 1.565 to 1.575 eV, which no error bar here covers. Against the gap of the spectrum's own bands, HSE06's lies 2.2377 − 1.5650 = 0.6727 eV higher. Moving all their empty levels up by that puts their least direct gap at 1.785 + 0.673 = 2.46 eV.

For an error bar both were run again on a 2×2×2 mesh. First r²SCAN, then HSE06:

```
 k-point     4 :       0.5000    0.5000    0.0000
  band No.  band energies     occupation
    173       4.7322      2.00000
    174       5.1196      2.00000
    175       8.0902      0.00000
    176       8.3623      0.00000
 k-point     5 :       0.0000    0.0000    0.5000
  band No.  band energies     occupation
    173       4.6999      2.00000
    174       4.9031      2.00000
    175       6.7251      0.00000
    176       8.2050      0.00000
```

```
 k-point     4 :       0.5000    0.5000    0.0000
  band No.  band energies     occupation
    173       3.6784      2.00000
    174       4.5389      2.00000
    175       8.4098      0.00000
    176       8.7067      0.00000
 k-point     5 :       0.0000    0.0000    0.5000
  band No.  band energies     occupation
    173       3.7318      2.00000
    174       4.2901      2.00000
    175       6.8035      0.00000
    176       8.5449      0.00000
```

Here the gaps are 6.7251 − 5.1196 = 1.606 eV and 6.8035 − 4.5389 = 2.265 eV, so the hybrid's change is +0.659 eV. HSE06's gaps on the two meshes differ by |2.2377 − 2.2646| = 0.0269 eV.

Heavy atoms' orbitals make up part of the band edges, so r²SCAN was also run with spinors and spin–orbit coupling, self-consistently on a 2×2×2 mesh with the band edges' own points added. Without the coupling it gave edges that are already printed above. These are the edges with it, where each level holds one electron.

```
 k-point     4 :       0.5000    0.5000    0.0000
  band No.  band energies     occupation
    345       4.7078      1.00000
    346       4.7078      1.00000
    347       5.1013      1.00000
    348       5.1013      1.00000
    349       8.0228      0.00000
    350       8.0228      0.00000
    351       8.2232      0.00000
    352       8.2232      0.00000
 k-point     5 :       0.0000    0.0000    0.5000
  band No.  band energies     occupation
    345       4.6758      1.00000
    346       4.6758      1.00000
    347       4.8849      1.00000
    348       4.8849      1.00000
    349       6.6057      0.00000
    350       6.6057      0.00000
    351       8.1339      0.00000
    352       8.1339      0.00000
```

The gap goes from 6.7251 − 5.1196 = 1.606 eV to 6.6057 − 5.1013 = 1.504 eV, a change of -0.101 eV. Added to HSE06's gap, that gives 2.14 eV. The spectrum below leaves the coupling out.

#### Which transitions are allowed

A transition's oscillator strength along an axis is f = ΔE |r|² / (ħ²/2m), with r the dipole between its two states, read from VASP's file WAVEDER. It is added up over degenerate levels, for one spin. ħ²/2m is 3.810 eV Å². Here and below, physical constants are CODATA's. V1 is the highest filled band and C1 the lowest empty one. Here a transition counts as allowed if f reaches 0.05 along some axis, as forbidden if it stays under 0.001, and as weak in between. These are the lowest at the points of the further run, among those from at most the 11 highest filled bands to at most the 7 lowest empty ones, with r²SCAN+rVV10's own energies.

At (0.125, 0.167, 0.5):

| ΔE (eV) | From | To | r² along x, y, z (Å²) | f along x | f along y | f along z | Kind |
| --- | --- | --- | --- | --- | --- | --- | --- |
| 1.921 | V1 (Cu d 51% and O p 26%) | C1 (Tl p 46%, O p 20% and Cu d 17%) | 1.3036, 0.4513, 0.0109 | 0.6573 | 0.2275 | 0.0055 | allowed |
| 2.161 | V2 (Cu d 72% and O p 24%) | C1 (Tl p 46%, O p 20% and Cu d 17%) | 0.0090, 0.0070, 0.0034 | 0.0051 | 0.0040 | 0.0019 | weak |
| 2.338 | V3 (Cu d 73% and O p 22%) | C1 (Tl p 46%, O p 20% and Cu d 17%) | 0.0008, 0.0148, 0.0170 | 0.0005 | 0.0091 | 0.0104 | weak |
| 2.710 | V4 (Cu d 75% and O p 13%) | C1 (Tl p 46%, O p 20% and Cu d 17%) | 0.4752, 0.0072, 0.0006 | 0.3381 | 0.0051 | 0.0004 | allowed |
| 2.852 | V5 (Cu d 85% and O p 11%) | C1 (Tl p 46%, O p 20% and Cu d 17%) | 0.0660, 0.0225, 0.0009 | 0.0494 | 0.0168 | 0.0006 | weak |
| 3.164 | V6 (O p 54%, Tl s 21% and Cu d 19%) | C1 (Tl p 46%, O p 20% and Cu d 17%) | 0.5947, 0.0117, 0.0001 | 0.4939 | 0.0097 | 0.0001 | allowed |
| 3.238 | V7 (O p 92%) | C1 (Tl p 46%, O p 20% and Cu d 17%) | 0.0195, 0.0057, 0.0017 | 0.0166 | 0.0049 | 0.0015 | weak |
| 3.251 | V1 (Cu d 51% and O p 26%) | C2 (Ta d 74% and O p 14%) | 0.0015, 0.0061, 0.0240 | 0.0013 | 0.0052 | 0.0205 | weak |
| 3.264 | V8 (O p 84%) | C1 (Tl p 46%, O p 20% and Cu d 17%) | 0.1353, 0.0066, 0.0007 | 0.1159 | 0.0057 | 0.0006 | allowed |
| 3.323 | V1 (Cu d 51% and O p 26%) | C3 (Ta d 73% and O p 12%) | 0.0105, 0.0105, 0.0071 | 0.0091 | 0.0092 | 0.0062 | weak |
| 3.323 | V9 (O p 91%) | C1 (Tl p 46%, O p 20% and Cu d 17%) | 0.0248, 0.0283, 0.0029 | 0.0216 | 0.0247 | 0.0025 | weak |
| 3.375 | V10 (O p 89%) | C1 (Tl p 46%, O p 20% and Cu d 17%) | 0.0120, 0.0381, 0.0006 | 0.0106 | 0.0338 | 0.0005 | weak |

At (0.5, 0.333, 0):

| ΔE (eV) | From | To | r² along x, y, z (Å²) | f along x | f along y | f along z | Kind |
| --- | --- | --- | --- | --- | --- | --- | --- |
| 2.981 | V1 (Cu d 57% and O p 23%) | C1 (Ta d 79%) | 0.0044, 0.0315, 0.0047 | 0.0034 | 0.0246 | 0.0036 | weak |
| 3.240 | V1 (Cu d 57% and O p 23%) | C2 (Ta d 79% and O p 12%) | 0.0061, 0.0034, 0.0169 | 0.0052 | 0.0029 | 0.0144 | weak |
| 3.282 | V1 (Cu d 57% and O p 23%) | C3 (Ta d 74% and O p 13%) | 0.0242, 0.0165, 0.0094 | 0.0209 | 0.0143 | 0.0081 | weak |
| 3.359 | V2 (Cu d 70% and O p 26%) | C1 (Ta d 79%) | 0.0178, 0.0009, 0.0032 | 0.0157 | 0.0008 | 0.0028 | weak |
| 3.494 | V1 (Cu d 57% and O p 23%) | C4 (Ta d 73% and O p 14%) | 0.0219, 0.0131, 0.0207 | 0.0201 | 0.0120 | 0.0190 | weak |
| 3.560 | V1 (Cu d 57% and O p 23%) | C5 (Ta d 67% and O p 18%) | 0.0129, 0.1363, 0.0003 | 0.0120 | 0.1274 | 0.0003 | allowed |
| 3.574 | V3 (Cu d 75% and O p 21%) | C1 (Ta d 79%) | 0.0316, 0.0095, 0.0044 | 0.0296 | 0.0089 | 0.0041 | weak |
| 3.618 | V2 (Cu d 70% and O p 26%) | C2 (Ta d 79% and O p 12%) | 0.0302, 0.0042, 0.0010 | 0.0287 | 0.0040 | 0.0010 | weak |
| 3.660 | V2 (Cu d 70% and O p 26%) | C3 (Ta d 74% and O p 13%) | 0.0180, 0.0014, 0.0037 | 0.0173 | 0.0013 | 0.0036 | weak |
| 3.704 | V1 (Cu d 57% and O p 23%) | C6 (Ta d 72% and O p 15%) | 0.0080, 0.0111, 0.0022 | 0.0078 | 0.0107 | 0.0022 | weak |
| 3.833 | V3 (Cu d 75% and O p 21%) | C2 (Ta d 79% and O p 12%) | 0.0040, 0.0004, 0.0109 | 0.0040 | 0.0004 | 0.0109 | weak |
| 3.872 | V2 (Cu d 70% and O p 26%) | C4 (Ta d 73% and O p 14%) | 0.0033, 0.0032, 0.0092 | 0.0033 | 0.0032 | 0.0093 | weak |

At (0, 0, 0.333):

| ΔE (eV) | From | To | r² along x, y, z (Å²) | f along x | f along y | f along z | Kind |
| --- | --- | --- | --- | --- | --- | --- | --- |
| 1.785 | V1 (Cu d 50% and O p 28%) | C1 (Tl p 46%, O p 22% and Cu d 22%) | 0.3639, 0.6979, 0.0130 | 0.1705 | 0.3270 | 0.0061 | allowed |
| 1.971 | V2 (Cu d 71% and O p 24%) | C1 (Tl p 46%, O p 22% and Cu d 22%) | 0.0525, 0.0029, 0.0037 | 0.0272 | 0.0015 | 0.0019 | weak |
| 2.142 | V3 (Cu d 72% and O p 23%) | C1 (Tl p 46%, O p 22% and Cu d 22%) | 0.0410, 0.0129, 0.0141 | 0.0231 | 0.0073 | 0.0080 | weak |
| 2.469 | V4 (Cu d 69%, O p 15% and Tl s 12%) | C1 (Tl p 46%, O p 22% and Cu d 22%) | 1.1771, 0.0171, 0.0002 | 0.7627 | 0.0111 | 0.0001 | allowed |
| 2.662 | V5 (Cu d 85% and O p 12%) | C1 (Tl p 46%, O p 22% and Cu d 22%) | 0.0558, 0.0307, 0.0000 | 0.0390 | 0.0214 | 0.0000 | weak |
| 2.946 | V6 (O p 47%, Cu d 27% and Tl s 22%) | C1 (Tl p 46%, O p 22% and Cu d 22%) | 0.8469, 0.0021, 0.0040 | 0.6550 | 0.0017 | 0.0031 | allowed |
| 3.047 | V7 (O p 88%) | C1 (Tl p 46%, O p 22% and Cu d 22%) | 0.0199, 0.0294, 0.0008 | 0.0159 | 0.0235 | 0.0006 | weak |
| 3.076 | V8 (O p 90%) | C1 (Tl p 46%, O p 22% and Cu d 22%) | 0.0616, 0.0103, 0.0072 | 0.0497 | 0.0083 | 0.0058 | weak |
| 3.155 | V9 (O p 87%) | C1 (Tl p 46%, O p 22% and Cu d 22%) | 0.0026, 0.0750, 0.0012 | 0.0021 | 0.0621 | 0.0010 | allowed |
| 3.174 | V10 (O p 92%) | C1 (Tl p 46%, O p 22% and Cu d 22%) | 0.0181, 0.0055, 0.0030 | 0.0151 | 0.0046 | 0.0025 | weak |
| 3.261 | V11 (O p 88%) | C1 (Tl p 46%, O p 22% and Cu d 22%) | 0.1381, 0.0151, 0.0068 | 0.1182 | 0.0129 | 0.0058 | allowed |
| 3.312 | V1 (Cu d 50% and O p 28%) | C2 (Ta d 73% and O p 14%) | 0.0048, 0.0119, 0.0278 | 0.0041 | 0.0103 | 0.0242 | weak |

At Γ:

| ΔE (eV) | From | To | r² along x, y, z (Å²) | f along x | f along y | f along z | Kind |
| --- | --- | --- | --- | --- | --- | --- | --- |
| 1.812 | V1 (Cu d 51% and O p 28%) | C1 (Tl p 46%, O p 23% and Cu d 21%) | 0.3480, 0.6942, 0.0236 | 0.1655 | 0.3301 | 0.0112 | allowed |
| 1.980 | V2 (Cu d 70% and O p 25%) | C1 (Tl p 46%, O p 23% and Cu d 21%) | 0.0610, 0.0085, 0.0021 | 0.0317 | 0.0044 | 0.0011 | weak |
| 2.165 | V3 (Cu d 72% and O p 23%) | C1 (Tl p 46%, O p 23% and Cu d 21%) | 0.0339, 0.0079, 0.0089 | 0.0192 | 0.0045 | 0.0051 | weak |
| 2.497 | V4 (Cu d 71%, O p 14% and Tl s 12%) | C1 (Tl p 46%, O p 23% and Cu d 21%) | 1.0547, 0.0185, 0.0011 | 0.6913 | 0.0121 | 0.0007 | allowed |
| 2.680 | V5 (Cu d 84% and O p 13%) | C1 (Tl p 46%, O p 23% and Cu d 21%) | 0.0522, 0.0278, 0.0020 | 0.0367 | 0.0196 | 0.0014 | weak |
| 2.927 | V6 (O p 55%, Cu d 26% and Tl s 15%) | C1 (Tl p 46%, O p 23% and Cu d 21%) | 0.4525, 0.0033, 0.0086 | 0.3477 | 0.0026 | 0.0066 | allowed |
| 3.022 | V7 (O p 90%) | C1 (Tl p 46%, O p 23% and Cu d 21%) | 0.0000, 0.0858, 0.0000 | 0.0000 | 0.0680 | 0.0000 | allowed |
| 3.070 | V8 (O p 87%) | C1 (Tl p 46%, O p 23% and Cu d 21%) | 0.1319, 0.0319, 0.0000 | 0.1063 | 0.0257 | 0.0000 | allowed |
| 3.132 | V9 (O p 88%) | C1 (Tl p 46%, O p 23% and Cu d 21%) | 0.0333, 0.0067, 0.0676 | 0.0274 | 0.0055 | 0.0556 | allowed |
| 3.252 | V10 (O p 91%) | C1 (Tl p 46%, O p 23% and Cu d 21%) | 0.0049, 0.0020, 0.0062 | 0.0042 | 0.0017 | 0.0053 | weak |
| 3.317 | V11 (O p 84%) | C1 (Tl p 46%, O p 23% and Cu d 21%) | 0.2983, 0.0010, 0.0027 | 0.2597 | 0.0009 | 0.0023 | allowed |
| 3.408 | V1 (Cu d 51% and O p 28%) | C2 (Ta d 66% and O p 15%) | 0.0184, 0.0507, 0.0000 | 0.0164 | 0.0454 | 0.0000 | weak |

The lowest transition, at (0, 0, 0.333), goes from Cu d 50% and O p 28% to Tl p 46%, O p 22% and Cu d 22%. It is allowed, with f = 0.327 along y.

#### The spectrum

These are rows of VASP's imaginary part, every 0.1 eV and then every 0.5, on the 4×3×3 mesh, from just under the gap, before any shift.

```
  frequency dependent IMAGINARY DIELECTRIC FUNCTION (independent particle, no local field effects) density-density
     E(ev)      X         Y         Z
    1.500000    0.000000    0.000000    0.000000
    1.600000    0.000073    0.000026    0.000001
    1.700000    0.021618    0.007492    0.000194
    1.800000    0.931264    0.319165    0.008755
    1.900000    5.912577    1.993090    0.058489
    2.000000    5.541767    1.829476    0.058432
    2.100000    0.781719    0.272006    0.017708
    2.200000    0.044538    0.053054    0.020492
    2.300000    0.008192    0.050297    0.050496
    2.400000    0.002413    0.047049    0.054510
    2.500000    0.023610    0.008273    0.008897
    2.600000    0.665367    0.018295    0.001056
    2.700000    2.807158    0.092595    0.004952
    2.800000    2.180829    0.249894    0.015771
    2.900000    1.265347    0.444809    0.032705
    3.000000    1.230477    0.346646    0.032793
    3.100000    2.655000    0.276508    0.095060
    3.200000    2.657680    0.586582    0.228198
    3.300000    1.430160    0.777876    0.284712
    3.400000    1.304875    0.777387    0.310892
    3.500000    1.726781    0.831365    0.437733
    3.600000    1.718156    0.886987    0.560073
    3.700000    1.557674    0.754865    0.592279
    3.800000    1.432768    0.789439    0.565768
    3.900000    1.242495    1.081467    0.721869
    4.000000    1.161519    1.470882    0.902565
    4.100000    1.208456    1.399550    0.839617
    4.200000    1.231211    1.109848    0.799527
    4.300000    1.259162    0.760773    0.713762
    4.400000    1.346975    0.682957    0.775992
    4.500000    1.424989    0.938473    1.031206
    4.600000    1.909247    1.331704    1.458387
    4.700000    2.246353    1.734364    1.843897
    4.800000    2.634922    2.088661    2.159866
    4.900000    3.231100    2.591267    2.827536
    5.000000    3.746375    3.161484    3.370831
    5.100000    3.706594    3.749829    3.865669
    5.200000    3.272967    4.237041    4.709934
    5.300000    3.078469    4.484458    5.130170
    5.400000    3.435753    4.894668    5.003558
    5.500000    3.635652    4.967537    5.443515
    5.600000    3.908809    5.079093    5.935497
    5.700000    4.469523    5.584174    6.070155
    5.800000    4.827576    5.805889    6.212958
    5.900000    5.023174    5.846816    5.959024
    6.000000    5.082897    6.183972    5.876073
    6.100000    5.184124    6.531722    5.915604
    6.200000    5.229486    7.108550    6.358288
    6.300000    5.045679    6.789740    6.588216
    6.400000    4.604317    6.475784    6.808878
    6.500000    4.198471    6.325296    6.865400
    6.600000    3.827621    6.244216    6.487655
    6.700000    3.542372    5.632765    6.441082
    6.800000    3.147633    5.172916    6.330040
    6.900000    3.076820    4.870813    5.112504
    7.000000    3.171746    4.316025    4.421639
    7.100000    3.334518    3.865329    4.065344
    7.200000    3.473730    3.490200    3.684915
    7.300000    3.375755    3.007297    3.425008
    7.400000    3.577914    2.663201    3.182745
    7.500000    3.647945    2.555089    2.931448
    7.600000    3.249167    2.496966    2.895002
    7.700000    3.174628    2.424722    2.928254
    7.800000    3.174868    2.561482    2.986774
    7.900000    2.979915    2.683305    2.996292
    8.000000    2.986495    2.751425    3.024778
    8.100000    3.094695    2.882920    3.159004
    8.200000    3.098016    3.060116    3.295166
    8.300000    3.132935    3.233930    3.286235
    8.400000    3.159857    3.293505    3.303560
    8.500000    3.164055    3.294153    3.530473
    8.600000    3.209219    3.323765    3.715107
    8.700000    3.229081    3.315649    3.793492
    8.800000    3.261775    3.346243    3.753228
    8.900000    3.439396    3.442330    3.734469
    9.000000    3.413261    3.574109    3.654807
    9.100000    3.223940    3.569512    3.766640
    9.200000    3.244966    3.571992    3.881775
    9.300000    3.331270    3.843182    3.939083
    9.400000    3.459198    3.953209    3.952993
    9.500000    3.619156    3.814592    4.067907
    9.600000    3.792325    3.839078    4.181952
    9.700000    4.071757    3.966123    4.254055
    9.800000    4.231923    4.105935    4.199274
    9.900000    4.344935    4.313249    4.275270
   10.000000    4.455260    4.468030    4.438695
   10.100000    4.557420    4.392644    4.392784
   10.200000    4.741272    4.352795    4.379601
   10.300000    4.888659    4.299058    4.408284
   10.400000    4.740019    4.167770    4.219565
   10.500000    4.665639    4.143937    4.056739
   10.600000    4.652350    4.134396    3.957448
   10.700000    4.615542    3.951407    3.793991
   10.800000    4.501498    3.666369    3.707529
   10.900000    4.365399    3.468104    3.571705
   11.000000    4.278832    3.256252    3.435380
   11.100000    4.159776    3.178525    3.266620
   11.200000    3.914315    3.118443    3.064272
   11.300000    3.611378    3.036358    2.913919
   11.400000    3.299511    2.908743    2.793526
   11.500000    3.132644    2.760062    2.799405
   11.600000    3.020438    2.646334    2.791869
   11.700000    2.889825    2.535387    2.684578
   12.000000    2.556173    2.245476    2.256132
   12.500000    2.534672    1.883297    1.844614
   13.000000    1.906400    1.587579    1.574345
   13.500000    1.458206    1.338939    1.412281
   14.000000    1.140790    1.139791    1.188639
   14.500000    1.107321    1.049486    0.999611
   15.000000    1.111115    0.976859    0.915855
   15.500000    1.044972    0.973026    0.950892
   16.000000    1.037153    1.040078    0.988266
   16.500000    1.019636    1.043602    1.016872
   17.000000    1.088358    1.026501    1.010458
   17.500000    1.082988    1.004886    0.976919
   18.000000    1.077704    1.042466    1.037801
   18.500000    1.097014    1.192990    1.179403
   19.000000    1.067288    1.293854    1.311183
   19.500000    1.125128    1.205298    1.150158
   20.000000    1.007610    1.137538    1.143238
   20.500000    0.941560    1.098848    1.078100
   21.000000    0.896853    1.078910    1.064130
   21.500000    1.033134    1.216017    1.219393
   22.000000    1.307136    1.348131    1.309592
```

Every transition under 30 eV was moved up by the 0.673 eV that brings the gap to HSE06's, with its dipole kept, and ε₁ was found again. That takes the mean static permittivity from 4.66 to 4.32, with principal values from 4.15 to 4.61.

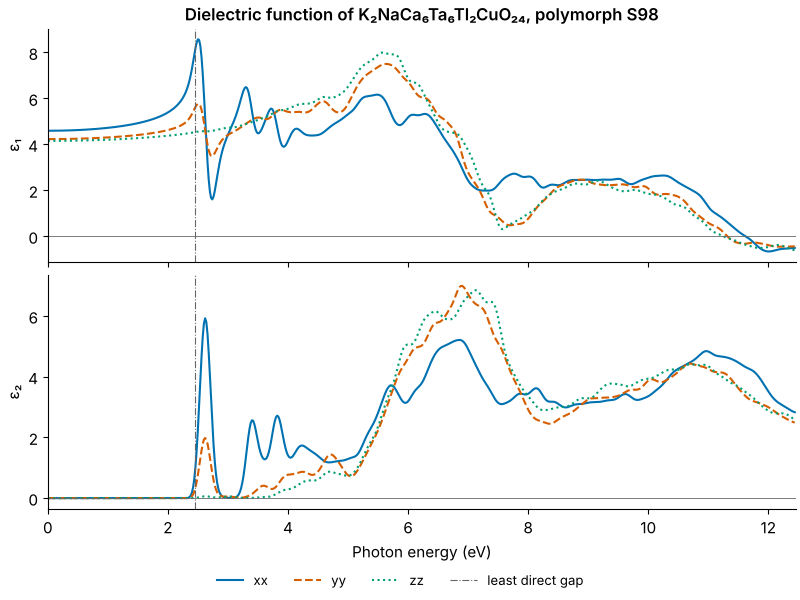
The real (top) and imaginary (bottom) diagonal parts of the dielectric tensor from independent transitions in r²SCAN+rVV10, moved up by 0.67 eV to HSE06's gap, smoothed by 0.05 eV.

The table gives the tensor that results, in the axes above, each value as a mean over 0.02 eV. The complex index is n + ik = √ε, the absorption coefficient is α = 4πk/λ, and the reflectance face on is |(√ε − 1)/(√ε + 1)|². In the table n, k and α are those of the mean of the tensor's diagonal, and R is the mean over its three principal polarisations.

| Energy (eV) | ε₁ xx | ε₁ yy | ε₁ zz | ε₁ xy | ε₁ xz | ε₁ yz | ε₂ xx | ε₂ yy | ε₂ zz | ε₂ xy | ε₂ xz | ε₂ yz | n | k | α (1/µm) | R (%) |
| --- | --- | --- | --- | --- | --- | --- | --- | --- | --- | --- | --- | --- | --- | --- | --- | --- |
| 0.0 | 4.59 | 4.23 | 4.15 | -0.08 | 0.01 | 0.00 | 0.00 | 0.00 | 0.00 | 0.00 | 0.00 | 0.00 | 2.079 | 0.000 | 0.00 | 12.3 |
| 0.5 | 4.62 | 4.25 | 4.16 | -0.08 | 0.01 | 0.00 | 0.00 | 0.00 | 0.00 | 0.00 | 0.00 | 0.00 | 2.084 | 0.000 | 0.00 | 12.3 |
| 1.0 | 4.72 | 4.30 | 4.20 | -0.10 | 0.01 | 0.01 | 0.00 | 0.00 | 0.00 | 0.00 | 0.00 | 0.00 | 2.099 | 0.000 | 0.00 | 12.6 |
| 1.5 | 4.92 | 4.41 | 4.27 | -0.12 | 0.00 | 0.01 | 0.00 | 0.00 | 0.00 | 0.00 | 0.00 | 0.00 | 2.129 | 0.000 | 0.00 | 13.0 |
| 1.6 | 4.98 | 4.44 | 4.29 | -0.13 | 0.00 | 0.01 | 0.00 | 0.00 | 0.00 | 0.00 | 0.00 | 0.00 | 2.137 | 0.000 | 0.00 | 13.1 |
| 1.7 | 5.05 | 4.47 | 4.31 | -0.14 | 0.00 | 0.02 | 0.00 | 0.00 | 0.00 | 0.00 | 0.00 | 0.00 | 2.147 | 0.000 | 0.00 | 13.3 |
| 1.8 | 5.14 | 4.51 | 4.33 | -0.16 | 0.00 | 0.02 | 0.00 | 0.00 | 0.00 | 0.00 | 0.00 | 0.00 | 2.159 | 0.000 | 0.00 | 13.4 |
| 1.9 | 5.25 | 4.56 | 4.35 | -0.18 | -0.01 | 0.02 | 0.00 | 0.00 | 0.00 | 0.00 | 0.00 | 0.00 | 2.172 | 0.000 | 0.00 | 13.6 |
| 2.0 | 5.38 | 4.62 | 4.37 | -0.20 | -0.01 | 0.03 | 0.00 | 0.00 | 0.00 | 0.00 | 0.00 | 0.00 | 2.189 | 0.000 | 0.00 | 13.9 |
| 2.1 | 5.56 | 4.69 | 4.40 | -0.24 | -0.02 | 0.04 | 0.00 | 0.00 | 0.00 | 0.00 | 0.00 | 0.00 | 2.210 | 0.000 | 0.00 | 14.2 |
| 2.2 | 5.82 | 4.79 | 4.43 | -0.29 | -0.03 | 0.05 | 0.00 | 0.00 | 0.00 | 0.00 | 0.00 | 0.00 | 2.239 | 0.000 | 0.00 | 14.6 |
| 2.3 | 6.23 | 4.95 | 4.46 | -0.38 | -0.05 | 0.07 | 0.00 | 0.00 | 0.00 | 0.00 | 0.00 | 0.00 | 2.283 | 0.000 | 0.00 | 15.1 |
| 2.4 | 7.14 | 5.27 | 4.50 | -0.60 | -0.10 | 0.11 | 0.00 | 0.00 | 0.00 | 0.00 | 0.00 | 0.00 | 2.374 | 0.000 | 0.00 | 16.3 |
| 2.5 | 9.11 | 5.95 | 4.56 | -1.09 | -0.20 | 0.22 | 1.81 | 0.62 | 0.02 | -0.48 | -0.10 | 0.10 | 2.562 | 0.159 | 4.04 | 18.8 |
| 2.6 | 6.67 | 5.12 | 4.58 | -0.42 | -0.07 | 0.08 | 6.87 | 2.31 | 0.07 | -1.78 | -0.39 | 0.38 | 2.421 | 0.637 | 16.78 | 20.3 |
| 2.7 | 0.95 | 3.25 | 4.56 | 1.06 | 0.27 | -0.25 | 4.05 | 1.33 | 0.05 | -1.03 | -0.24 | 0.23 | 1.783 | 0.508 | 13.89 | 16.9 |
| 2.8 | 2.30 | 3.74 | 4.62 | 0.74 | 0.20 | -0.18 | 0.40 | 0.16 | 0.02 | -0.11 | -0.03 | 0.01 | 1.885 | 0.050 | 1.43 | 9.3 |
| 2.9 | 3.74 | 4.20 | 4.68 | 0.42 | 0.13 | -0.10 | 0.03 | 0.05 | 0.02 | -0.02 | 0.00 | -0.01 | 2.052 | 0.008 | 0.24 | 11.8 |
| 3.0 | 4.43 | 4.42 | 4.72 | 0.30 | 0.10 | -0.07 | 0.01 | 0.05 | 0.06 | -0.01 | 0.00 | -0.02 | 2.127 | 0.009 | 0.29 | 13.0 |
| 3.1 | 4.99 | 4.55 | 4.73 | 0.25 | 0.08 | -0.03 | 0.00 | 0.04 | 0.04 | 0.00 | 0.00 | -0.01 | 2.181 | 0.006 | 0.19 | 13.8 |
| 3.2 | 5.77 | 4.71 | 4.80 | 0.25 | 0.06 | -0.02 | 0.08 | 0.01 | 0.00 | 0.01 | 0.00 | 0.00 | 2.257 | 0.007 | 0.21 | 14.8 |
| 3.3 | 6.82 | 4.90 | 4.88 | 0.28 | 0.03 | -0.02 | 1.24 | 0.03 | 0.00 | 0.13 | -0.03 | 0.00 | 2.355 | 0.091 | 3.03 | 16.3 |
| 3.4 | 5.40 | 5.07 | 4.97 | 0.06 | 0.06 | 0.00 | 3.01 | 0.12 | 0.01 | 0.31 | -0.08 | 0.00 | 2.280 | 0.230 | 7.92 | 16.4 |
| 3.5 | 4.26 | 5.20 | 5.06 | -0.20 | 0.10 | 0.02 | 1.71 | 0.31 | 0.02 | 0.16 | -0.08 | 0.03 | 2.205 | 0.155 | 5.48 | 14.7 |
| 3.6 | 4.86 | 5.09 | 5.15 | -0.20 | 0.16 | 0.01 | 1.21 | 0.45 | 0.03 | -0.11 | -0.10 | 0.06 | 2.247 | 0.126 | 4.58 | 15.0 |
| 3.7 | 5.69 | 5.11 | 5.28 | -0.02 | 0.22 | 0.01 | 1.49 | 0.29 | 0.04 | -0.15 | -0.03 | 0.06 | 2.319 | 0.131 | 4.90 | 16.1 |
| 3.8 | 5.15 | 5.44 | 5.43 | -0.04 | 0.19 | 0.01 | 3.00 | 0.34 | 0.13 | -0.09 | 0.05 | 0.11 | 2.324 | 0.249 | 9.58 | 17.1 |
| 3.9 | 3.70 | 5.52 | 5.49 | -0.04 | 0.16 | -0.08 | 2.20 | 0.67 | 0.25 | -0.14 | 0.04 | 0.15 | 2.227 | 0.234 | 9.25 | 15.5 |
| 4.0 | 4.13 | 5.40 | 5.53 | -0.05 | 0.20 | -0.13 | 1.28 | 0.78 | 0.29 | -0.17 | 0.06 | 0.07 | 2.247 | 0.174 | 7.07 | 15.1 |
| 4.1 | 4.72 | 5.40 | 5.67 | -0.01 | 0.21 | -0.09 | 1.40 | 0.79 | 0.34 | -0.24 | 0.14 | 0.01 | 2.301 | 0.183 | 7.61 | 15.9 |
| 4.2 | 4.62 | 5.42 | 5.76 | 0.07 | 0.14 | -0.03 | 1.78 | 0.87 | 0.48 | -0.28 | 0.23 | 0.05 | 2.306 | 0.226 | 9.62 | 16.2 |
| 4.3 | 4.39 | 5.36 | 5.76 | 0.19 | 0.02 | -0.09 | 1.67 | 0.86 | 0.58 | -0.25 | 0.21 | 0.10 | 2.285 | 0.227 | 9.89 | 15.9 |
| 4.4 | 4.38 | 5.50 | 5.79 | 0.22 | -0.01 | -0.12 | 1.53 | 0.73 | 0.58 | -0.15 | 0.14 | 0.02 | 2.295 | 0.207 | 9.22 | 15.9 |
| 4.5 | 4.39 | 5.79 | 5.96 | 0.20 | -0.01 | -0.05 | 1.40 | 0.85 | 0.59 | -0.14 | 0.09 | 0.02 | 2.328 | 0.203 | 9.25 | 16.3 |
| 4.6 | 4.53 | 5.92 | 6.09 | 0.29 | 0.06 | -0.06 | 1.21 | 1.19 | 0.80 | -0.11 | 0.06 | 0.09 | 2.359 | 0.226 | 10.53 | 16.7 |
| 4.7 | 4.76 | 5.65 | 6.00 | 0.29 | 0.07 | -0.11 | 1.17 | 1.50 | 0.89 | 0.07 | 0.16 | 0.11 | 2.353 | 0.252 | 12.03 | 16.7 |
| 4.8 | 4.94 | 5.37 | 6.07 | 0.11 | -0.03 | -0.20 | 1.21 | 1.31 | 0.81 | 0.13 | 0.18 | 0.08 | 2.349 | 0.237 | 11.53 | 16.7 |
| 4.9 | 5.09 | 5.40 | 6.21 | 0.03 | -0.08 | -0.18 | 1.23 | 1.02 | 0.78 | 0.01 | 0.09 | -0.01 | 2.369 | 0.213 | 10.56 | 16.8 |
| 5.0 | 5.32 | 5.73 | 6.49 | 0.06 | -0.01 | -0.15 | 1.30 | 0.71 | 0.71 | -0.08 | 0.00 | 0.00 | 2.426 | 0.187 | 9.48 | 17.6 |
| 5.1 | 5.50 | 6.29 | 6.91 | 0.13 | 0.12 | -0.18 | 1.34 | 0.73 | 0.82 | -0.12 | 0.05 | -0.01 | 2.504 | 0.193 | 9.96 | 18.7 |
| 5.2 | 5.93 | 6.74 | 7.30 | 0.22 | 0.13 | -0.17 | 1.53 | 1.04 | 1.14 | -0.10 | 0.22 | -0.07 | 2.592 | 0.238 | 12.56 | 20.0 |
| 5.3 | 6.10 | 7.02 | 7.53 | 0.27 | -0.02 | -0.11 | 2.04 | 1.44 | 1.58 | -0.03 | 0.32 | -0.05 | 2.643 | 0.319 | 17.15 | 21.0 |
| 5.4 | 6.11 | 7.19 | 7.64 | 0.30 | -0.15 | -0.15 | 2.35 | 1.83 | 1.93 | 0.04 | 0.27 | -0.01 | 2.669 | 0.382 | 20.89 | 21.6 |
| 5.5 | 6.19 | 7.38 | 7.93 | 0.28 | -0.23 | -0.20 | 2.80 | 2.22 | 2.31 | 0.18 | 0.24 | -0.03 | 2.714 | 0.450 | 25.08 | 22.5 |
| 5.6 | 6.03 | 7.51 | 8.02 | 0.17 | -0.32 | -0.23 | 3.37 | 2.74 | 3.00 | 0.22 | 0.12 | -0.09 | 2.737 | 0.555 | 31.52 | 23.3 |
| 5.7 | 5.44 | 7.49 | 7.89 | 0.11 | -0.31 | -0.20 | 3.79 | 3.32 | 3.47 | 0.25 | 0.02 | -0.17 | 2.713 | 0.650 | 37.54 | 23.7 |
| 5.8 | 4.86 | 7.32 | 7.95 | -0.02 | -0.31 | -0.18 | 3.58 | 3.88 | 4.06 | 0.27 | -0.10 | -0.18 | 2.687 | 0.715 | 42.05 | 23.7 |
| 5.9 | 4.82 | 6.95 | 7.53 | -0.14 | -0.17 | -0.14 | 3.17 | 4.32 | 4.93 | 0.19 | -0.19 | -0.31 | 2.653 | 0.780 | 46.62 | 23.7 |
| 6.0 | 5.22 | 6.74 | 6.77 | -0.22 | -0.09 | 0.06 | 3.13 | 4.58 | 5.08 | 0.00 | -0.14 | -0.22 | 2.627 | 0.812 | 49.35 | 23.8 |
| 6.1 | 5.30 | 6.34 | 6.70 | -0.04 | -0.06 | -0.07 | 3.54 | 4.97 | 5.06 | -0.18 | -0.05 | -0.10 | 2.619 | 0.864 | 53.40 | 24.2 |
| 6.2 | 5.25 | 6.02 | 6.58 | 0.13 | -0.21 | -0.09 | 3.68 | 4.97 | 5.63 | -0.12 | 0.02 | -0.26 | 2.605 | 0.914 | 57.41 | 24.5 |
| 6.3 | 5.37 | 6.05 | 5.96 | 0.19 | -0.37 | 0.10 | 4.07 | 5.19 | 5.99 | 0.00 | -0.20 | -0.27 | 2.598 | 0.978 | 62.46 | 25.2 |
| 6.4 | 5.12 | 5.72 | 5.49 | 0.13 | -0.16 | 0.13 | 4.58 | 5.71 | 6.13 | 0.03 | -0.46 | -0.05 | 2.566 | 1.067 | 69.22 | 25.8 |
| 6.5 | 4.69 | 5.22 | 4.89 | 0.20 | 0.01 | -0.07 | 4.90 | 5.78 | 6.16 | 0.08 | -0.39 | -0.05 | 2.491 | 1.127 | 74.28 | 25.9 |
| 6.6 | 4.25 | 5.12 | 4.60 | 0.10 | 0.09 | -0.01 | 5.01 | 5.92 | 5.90 | 0.13 | -0.44 | -0.15 | 2.444 | 1.148 | 76.78 | 25.8 |
| 6.7 | 3.91 | 4.81 | 4.50 | 0.20 | 0.33 | -0.08 | 5.11 | 6.24 | 5.87 | 0.09 | -0.40 | -0.09 | 2.413 | 1.190 | 80.79 | 26.1 |
| 6.8 | 3.49 | 4.52 | 4.52 | 0.21 | 0.43 | -0.11 | 5.20 | 6.72 | 6.00 | 0.29 | -0.19 | -0.29 | 2.394 | 1.247 | 85.96 | 26.7 |
| 6.9 | 2.97 | 3.49 | 4.24 | 0.04 | 0.40 | 0.11 | 5.24 | 7.11 | 6.46 | 0.39 | -0.05 | -0.36 | 2.321 | 1.350 | 94.40 | 27.7 |
| 7.0 | 2.38 | 2.74 | 3.74 | -0.13 | 0.38 | 0.23 | 4.92 | 6.69 | 6.64 | 0.39 | 0.08 | -0.23 | 2.204 | 1.380 | 97.90 | 27.5 |
| 7.1 | 2.12 | 2.35 | 3.18 | -0.31 | 0.24 | 0.23 | 4.49 | 6.42 | 6.90 | 0.28 | 0.20 | -0.13 | 2.123 | 1.398 | 100.64 | 27.3 |
| 7.2 | 1.98 | 1.99 | 2.37 | -0.36 | 0.12 | 0.25 | 4.08 | 6.33 | 6.76 | 0.08 | 0.16 | -0.07 | 2.026 | 1.412 | 103.03 | 27.0 |
| 7.3 | 1.99 | 1.31 | 2.01 | -0.28 | 0.04 | 0.24 | 3.76 | 6.11 | 6.39 | -0.11 | 0.09 | 0.05 | 1.933 | 1.402 | 103.76 | 26.5 |
| 7.4 | 1.98 | 0.94 | 1.56 | -0.11 | 0.11 | 0.11 | 3.43 | 5.46 | 6.55 | -0.14 | 0.01 | 0.14 | 1.851 | 1.390 | 104.29 | 26.0 |
| 7.5 | 2.24 | 0.85 | 0.41 | -0.06 | 0.12 | 0.00 | 3.09 | 5.11 | 6.02 | -0.10 | 0.09 | 0.06 | 1.739 | 1.363 | 103.61 | 25.5 |
| 7.6 | 2.55 | 0.55 | 0.28 | -0.02 | 0.07 | -0.02 | 3.11 | 4.74 | 4.84 | -0.06 | 0.05 | 0.01 | 1.659 | 1.275 | 98.23 | 24.4 |
| 7.7 | 2.68 | 0.46 | 0.54 | -0.05 | 0.12 | -0.04 | 3.19 | 4.17 | 4.32 | -0.03 | 0.03 | -0.09 | 1.630 | 1.195 | 93.28 | 22.9 |
| 7.8 | 2.75 | 0.53 | 0.64 | -0.04 | 0.14 | 0.09 | 3.40 | 3.77 | 3.95 | -0.07 | 0.04 | -0.15 | 1.618 | 1.146 | 90.58 | 21.9 |
| 7.9 | 2.55 | 0.54 | 0.81 | 0.02 | 0.20 | 0.15 | 3.45 | 3.36 | 3.60 | -0.04 | 0.10 | -0.04 | 1.582 | 1.097 | 87.85 | 20.6 |
| 8.0 | 2.62 | 0.74 | 0.98 | -0.02 | 0.14 | 0.12 | 3.40 | 2.89 | 3.36 | 0.00 | 0.22 | 0.02 | 1.577 | 1.020 | 82.70 | 18.7 |
| 8.1 | 2.54 | 1.11 | 1.14 | -0.01 | 0.02 | 0.07 | 3.64 | 2.62 | 3.11 | -0.05 | 0.20 | 0.03 | 1.597 | 0.978 | 80.26 | 17.4 |
| 8.2 | 2.11 | 1.42 | 1.43 | 0.03 | -0.01 | 0.04 | 3.57 | 2.54 | 2.90 | 0.00 | 0.14 | 0.01 | 1.594 | 0.941 | 78.23 | 16.3 |
| 8.3 | 2.14 | 1.64 | 1.72 | -0.02 | 0.03 | 0.06 | 3.17 | 2.47 | 2.90 | 0.05 | 0.10 | -0.03 | 1.615 | 0.882 | 74.19 | 15.2 |
| 8.4 | 2.28 | 1.95 | 1.88 | -0.09 | 0.03 | 0.10 | 3.19 | 2.44 | 2.94 | 0.03 | 0.18 | -0.01 | 1.665 | 0.858 | 73.02 | 15.0 |
| 8.5 | 2.19 | 2.17 | 1.99 | -0.13 | -0.07 | 0.08 | 3.12 | 2.60 | 3.00 | -0.04 | 0.16 | 0.01 | 1.690 | 0.860 | 74.09 | 15.2 |
| 8.6 | 2.31 | 2.26 | 2.08 | -0.10 | -0.07 | 0.11 | 2.96 | 2.71 | 3.00 | -0.16 | 0.07 | 0.03 | 1.711 | 0.844 | 73.59 | 15.1 |
| 8.7 | 2.45 | 2.36 | 2.23 | 0.04 | -0.02 | 0.08 | 3.03 | 2.79 | 3.05 | -0.18 | 0.05 | 0.07 | 1.750 | 0.845 | 74.50 | 15.4 |
| 8.8 | 2.44 | 2.46 | 2.31 | 0.07 | 0.00 | 0.07 | 3.10 | 2.94 | 3.21 | -0.10 | 0.08 | 0.08 | 1.777 | 0.868 | 77.40 | 16.0 |
| 8.9 | 2.45 | 2.47 | 2.24 | 0.07 | -0.06 | 0.02 | 3.10 | 3.10 | 3.31 | -0.09 | 0.11 | 0.11 | 1.783 | 0.888 | 80.14 | 16.4 |
| 9.0 | 2.47 | 2.40 | 2.25 | 0.10 | -0.10 | -0.04 | 3.15 | 3.28 | 3.28 | -0.07 | 0.05 | 0.08 | 1.787 | 0.905 | 82.57 | 16.8 |
| 9.1 | 2.44 | 2.27 | 2.40 | 0.12 | -0.06 | -0.04 | 3.16 | 3.29 | 3.34 | -0.03 | 0.01 | 0.04 | 1.790 | 0.912 | 84.09 | 16.9 |
| 9.2 | 2.46 | 2.25 | 2.41 | 0.09 | -0.06 | -0.04 | 3.17 | 3.31 | 3.59 | 0.02 | -0.01 | 0.02 | 1.801 | 0.932 | 86.88 | 17.3 |
| 9.3 | 2.47 | 2.21 | 2.27 | 0.04 | -0.03 | -0.04 | 3.22 | 3.31 | 3.75 | 0.01 | -0.08 | -0.01 | 1.797 | 0.954 | 89.88 | 17.7 |
| 9.4 | 2.45 | 2.22 | 2.09 | 0.04 | 0.09 | 0.00 | 3.23 | 3.32 | 3.79 | -0.06 | -0.08 | -0.05 | 1.785 | 0.965 | 91.92 | 17.8 |
| 9.5 | 2.52 | 2.25 | 2.01 | 0.15 | 0.13 | 0.06 | 3.30 | 3.37 | 3.75 | -0.07 | 0.03 | -0.02 | 1.790 | 0.970 | 93.43 | 18.0 |
| 9.6 | 2.41 | 2.27 | 1.93 | 0.18 | 0.08 | 0.06 | 3.46 | 3.47 | 3.71 | 0.07 | 0.06 | 0.08 | 1.786 | 0.994 | 96.67 | 18.4 |
| 9.7 | 2.23 | 2.18 | 2.00 | 0.06 | 0.09 | -0.06 | 3.36 | 3.59 | 3.67 | 0.09 | 0.06 | 0.11 | 1.771 | 0.999 | 98.23 | 18.4 |
| 9.8 | 2.33 | 2.11 | 2.02 | 0.07 | 0.10 | -0.11 | 3.21 | 3.56 | 3.80 | 0.03 | 0.12 | 0.02 | 1.773 | 0.994 | 98.72 | 18.3 |
| 9.9 | 2.47 | 2.21 | 1.93 | 0.10 | 0.02 | -0.09 | 3.27 | 3.64 | 3.91 | 0.04 | 0.16 | -0.06 | 1.793 | 1.006 | 100.97 | 18.7 |
| 10.0 | 2.55 | 2.10 | 1.84 | 0.12 | -0.02 | -0.02 | 3.34 | 3.90 | 3.93 | 0.08 | 0.11 | -0.08 | 1.799 | 1.036 | 105.01 | 19.3 |
| 10.1 | 2.62 | 1.83 | 1.82 | 0.10 | 0.00 | -0.01 | 3.50 | 3.92 | 3.97 | 0.13 | 0.08 | -0.06 | 1.793 | 1.059 | 108.43 | 19.8 |
| 10.2 | 2.63 | 1.80 | 1.76 | 0.06 | 0.02 | -0.01 | 3.66 | 3.79 | 4.10 | 0.16 | 0.08 | -0.06 | 1.794 | 1.074 | 110.98 | 20.0 |
| 10.3 | 2.65 | 1.86 | 1.63 | 0.02 | 0.06 | -0.01 | 3.87 | 3.88 | 4.21 | 0.14 | 0.12 | -0.06 | 1.807 | 1.103 | 115.20 | 20.7 |
| 10.4 | 2.52 | 1.80 | 1.43 | 0.04 | 0.00 | 0.01 | 4.14 | 4.00 | 4.26 | 0.18 | 0.18 | -0.10 | 1.799 | 1.148 | 121.06 | 21.5 |
| 10.5 | 2.33 | 1.73 | 1.34 | -0.07 | -0.04 | 0.07 | 4.27 | 4.16 | 4.21 | 0.22 | 0.16 | -0.08 | 1.787 | 1.179 | 125.43 | 22.0 |
| 10.6 | 2.19 | 1.55 | 1.29 | -0.12 | -0.09 | 0.09 | 4.37 | 4.36 | 4.33 | 0.14 | 0.17 | -0.04 | 1.781 | 1.222 | 131.33 | 22.9 |
| 10.7 | 2.04 | 1.22 | 1.03 | -0.16 | -0.11 | 0.07 | 4.47 | 4.46 | 4.44 | 0.13 | 0.10 | 0.00 | 1.748 | 1.275 | 138.29 | 24.0 |
| 10.8 | 1.91 | 0.98 | 0.82 | -0.19 | -0.09 | 0.03 | 4.60 | 4.37 | 4.37 | 0.01 | 0.10 | 0.01 | 1.710 | 1.300 | 142.34 | 24.5 |
| 10.9 | 1.68 | 0.78 | 0.68 | -0.11 | -0.12 | 0.01 | 4.81 | 4.34 | 4.39 | -0.04 | 0.10 | -0.03 | 1.686 | 1.339 | 147.96 | 25.3 |
| 11.0 | 1.26 | 0.57 | 0.37 | -0.09 | -0.14 | 0.03 | 4.86 | 4.26 | 4.38 | -0.03 | 0.08 | -0.05 | 1.626 | 1.383 | 154.23 | 26.3 |
| 11.1 | 1.02 | 0.45 | 0.16 | -0.07 | -0.16 | 0.06 | 4.70 | 4.15 | 4.16 | -0.06 | 0.02 | -0.07 | 1.567 | 1.383 | 155.63 | 26.5 |
| 11.2 | 0.86 | 0.31 | 0.07 | 0.00 | -0.10 | 0.14 | 4.67 | 4.15 | 4.04 | -0.05 | -0.04 | -0.05 | 1.537 | 1.395 | 158.33 | 26.8 |
| 11.3 | 0.65 | 0.04 | -0.08 | 0.02 | -0.06 | 0.16 | 4.65 | 4.10 | 3.90 | -0.01 | -0.02 | 0.05 | 1.488 | 1.417 | 162.29 | 27.6 |
| 11.4 | 0.42 | -0.21 | -0.13 | 0.02 | -0.02 | 0.10 | 4.58 | 3.87 | 3.77 | 0.03 | -0.01 | 0.10 | 1.432 | 1.422 | 164.34 | 28.0 |
| 11.5 | 0.21 | -0.30 | -0.25 | -0.02 | -0.04 | 0.03 | 4.48 | 3.61 | 3.69 | 0.05 | 0.04 | 0.14 | 1.381 | 1.421 | 165.67 | 28.3 |
| 11.6 | 0.03 | -0.34 | -0.36 | -0.05 | -0.04 | -0.07 | 4.33 | 3.40 | 3.52 | 0.04 | 0.02 | 0.09 | 1.329 | 1.411 | 165.91 | 28.4 |
| 11.7 | -0.13 | -0.29 | -0.42 | -0.05 | -0.05 | -0.04 | 4.25 | 3.22 | 3.39 | 0.02 | 0.07 | -0.01 | 1.295 | 1.399 | 165.88 | 28.4 |
| 11.8 | -0.39 | -0.27 | -0.52 | -0.05 | -0.10 | 0.01 | 4.12 | 3.17 | 3.21 | 0.03 | 0.03 | 0.01 | 1.250 | 1.399 | 167.33 | 28.8 |
| 11.9 | -0.60 | -0.33 | -0.51 | -0.08 | -0.07 | -0.01 | 3.83 | 3.09 | 3.02 | 0.02 | -0.02 | 0.02 | 1.198 | 1.384 | 166.91 | 28.9 |
| 12.0 | -0.68 | -0.39 | -0.48 | -0.09 | -0.05 | 0.01 | 3.51 | 3.01 | 2.87 | -0.03 | 0.01 | 0.01 | 1.152 | 1.357 | 165.08 | 28.8 |
| 12.1 | -0.62 | -0.45 | -0.39 | -0.03 | -0.05 | 0.00 | 3.24 | 2.86 | 2.78 | -0.04 | 0.00 | 0.03 | 1.121 | 1.321 | 162.04 | 28.1 |
| 12.2 | -0.55 | -0.45 | -0.38 | -0.03 | -0.05 | -0.03 | 3.10 | 2.72 | 2.81 | -0.01 | 0.00 | 0.01 | 1.107 | 1.299 | 160.66 | 27.7 |
| 12.3 | -0.54 | -0.45 | -0.48 | -0.04 | -0.04 | -0.03 | 2.98 | 2.62 | 2.78 | -0.02 | -0.01 | -0.01 | 1.083 | 1.290 | 160.79 | 27.8 |
| 12.4 | -0.51 | -0.44 | -0.60 | -0.03 | -0.01 | 0.00 | 2.85 | 2.51 | 2.63 | -0.02 | 0.00 | -0.04 | 1.047 | 1.272 | 159.84 | 27.9 |
| 12.5 | -0.48 | -0.44 | -0.60 | -0.03 | -0.02 | 0.02 | 2.75 | 2.44 | 2.44 | -0.01 | 0.06 | -0.02 | 1.021 | 1.244 | 157.67 | 27.5 |
| 13.0 | -0.09 | -0.33 | -0.50 | 0.03 | -0.06 | 0.04 | 2.63 | 1.97 | 1.98 | -0.04 | -0.02 | 0.01 | 0.977 | 1.122 | 147.84 | 24.8 |
| 13.5 | -0.57 | -0.29 | -0.39 | -0.03 | -0.02 | 0.03 | 2.02 | 1.78 | 1.69 | -0.07 | -0.10 | 0.01 | 0.854 | 1.072 | 146.61 | 25.5 |
| 14.0 | -0.46 | -0.14 | -0.14 | -0.04 | -0.01 | -0.01 | 1.58 | 1.41 | 1.41 | -0.03 | -0.01 | 0.04 | 0.788 | 0.932 | 132.25 | 22.4 |
| 14.5 | -0.25 | 0.05 | -0.01 | 0.01 | -0.01 | -0.02 | 1.21 | 1.21 | 1.25 | -0.04 | 0.01 | -0.01 | 0.758 | 0.805 | 118.35 | 19.0 |
| 15.0 | 0.09 | 0.25 | 0.11 | 0.02 | 0.00 | -0.02 | 1.13 | 1.10 | 1.10 | -0.03 | 0.04 | -0.03 | 0.796 | 0.697 | 105.95 | 14.2 |
| 15.5 | 0.22 | 0.39 | 0.27 | 0.01 | -0.03 | 0.03 | 1.16 | 1.01 | 0.99 | -0.02 | 0.02 | -0.02 | 0.832 | 0.633 | 99.44 | 11.4 |
| 16.0 | 0.38 | 0.54 | 0.51 | 0.00 | -0.02 | 0.00 | 0.97 | 0.95 | 0.89 | -0.01 | 0.03 | 0.02 | 0.874 | 0.536 | 86.85 | 8.0 |
| 16.5 | 0.50 | 0.68 | 0.61 | 0.01 | -0.05 | -0.01 | 0.99 | 1.01 | 0.93 | -0.01 | -0.02 | 0.01 | 0.933 | 0.523 | 87.52 | 7.0 |
| 17.0 | 0.57 | 0.68 | 0.67 | 0.01 | -0.06 | 0.03 | 0.99 | 0.98 | 0.98 | -0.01 | -0.01 | -0.01 | 0.953 | 0.516 | 88.95 | 6.6 |
| 17.5 | 0.65 | 0.75 | 0.70 | 0.02 | -0.04 | 0.00 | 1.06 | 1.04 | 1.00 | 0.01 | -0.04 | -0.02 | 0.989 | 0.524 | 92.86 | 6.5 |
| 18.0 | 0.64 | 0.77 | 0.73 | 0.00 | -0.01 | 0.02 | 1.11 | 1.03 | 1.02 | 0.00 | -0.03 | -0.02 | 0.996 | 0.528 | 96.36 | 6.6 |
| 18.5 | 0.64 | 0.82 | 0.80 | 0.00 | 0.00 | 0.04 | 1.07 | 1.05 | 1.00 | 0.01 | -0.04 | 0.00 | 1.010 | 0.517 | 96.91 | 6.3 |
| 19.0 | 0.64 | 0.91 | 0.89 | -0.02 | 0.01 | 0.02 | 1.08 | 1.10 | 1.08 | -0.02 | -0.02 | 0.01 | 1.041 | 0.522 | 100.44 | 6.3 |
| 19.5 | 0.63 | 0.83 | 0.84 | 0.04 | 0.01 | -0.03 | 1.09 | 1.30 | 1.21 | 0.01 | 0.01 | 0.03 | 1.048 | 0.573 | 113.17 | 7.4 |
| 20.0 | 0.61 | 0.65 | 0.60 | 0.02 | 0.01 | -0.02 | 1.15 | 1.24 | 1.23 | 0.02 | 0.01 | 0.00 | 0.996 | 0.607 | 123.04 | 8.5 |
| 20.5 | 0.54 | 0.63 | 0.63 | -0.01 | 0.01 | 0.00 | 1.07 | 1.14 | 1.18 | 0.02 | 0.02 | 0.02 | 0.967 | 0.583 | 121.10 | 8.1 |
| 21.0 | 0.51 | 0.65 | 0.62 | 0.01 | -0.02 | -0.01 | 1.01 | 1.08 | 1.06 | -0.02 | 0.00 | -0.01 | 0.949 | 0.553 | 117.75 | 7.6 |
| 21.5 | 0.62 | 0.66 | 0.66 | -0.01 | -0.02 | -0.02 | 0.95 | 1.10 | 1.10 | 0.00 | -0.02 | -0.02 | 0.970 | 0.542 | 118.07 | 7.1 |
| 22.0 | 0.77 | 0.74 | 0.75 | -0.02 | 0.00 | -0.01 | 0.93 | 1.12 | 1.13 | -0.02 | -0.01 | 0.02 | 1.014 | 0.523 | 116.51 | 6.3 |
| 22.5 | 0.72 | 0.62 | 0.49 | 0.03 | -0.01 | 0.00 | 1.25 | 1.35 | 1.43 | -0.06 | 0.02 | -0.07 | 1.021 | 0.658 | 150.03 | 9.6 |
| 23.0 | 0.42 | 0.41 | 0.28 | 0.01 | -0.01 | 0.04 | 1.17 | 1.37 | 1.27 | 0.04 | -0.02 | 0.01 | 0.921 | 0.690 | 160.94 | 11.6 |

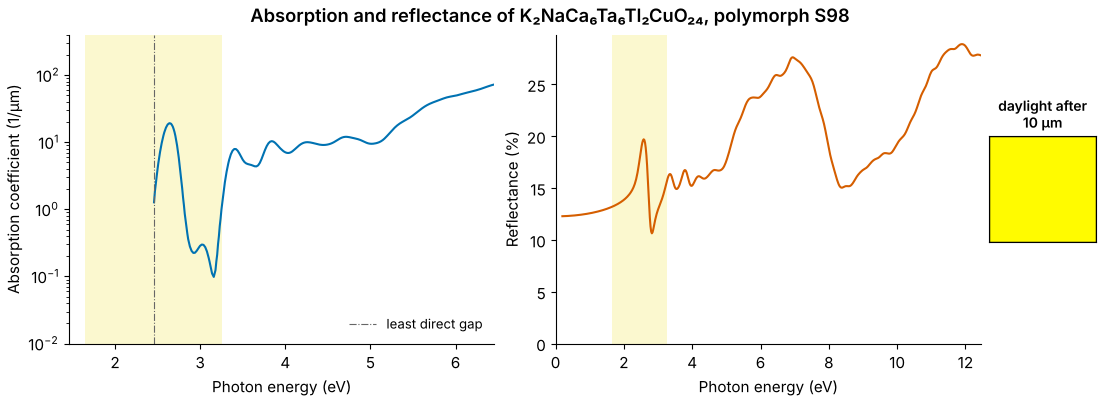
The absorption coefficient of the mean permittivity (left), and the reflectance face on as a mean over polarisations, smoothed by 0.05 eV (middle), moved up by 0.67 eV to HSE06's gap. Yellow marks the visible range. The square is the colour of daylight after 10 µm of the crystal, with no loss to reflection.

Daylight that has passed 10 µm of the crystal has the CIELAB coordinates L* 97, a* -19, b* 121, which is yellow. With no shift it has L* 38, a* -77, b* 34, which is dark green. Daylight and the eye are the CIE's standards, D65 and the observer of 1931.

These are the most prominent peaks of the mean ε₂ between bands below 12 eV, after smoothing by 0.1 eV. The shares are those of the transitions within 0.25 eV of each, by the shells on which they start and end.

| Energy (eV) | ε₂ | Largest shares |
| --- | --- | --- |
| 2.62 | 1.90 | Cu d → Tl p 25%, O p → Tl p 12% and Cu d → O p 10% |
| 6.92 | 6.11 | O p → Ta d 50% and O p → O p 15% |
| 10.90 | 4.48 | O p → Ca d 44%, O p → Ta d 15% and O p → O p 8% |

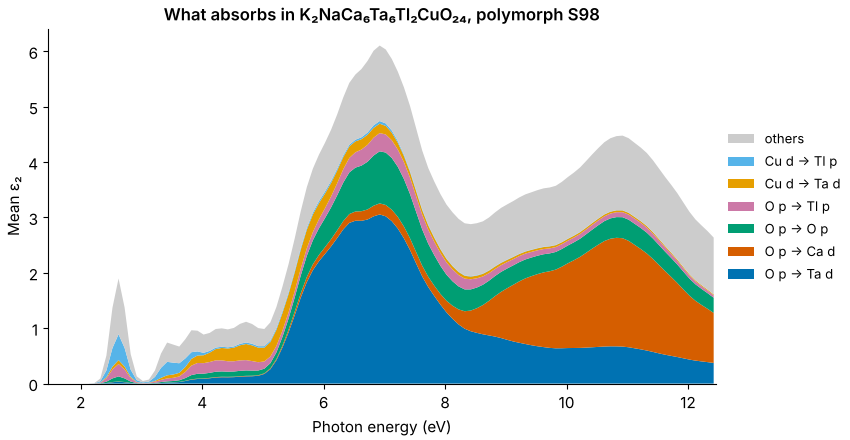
The mean ε₂, moved up by 0.67 eV to HSE06's gap, smoothed by 0.1 eV and split by the shells on which its transitions start and end. The shares are those at the coarser mesh's points, by the states' weights in the atoms' spheres.

#### Energy loss and films

A fast electron loses energy in proportion to −Im(1/ε), which peaks at a plasmon, where ε₁ passes through zero. A peak at which ε₁ stays far from zero comes from transitions between bands, and the main plasmon can lie above the range shown. Local fields, which are left out, move such peaks, and transitions above 30 eV count here only by their static part.

A free-standing film of thickness d passes the share |(1 − r²) e^(iδ) / (1 − r² e^(2iδ))|² of the light, with r = (√ε − 1)/(√ε + 1) and δ = 2π √ε d/λ. The table gives it in %, for the mean permittivity.

| Wavelength (nm) | 50 nm | 200 nm | 1000 nm |
| --- | --- | --- | --- |
| 193 | 1.9 | 0.0 | 0.0 |
| 248 | 53.6 | 10.8 | 0.0 |
| 355 | 48.6 | 21.5 | 0.2 |
| 405 | 57.8 | 83.8 | 51.3 |
| 486 | 31.5 | 8.7 | 0.0 |
| 589 | 60.2 | 56.4 | 56.4 |
| 656 | 64.8 | 65.4 | 61.2 |
| 1064 | 81.6 | 80.3 | 99.0 |
| 1550 | 90.1 | 61.0 | 70.0 |
| 2500 | 95.9 | 67.5 | 67.5 |

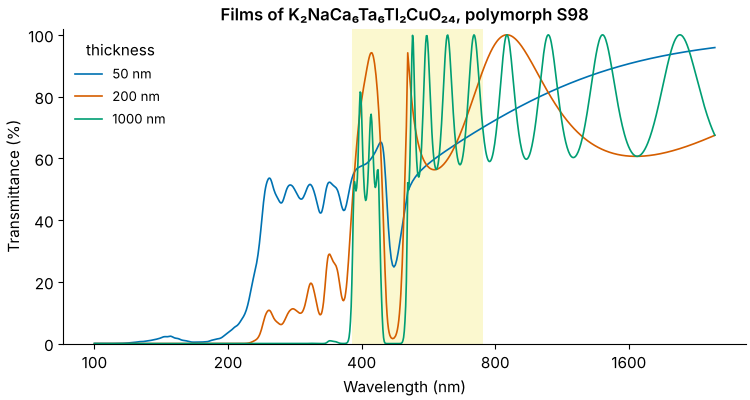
The transmittance of free-standing films of fine grains, with their interference fringes, moved up by 0.67 eV to HSE06's gap. Yellow marks the visible range.

#### Refractive index

Under the gap the principal indices are the roots of the tensor's eigenvalues, and the birefringence is the greatest less the least. The lattice's part, which lowers the index in the infrared, is left out.

| Wavelength (nm) | Least | Middle | Greatest | Mean | Birefringence |
| --- | --- | --- | --- | --- | --- |
| 589 | 2.097 | 2.154 | 2.373 | 2.208 | 0.276 |
| 656 | 2.084 | 2.125 | 2.297 | 2.169 | 0.213 |
| 1064 | 2.054 | 2.075 | 2.189 | 2.106 | 0.135 |
| 1550 | 2.045 | 2.063 | 2.165 | 2.091 | 0.120 |
| 2500 | 2.040 | 2.056 | 2.153 | 2.083 | 0.114 |
| 5000 | 2.038 | 2.053 | 2.148 | 2.080 | 0.111 |

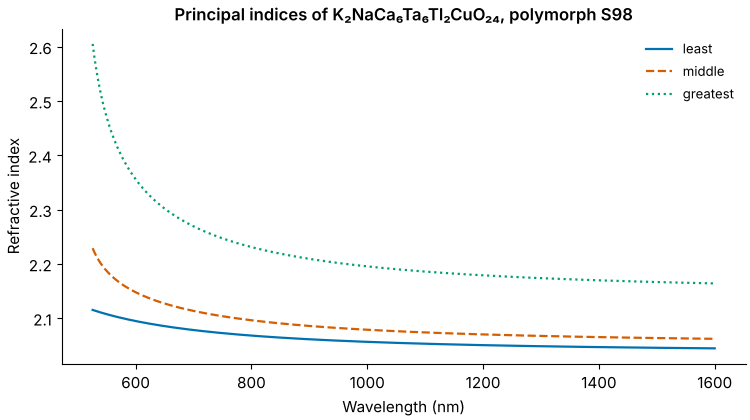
The three principal refractive indices where the crystal doesn't absorb by direct transitions, moved up by 0.67 eV to HSE06's gap. The lattice's part is left out.

Up to 1.84 eV the mean permittivity fits Sellmeier's form n² = 3.4446 + 0.8786 λ²/(λ² − 0.13115), with λ in µm, and misses by 5.7e-04 as a root mean square. From it come the group index, n − λ dn/dλ, and the dispersion of the group velocity, λ³/(2πc²) d²n/dλ². The lattice's part, which turns the dispersion negative in the infrared, is left out.

| Wavelength (nm) | Index | Group index | Dispersion (fs²/mm) |
| --- | --- | --- | --- |
| 1064 | 2.107 | 2.169 | 407 |
| 1550 | 2.091 | 2.117 | 227 |
| 2500 | 2.084 | 2.093 | 126 |

#### Excitons

The gap is indirect, so this is the exciton between the two band edges, and not the one that light makes directly. The band structure's run gave the edges' curvatures along x, y and z, as inverse masses in units of the free electron's: 0.315, 0.089, 0.026 for holes and 3.906, 0.084, 0.068 for electrons. Their means are 0.143 and 1.353, so the reduced mass is μ = 1/(0.143 + 1.353) = 0.668. With the electronic permittivity ε = 4.32, the hydrogen model binds an exciton by 13.606 eV × μ/ε² = 487 meV, at a radius of 0.529 Å × ε/μ = 3.4 Å. That radius is under 8 Å, the least at which the model is trusted here, so the number only says that the exciton is tightly bound.

#### As a solar absorber

A film of thickness d with a mirror behind it absorbs the share 1 − exp(−2αd) of each energy in the standard spectrum AM1.5G (ASTM G173, 1000 W/m²), which gives its short-circuit current J. Its dark current is taken as the emission of a perfect absorber with its gap of 2.2377 eV, without spin–orbit coupling, at 300 K: J₀ = 2πq (kT)³ (x² + 2x + 2) exp(−x)/(h³c²) = 5.37e-32 mA/cm², with q the electron's charge and x the gap over kT. So a weak edge lowers the current, and isn't allowed to raise the open-circuit voltage, V = kT ln(J/J₀ + 1)/q. The efficiency is the greatest power on the diode's curve, J × V × the fill factor, over the sunlight's. All the sunlight above the gap would give 10.0 mA/cm² and 17.8%, which is Shockley and Queisser's limit. Defects, reflection and transport are left out.

| Thickness (nm) | J (mA/cm²) | Share of the light above the gap (%) | V (V) | Fill factor | Efficiency (%) |
| --- | --- | --- | --- | --- | --- |
| 50 | 2.56 | 26 | 1.886 | 0.928 | 4.5 |
| 100 | 3.52 | 35 | 1.894 | 0.929 | 6.2 |
| 200 | 4.31 | 43 | 1.899 | 0.929 | 7.6 |
| 500 | 5.06 | 51 | 1.903 | 0.929 | 8.9 |
| 1000 | 5.55 | 56 | 1.906 | 0.929 | 9.8 |
| 2000 | 6.03 | 60 | 1.908 | 0.929 | 10.7 |
| 5000 | 6.54 | 66 | 1.910 | 0.929 | 11.6 |

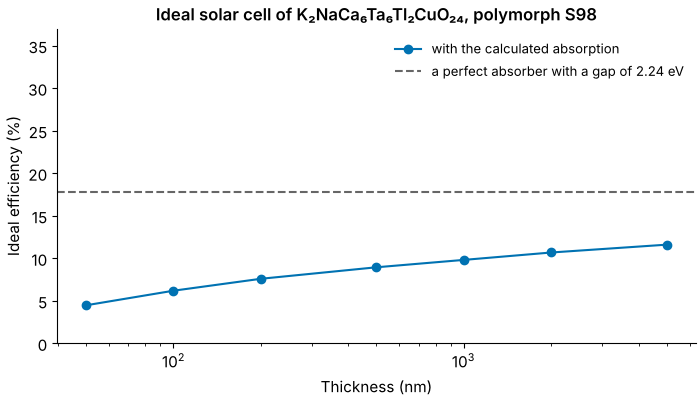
An ideal solar cell's efficiency against the film's thickness, with two passes of the light and a perfect absorber's dark current.

#### Error bars

Each value was found again from the coarser mesh's spectrum, and with the gap raised by its own error bar. Its error bar is the root of the sum of the two changes' squares. That covers the sampling of the Brillouin zone alone. The last column has each value with r²SCAN+rVV10's own gap, and so shows how much it hangs on the functional. Neither covers excitons, local fields or the lattice's motion.

|  | Finer mesh | Coarser mesh | Gap raised by its error bar | ± | With no shift |
| --- | --- | --- | --- | --- | --- |
| Mean electronic permittivity after the shift | 4.323 | 4.334 | 4.311 | 0.017 | 4.660 |
| Least principal permittivity | 4.149 | 4.149 | 4.139 | 0.010 | 4.419 |
| Greatest principal permittivity | 4.608 | 4.643 | 4.593 | 0.038 | 5.044 |
| Mean index at 589 nm | 2.2082 | 2.2076 | 2.2005 | 0.0077 | – |
| Birefringence at 589 nm without local fields | 0.2762 | 0.2802 | 0.2654 | 0.0115 | – |
| Energy at which absorption first reaches 1 per µm (eV) | 2.458 | 2.554 | 2.490 | 0.101 | 1.794 |
| Absorption 0.5 eV above the least direct gap (1/µm) | 0.24 | 0.78 | 0.24 | 0.54 | 0.18 |
| Absorption 1 eV above the least direct gap (1/µm) | 6.89 | 2.29 | 6.96 | 4.60 | 5.48 |
| Ideal solar efficiency of a 500 nm film (%) | 8.95 | 8.10 | 8.61 | 0.91 | 16.30 |
| Ideal solar efficiency of a 2 µm film (%) | 10.68 | 10.24 | 10.32 | 0.58 | 19.80 |
| Solar limit of a perfect absorber with the same gap (%) | 17.79 | 17.79 | 17.22 | 0.57 | 31.18 |
| Reflectance at 589 nm (%) | 14.17 | 14.16 | 14.06 | 0.11 | 9.63 |

The error bar of HSE06's gaps is the 0.0269 eV between its two meshes, and covers the mesh alone.

#### Limits

The least gap is 0.22 eV under the least direct one, and absorption between the two, which needs a phonon, is left out.

The shift rests on HSE06. Another hybrid can give another gap, which the error bars don't cover.

The exciton's radius is too small for the hydrogen model, so its binding is only a rough size.

Local fields differ between the axes, so they can change the birefringence by far more than its error bar here. A self-consistent response to a field includes them, and this spectrum doesn't.

Gaussians at a few k-points give the absorption just above the edge as separate bumps, and what they spill under the least direct gap is cut from ε₂ but kept in ε₁. So the onset and any thin film's efficiency are rough.



Further known sources of error: the limited number of empty bands.

## Carrier masses, polarons and mobility of K2NaCa6Ta6Tl2CuO24 (S98)

The bands are VASP's, in r²SCAN, with a Hubbard U where the polymorph has one.

The values are those of state S98, which stands for the polymorph.

### The bands

The cell, in Å, is the one relaxed in r²SCAN+rVV10, with 42 atoms. Tensors below are in its Cartesian frame, directions in square brackets are the nearest short multiples of its vectors, within 8°, and k-points are fractions of its reciprocal vectors.

```
    6.7174     0.0044    -0.0058
   -0.0114     9.8008    -0.0012
   -0.0688    -4.8554     8.5691
```

The density was found in r²SCAN without spin–orbit coupling, in VASP, with plane waves to 500 eV on a 4×3×3 mesh. rVV10, which serves the forces, is left out. The last run stopped on the change in energy, with the density's residual still at 0.041.

VASP printed these iterations, with the energy, its change and the residuals:

```
       N       E                     dE             d eps       ncg     rms          rms(c)
DAV:   1    -0.783832422152E+03   -0.78383E+03   -0.33474E+01 10600   0.351E+01    0.833E+01
DAV:   2    -0.780792610491E+03    0.30398E+01   -0.25865E+01 11048   0.378E+01    0.556E+01
DAV:   3    -0.781747082533E+03   -0.95447E+00   -0.21043E+01 10568   0.196E+01    0.347E+01
DAV:   4    -0.780262832214E+03    0.14843E+01   -0.78557E+00 10232   0.373E+01    0.941E+00
DAV:   5    -0.780235041549E+03    0.27791E-01   -0.26594E+00 12104   0.653E+00    0.668E+00
DAV:   6    -0.780287835434E+03   -0.52794E-01   -0.44266E-01 12760   0.178E+00    0.870E+00
DAV:   7    -0.780290483856E+03   -0.26484E-02   -0.34784E-02 12016   0.523E-01    0.877E+00
DAV:   8    -0.780291735946E+03   -0.12521E-02   -0.24189E-03 10280   0.166E-01    0.887E+00
DAV:   9    -0.780278381447E+03    0.13354E-01   -0.17748E-02 10416   0.911E-01    0.870E+00
DAV:  10    -0.780302653050E+03   -0.24272E-01   -0.31523E-01 11160   0.340E+00    0.701E+00
DAV:  11    -0.780305923210E+03   -0.32702E-02   -0.86514E-02 12744   0.103E+00    0.656E+00
DAV:  12    -0.780311561308E+03   -0.56381E-02   -0.70380E-03 12496   0.273E-01    0.671E+00
DAV:  13    -0.780307349812E+03    0.42115E-02   -0.10877E-03  9240   0.166E-01    0.638E+00
DAV:  14    -0.780280381123E+03    0.26969E-01   -0.77875E-02 12232   0.124E+00    0.421E+00
DAV:  15    -0.780280580760E+03   -0.19964E-03   -0.91041E-03 12368   0.418E-01    0.428E+00
DAV:  16    -0.780277949567E+03    0.26312E-02   -0.18002E-03 11496   0.188E-01    0.411E+00
DAV:  17    -0.780276615294E+03    0.13343E-02   -0.78671E-04  9008   0.137E-01    0.388E+00
DAV:  18    -0.780273192788E+03    0.34225E-02   -0.43360E-03 12624   0.305E-01    0.304E+00
DAV:  19    -0.780271200609E+03    0.19922E-02   -0.25578E-03  9696   0.237E-01    0.236E+00
DAV:  20    -0.780270512567E+03    0.68804E-03   -0.20588E-03 10520   0.137E-01    0.184E+00
DAV:  21    -0.780270445971E+03    0.66597E-04   -0.96356E-05  6128   0.625E-02    0.180E+00
DAV:  22    -0.780269615074E+03    0.83090E-03   -0.44337E-04  6784   0.116E-01    0.142E+00
DAV:  23    -0.780268528771E+03    0.10863E-02   -0.21631E-03  9960   0.220E-01    0.745E-01
DAV:  24    -0.780268562089E+03   -0.33318E-04   -0.57543E-04  8112   0.899E-02    0.739E-01
DAV:  25    -0.780268510984E+03    0.51105E-04   -0.45528E-05  5160   0.484E-02    0.743E-01
DAV:  26    -0.780268505893E+03    0.50914E-05   -0.10154E-04  5296   0.624E-02    0.664E-01
DAV:  27    -0.780268583080E+03   -0.77187E-04   -0.16052E-04  6104   0.844E-02    0.552E-01
DAV:  28    -0.780268357929E+03    0.22515E-03   -0.63922E-04 10040   0.107E-01    0.409E-01
DAV:  29    -0.780268389506E+03   -0.31576E-04   -0.70671E-05  5272   0.618E-02    0.405E-01
DAV:  30    -0.780268396454E+03   -0.69479E-05   -0.32885E-05  4880   0.390E-02
   1 F= -.78026840E+03 E0= -.78026840E+03  d E =-.498496E-38
```

Transport needs the bands' slopes within a few kT of each edge, which a uniform mesh smooths over where a valley is narrow. So the levels were found on a 6×6×6 mesh, and its spacing was then halved at some of the places where a band bends sharply near an edge, the sharpest first. That gave 466 distinct k-points, 112 of them on the uniform mesh. 5 valence and 1 conduction bands come within 1.2 eV of the edges, and BoltzTraP2 fitted each by a Fourier series that reaches 190 Å in real space. The density, the levels and the fit took 20241 s on 16 CPUs (AMD EPYC).

These are the levels in eV that VASP returned at the 160 k-points that come nearest to either edge, with the nearest first. V1 is the highest valence level and C1 the lowest conduction level.

| k | V3 | V2 | V1 | C1 |
| --- | --- | --- | --- | --- |
| (0, 0, 0.5) | 4.5813 | 4.7495 | 4.9363 | 6.7185 |
| (0.5, 0.5, 0) | 4.5672 | 4.7814 | 5.1611 | 8.0833 |
| (0, 0.042, 0.5) | 4.5812 | 4.7497 | 4.9357 | 6.7188 |
| (0, 0, 0.458) | 4.5813 | 4.7499 | 4.9362 | 6.7189 |
| (0, 0.042, 0.458) | 4.5813 | 4.7497 | 4.9356 | 6.7190 |
| (0.5, 0.5, 0.167) | 4.5666 | 4.7825 | 5.1605 | 8.1016 |
| (0, 0.042, −0.458) | 4.5812 | 4.7502 | 4.9355 | 6.7195 |
| (0, 0.083, 0.458) | 4.5811 | 4.7498 | 4.9339 | 6.7196 |
| (0, 0.083, 0.5) | 4.5811 | 4.7500 | 4.9340 | 6.7197 |
| (0, 0.042, 0.417) | 4.5812 | 4.7504 | 4.9353 | 6.7201 |
| (0, 0, 0.417) | 4.5812 | 4.7508 | 4.9358 | 6.7203 |
| (0, 0.083, 0.417) | 4.5812 | 4.7503 | 4.9337 | 6.7204 |
| (0, 0.083, −0.458) | 4.5810 | 4.7508 | 4.9337 | 6.7207 |
| (0, 0.125, 0.458) | 4.5809 | 4.7501 | 4.9312 | 6.7207 |
| (0, 0.125, 0.5) | 4.5808 | 4.7505 | 4.9312 | 6.7211 |
| (0.5, 0.5, 0.333) | 4.5646 | 4.7847 | 5.1585 | 8.1389 |
| (0, 0.042, −0.417) | 4.5811 | 4.7514 | 4.9351 | 6.7212 |
| (0, 0.125, 0.417) | 4.5810 | 4.7503 | 4.9310 | 6.7213 |
| (0, 0.042, 0.375) | 4.5812 | 4.7517 | 4.9349 | 6.7220 |
| (0.5, 0.333, −0.167) | 4.5646 | 4.7840 | 5.1576 | 8.1599 |
| (0, 0.083, 0.375) | 4.5812 | 4.7513 | 4.9333 | 6.7221 |
| (0, 0.125, −0.458) | 4.5807 | 4.7515 | 4.9309 | 6.7223 |
| (0.5, 0.5, 0.5) | 4.5632 | 4.7858 | 5.1573 | 8.1554 |
| (0, 0.083, −0.417) | 4.5809 | 4.7521 | 4.9333 | 6.7225 |
| (0, 0, 0.375) | 4.5812 | 4.7523 | 4.9353 | 6.7226 |
| (0, 0.167, 0.417) | 4.5807 | 4.7506 | 4.9275 | 6.7227 |
| (0, 0.125, 0.375) | 4.5810 | 4.7511 | 4.9307 | 6.7227 |
| (0, 0.167, 0.5) | 4.5805 | 4.7512 | 4.9275 | 6.7229 |
| (0.5, 0.333, 0) | 4.5663 | 4.7821 | 5.1566 | 8.1181 |
| (0, 0.042, −0.375) | 4.5810 | 4.7530 | 4.9346 | 6.7236 |
| (0, 0.125, −0.417) | 4.5806 | 4.7529 | 4.9305 | 6.7243 |
| (0, 0.083, 0.333) | 4.5811 | 4.7529 | 4.9326 | 6.7245 |
| (0, 0.042, 0.333) | 4.5811 | 4.7535 | 4.9342 | 6.7247 |
| (0, 0.125, 0.333) | 4.5811 | 4.7525 | 4.9301 | 6.7249 |
| (0, 0.083, −0.375) | 4.5808 | 4.7539 | 4.9327 | 6.7251 |
| (0, 0, 0.333) | 4.5810 | 4.7542 | 4.9346 | 6.7255 |
| (0, 0.167, 0.333) | 4.5809 | 4.7522 | 4.9267 | 6.7257 |
| (0.5, 0.333, −0.333) | 4.5632 | 4.7853 | 5.1537 | 8.1807 |
| (0, 0.167, −0.417) | 4.5802 | 4.7537 | 4.9268 | 6.7264 |
| (0, 0.25, 0.417) | 4.5798 | 4.7515 | 4.9188 | 6.7264 |
| (0, 0.042, −0.333) | 4.5809 | 4.7550 | 4.9339 | 6.7266 |
| (0, 0.125, −0.375) | 4.5804 | 4.7547 | 4.9299 | 6.7270 |
| (0.5, 0.333, 0.167) | 4.5671 | 4.7814 | 5.1526 | 8.0978 |
| (0, 0.25, 0.5) | 4.5796 | 4.7526 | 4.9187 | 6.7273 |
| (0, 0.083, 0.292) | 4.5811 | 4.7548 | 4.9319 | 6.7276 |
| (0, 0.125, 0.292) | 4.5811 | 4.7542 | 4.9294 | 6.7276 |
| (0, 0.042, 0.292) | 4.5810 | 4.7555 | 4.9334 | 6.7280 |
| (0, 0.083, −0.333) | 4.5806 | 4.7558 | 4.9320 | 6.7282 |
| (0, 0.25, 0.333) | 4.5802 | 4.7523 | 4.9182 | 6.7285 |
| (0, 0, 0.292) | 4.5809 | 4.7563 | 4.9338 | 6.7288 |
| (0, 0.042, −0.292) | 4.5807 | 4.7572 | 4.9330 | 6.7301 |
| (0, 0.125, −0.333) | 4.5803 | 4.7566 | 4.9291 | 6.7301 |
| (0.5, 0.333, 0.5) | 4.5641 | 4.7849 | 5.1493 | 8.1624 |
| (0.5, 0.333, 0.333) | 4.5665 | 4.7830 | 5.1491 | 8.1183 |
| (0, 0.25, −0.417) | 4.5794 | 4.7550 | 4.9179 | 6.7307 |
| (0, 0.333, 0.417) | 4.5789 | 4.7528 | 4.9100 | 6.7307 |
| (0, 0.083, 0.25) | 4.5810 | 4.7569 | 4.9310 | 6.7310 |
| (0, 0.167, 0.25) | 4.5810 | 4.7556 | 4.9252 | 6.7311 |
| (0, 0.333, 0.5) | 4.5787 | 4.7539 | 4.9099 | 6.7315 |
| (0, 0.042, 0.25) | 4.5809 | 4.7577 | 4.9325 | 6.7315 |
| (0, 0.083, −0.292) | 4.5804 | 4.7579 | 4.9312 | 6.7317 |
| (0, 0.167, −0.333) | 4.5799 | 4.7572 | 4.9254 | 6.7320 |
| (0, 0.333, 0.333) | 4.5793 | 4.7530 | 4.9095 | 6.7321 |
| (0.5, 0.167, 0) | 4.5646 | 4.7836 | 5.1474 | 8.2050 |
| (0, 0, 0.25) | 4.5807 | 4.7585 | 4.9329 | 6.7324 |
| (0, 0.25, 0.25) | 4.5806 | 4.7548 | 4.9171 | 6.7328 |
| (0.5, 0.167, −0.167) | 4.5635 | 4.7847 | 5.1465 | 8.2402 |
| (0, 0.125, −0.292) | 4.5800 | 4.7585 | 4.9283 | 6.7334 |
| (0, 0.042, −0.25) | 4.5804 | 4.7592 | 4.9321 | 6.7337 |
| (0, 0.333, −0.417) | 4.5785 | 4.7557 | 4.9092 | 6.7343 |
| (0, 0.417, 0.417) | 4.5782 | 4.7539 | 4.9034 | 6.7343 |
| (0, 0.417, 0.5) | 4.5780 | 4.7546 | 4.9034 | 6.7345 |
| (0, 0.042, 0.208) | 4.5807 | 4.7598 | 4.9316 | 6.7351 |
| (0, 0.083, −0.25) | 4.5801 | 4.7599 | 4.9303 | 6.7352 |
| (0, 0.333, 0.25) | 4.5799 | 4.7546 | 4.9086 | 6.7355 |
| (0, 0.5, 0.5) | 4.5778 | 4.7548 | 4.9011 | 6.7356 |
| (0, 0.25, −0.333) | 4.5790 | 4.7578 | 4.9166 | 6.7357 |
| (0, 0.417, 0.333) | 4.5784 | 4.7539 | 4.9028 | 6.7357 |
| (0, 0, 0.208) | 4.5805 | 4.7606 | 4.9320 | 6.7360 |
| (0, 0.5, 0.417) | 4.5778 | 4.7549 | 4.9008 | 6.7363 |
| (0, 0.417, −0.417) | 4.5779 | 4.7555 | 4.9029 | 6.7364 |
| (0, 0.125, −0.25) | 4.5798 | 4.7603 | 4.9274 | 6.7368 |
| (0.5, 0, 0) | 4.5638 | 4.7844 | 5.1428 | 8.2792 |
| (0, 0.042, −0.208) | 4.5802 | 4.7612 | 4.9313 | 6.7372 |
| (0, 0.167, 0.167) | 4.5809 | 4.7594 | 4.9235 | 6.7375 |
| (0, 0.083, 0.167) | 4.5806 | 4.7610 | 4.9293 | 6.7379 |
| (0, 0.5, 0.333) | 4.5779 | 4.7552 | 4.9000 | 6.7383 |
| (0, 0.25, 0.167) | 4.5809 | 4.7580 | 4.9155 | 6.7383 |
| (0, 0.333, −0.333) | 4.5783 | 4.7575 | 4.9079 | 6.7384 |
| (0, 0.167, −0.25) | 4.5794 | 4.7605 | 4.9237 | 6.7384 |
| (0.5, 0.167, 0.167) | 4.5657 | 4.7821 | 5.1412 | 8.1550 |
| (0, 0.417, 0.25) | 4.5791 | 4.7550 | 4.9020 | 6.7385 |
| (0, 0.042, 0.167) | 4.5804 | 4.7617 | 4.9308 | 6.7385 |
| (0, 0.083, −0.208) | 4.5799 | 4.7616 | 4.9294 | 6.7385 |
| (0, 0.417, −0.333) | 4.5779 | 4.7565 | 4.9019 | 6.7393 |
| (0, 0, 0.167) | 4.5802 | 4.7624 | 4.9312 | 6.7394 |
| (0, 0.333, 0.167) | 4.5806 | 4.7571 | 4.9074 | 6.7399 |
| (0, 0.125, −0.208) | 4.5796 | 4.7619 | 4.9265 | 6.7399 |
| (0, 0.042, −0.167) | 4.5799 | 4.7628 | 4.9304 | 6.7404 |
| (0.042, 0.042, 0.458) | 4.5804 | 4.7499 | 4.9445 | 6.7406 |
| (0.042, 0.083, 0.458) | 4.5805 | 4.7500 | 4.9429 | 6.7406 |
| (0.042, 0.042, 0.5) | 4.5804 | 4.7501 | 4.9439 | 6.7407 |
| (0.5, 0.167, −0.333) | 4.5636 | 4.7844 | 5.1389 | 8.2256 |
| (0.042, 0, 0.5) | 4.5802 | 4.7500 | 4.9445 | 6.7410 |
| (0.042, 0.083, 0.5) | 4.5804 | 4.7505 | 4.9423 | 6.7410 |
| (0, 0.25, −0.25) | 4.5788 | 4.7602 | 4.9149 | 6.7411 |
| (0, 0.5, 0.25) | 4.5784 | 4.7561 | 4.8991 | 6.7411 |
| (0.042, 0, 0.458) | 4.5802 | 4.7500 | 4.9449 | 6.7412 |
| (0.042, 0.083, 0.417) | 4.5806 | 4.7501 | 4.9432 | 6.7412 |
| (0.042, 0.125, 0.458) | 4.5805 | 4.7503 | 4.9403 | 6.7412 |
| (0, 0.083, −0.167) | 4.5797 | 4.7631 | 4.9286 | 6.7415 |
| (0, 0.042, 0.125) | 4.5802 | 4.7633 | 4.9300 | 6.7415 |
| (0.042, 0.042, 0.417) | 4.5804 | 4.7503 | 4.9448 | 6.7415 |
| (0.042, 0, −0.458) | 4.5801 | 4.7507 | 4.9438 | 6.7417 |
| (0.042, 0.042, −0.458) | 4.5803 | 4.7510 | 4.9432 | 6.7417 |
| (0.5, 0, 0.167) | 4.5640 | 4.7837 | 5.1379 | 8.2460 |
| (0.042, −0.042, 0.5) | 4.5798 | 4.7501 | 4.9438 | 6.7419 |
| (0, 0.417, 0.167) | 4.5800 | 4.7568 | 4.9012 | 6.7420 |
| (0, 0, 0.125) | 4.5799 | 4.7638 | 4.9304 | 6.7422 |
| (0.042, 0.083, −0.458) | 4.5803 | 4.7516 | 4.9416 | 6.7423 |
| (0.042, −0.042, −0.458) | 4.5799 | 4.7505 | 4.9432 | 6.7423 |
| (0.042, 0, 0.417) | 4.5802 | 4.7506 | 4.9452 | 6.7424 |
| (0.042, −0.042, 0.458) | 4.5799 | 4.7504 | 4.9442 | 6.7424 |
| (0, 0.333, −0.25) | 4.5783 | 4.7591 | 4.9065 | 6.7426 |
| (0, 0.417, −0.25) | 4.5781 | 4.7575 | 4.9008 | 6.7426 |
| (0, 0.125, −0.167) | 4.5794 | 4.7632 | 4.9257 | 6.7426 |
| (0.042, 0.125, 0.375) | 4.5807 | 4.7507 | 4.9408 | 6.7427 |
| (0.042, 0.083, 0.375) | 4.5806 | 4.7509 | 4.9433 | 6.7428 |
| (0, 0.042, −0.125) | 4.5797 | 4.7642 | 4.9297 | 6.7430 |
| (0, 0.167, 0.083) | 4.5804 | 4.7625 | 4.9219 | 6.7431 |
| (0, 0.25, 0.083) | 4.5807 | 4.7608 | 4.9140 | 6.7433 |
| (0.042, 0, −0.417) | 4.5801 | 4.7519 | 4.9429 | 6.7433 |
| (0.042, −0.083, 0.5) | 4.5795 | 4.7504 | 4.9421 | 6.7433 |
| (0.042, 0.042, 0.375) | 4.5804 | 4.7513 | 4.9448 | 6.7434 |
| (0, 0.083, 0.083) | 4.5801 | 4.7640 | 4.9278 | 6.7435 |
| (0.042, 0.125, −0.458) | 4.5802 | 4.7523 | 4.9389 | 6.7435 |
| (0.042, −0.083, −0.458) | 4.5795 | 4.7506 | 4.9416 | 6.7435 |
| (0.042, −0.042, −0.417) | 4.5799 | 4.7515 | 4.9424 | 6.7436 |
| (0, 0.167, −0.167) | 4.5792 | 4.7630 | 4.9221 | 6.7437 |
| (0.042, 0.042, −0.417) | 4.5802 | 4.7525 | 4.9423 | 6.7437 |
| (0.042, −0.042, 0.417) | 4.5799 | 4.7512 | 4.9444 | 6.7438 |
| (0, 0.042, 0.083) | 4.5799 | 4.7645 | 4.9294 | 6.7439 |
| (0, 0.083, −0.125) | 4.5795 | 4.7643 | 4.9279 | 6.7439 |
| (0, 0.5, 0.167) | 4.5794 | 4.7574 | 4.8984 | 6.7440 |
| (0.042, −0.083, 0.458) | 4.5794 | 4.7509 | 4.9424 | 6.7440 |
| (0, 0.333, 0.083) | 4.5808 | 4.7594 | 4.9062 | 6.7441 |
| (0, 0, 0.083) | 4.5797 | 4.7649 | 4.9299 | 6.7444 |
| (0.042, 0, 0.375) | 4.5802 | 4.7519 | 4.9451 | 6.7444 |
| (0.042, 0.083, −0.417) | 4.5802 | 4.7531 | 4.9407 | 6.7445 |
| (0.042, −0.083, −0.417) | 4.5795 | 4.7514 | 4.9408 | 6.7445 |
| (0.5, 0.167, 0.333) | 4.5665 | 4.7820 | 5.1347 | 8.1351 |
| (0, 0.042, −0.083) | 4.5796 | 4.7651 | 4.9292 | 6.7450 |
| (0, 0.417, 0.083) | 4.5807 | 4.7586 | 4.9004 | 6.7451 |
| (0.042, −0.125, 0.5) | 4.5790 | 4.7510 | 4.9393 | 6.7451 |
| (0.042, 0.083, 0.333) | 4.5806 | 4.7522 | 4.9433 | 6.7452 |
| (0, 0.25, −0.167) | 4.5788 | 4.7620 | 4.9135 | 6.7453 |
| (0, 0.417, −0.167) | 4.5789 | 4.7586 | 4.8999 | 6.7454 |
| (0, 0.042, 0.042) | 4.5797 | 4.7654 | 4.9290 | 6.7455 |
| (0.042, −0.083, 0.417) | 4.5794 | 4.7519 | 4.9424 | 6.7455 |
| (0, 0.083, −0.083) | 4.5795 | 4.7651 | 4.9274 | 6.7456 |

BoltzTraP2 returned 5.1611 eV for the valence band's top and 6.7185 eV for the conduction band's bottom. Their difference is a gap of 1.557 eV, against 1.559 eV in the run that relaxed the cell, which had rVV10 and other settings. A semilocal gap is too narrow, and a hybrid functional widens it by mixing in exact exchange. In separate runs in our DFT code, the dielectric-dependent hybrid of r²SCAN made this state's gap 1.318 eV wider than r²SCAN did, so for transport the two sides were moved that much further apart. That matters only for carriers that heat excites across it, and leaves the masses as they are.

A series can swing between its points, so 40 further k-points beside the edges were calculated and kept out of the fit:

| k | V1 calculated | V1 fitted | C1 calculated | C1 fitted |
| --- | --- | --- | --- | --- |
| (0.005, −0.012, 0.326) | 4.9347 | 4.9348 | 6.7265 | 6.7265 |
| (−0.026, −0.009, 0.352) | 4.9370 | 4.9370 | 6.7336 | 6.7335 |
| (−0.016, 0.032, 0.286) | 4.9338 | 4.9338 | 6.7324 | 6.7324 |
| (−0.068, 0.059, 0.371) | 4.9526 | 4.9526 | 6.7845 | 6.7847 |
| (0.005, −0.012, 0.493) | 4.9363 | 4.9364 | 6.7188 | 6.7189 |
| (−0.026, −0.009, −0.481) | 4.9397 | 4.9397 | 6.7273 | 6.7272 |
| (−0.016, 0.032, 0.453) | 4.9368 | 4.9368 | 6.7227 | 6.7227 |
| (−0.068, 0.059, −0.462) | 4.9565 | 4.9565 | 6.7809 | 6.7811 |
| (0.005, 0.155, 0.326) | 4.9280 | 4.9280 | 6.7258 | 6.7258 |
| (−0.026, 0.158, 0.352) | 4.9299 | 4.9299 | 6.7349 | 6.7351 |
| (−0.016, 0.199, 0.286) | 4.9233 | 4.9233 | 6.7337 | 6.7339 |
| (−0.068, 0.226, 0.371) | 4.9411 | 4.9412 | 6.7907 | 6.7915 |
| (0.005, 0.155, 0.493) | 4.9288 | 4.9288 | 6.7223 | 6.7223 |
| (−0.026, 0.158, −0.481) | 4.9316 | 4.9316 | 6.7329 | 6.7330 |
| (−0.016, 0.199, 0.453) | 4.9255 | 4.9254 | 6.7282 | 6.7284 |
| (−0.068, 0.226, −0.462) | 4.9430 | 4.9430 | 6.7892 | 6.7899 |
| (0.005, 0.322, 0.493) | 4.9113 | 4.9113 | 6.7308 | 6.7308 |
| (−0.026, 0.325, −0.481) | 4.9140 | 4.9140 | 6.7412 | 6.7418 |
| (−0.016, 0.365, 0.453) | 4.9083 | 4.9083 | 6.7365 | 6.7369 |
| (−0.068, 0.392, −0.462) | 4.9274 | 4.9275 | 6.7934 | 6.7940 |
| (−0.495, 0.322, −0.174) | 5.1568 | 5.1568 | 8.1654 | 8.1654 |
| (0.474, 0.325, −0.148) | 5.1573 | 5.1573 | 8.1637 | 8.1628 |
| (0.484, 0.365, −0.214) | 5.1585 | 5.1585 | 8.1607 | 8.1603 |
| (0.432, 0.392, −0.129) | 5.1562 | 5.1561 | 8.1274 | 8.1208 |
| (−0.495, 0.488, −0.007) | 5.1611 | 5.1610 | 8.0835 | 8.0835 |
| (0.474, 0.491, 0.019) | 5.1604 | 5.1603 | 8.0800 | 8.0795 |
| (0.484, −0.468, −0.047) | 5.1603 | 5.1603 | 8.0849 | 8.0858 |
| (0.432, −0.441, 0.038) | 5.1545 | 5.1545 | 8.0667 | 8.0610 |
| (−0.495, 0.488, 0.159) | 5.1603 | 5.1603 | 8.0995 | 8.1001 |
| (0.474, 0.491, 0.185) | 5.1592 | 5.1593 | 8.0902 | 8.0878 |
| (0.484, −0.468, 0.12) | 5.1606 | 5.1606 | 8.0938 | 8.0928 |
| (0.432, −0.441, 0.205) | 5.1539 | 5.1539 | 8.0759 | 8.0690 |
| (−0.495, 0.488, 0.326) | 5.1583 | 5.1583 | 8.1375 | 8.1375 |
| (0.474, 0.491, 0.352) | 5.1572 | 5.1572 | 8.1250 | 8.1248 |
| (0.484, −0.468, 0.286) | 5.1590 | 5.1590 | 8.1280 | 8.1280 |
| (0.432, −0.441, 0.371) | 5.1515 | 5.1514 | 8.1089 | 8.1028 |
| (−0.495, 0.488, 0.493) | 5.1572 | 5.1572 | 8.1555 | 8.1554 |
| (0.474, 0.491, −0.481) | 5.1564 | 5.1564 | 8.1523 | 8.1510 |
| (0.484, −0.468, 0.453) | 5.1569 | 5.1569 | 8.1536 | 8.1531 |
| (0.432, −0.441, −0.462) | 5.1499 | 5.1498 | 8.1468 | 8.1323 |

Over all the bands, weighted by how near each level is to its edge, the root mean square miss is 0.2 meV. The series doesn't overshoot the calculated edges.

### Valleys and band edges

A valley is a minimum of a band's distance from the gap. Minima with a barrier of under 15 meV between them count as one valley, which is placed at a point of symmetry if it holds one, and its depth is that of its lowest point. These lie within 0.3 eV of their edge. Copies are those that symmetry makes, less any that are joined in that way, and more copies or bands hold more carriers at the same energy.

| Carriers | k | Depth (eV) | Copies | Bands |
| --- | --- | --- | --- | --- |
| holes | (0.5, 0.5, 0) | 0.000 | 1 | 1 |
| electrons | (0, 0, 0.5) | 0.000 | 1 | 1 |

The highest valence band is 0.26 eV wide among the calculated points, and the lowest conduction band 1.56 eV.

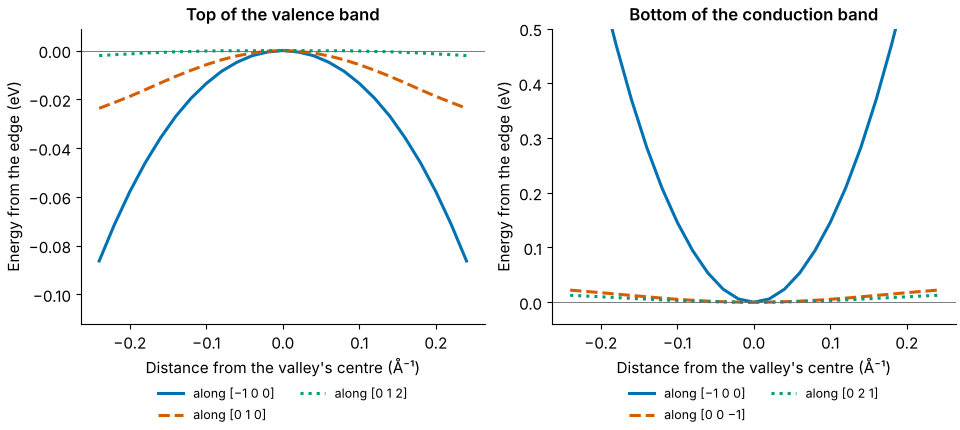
The interpolated bands of K2NaCa6Ta6Tl2CuO24 (S98) near each edge, in r²SCAN, along the three principal axes of that side's conductivity. Thick lines are the band at the edge, and thin ones any of the next three that come into view. The two panels have their own scales.

The band at the holes' edge, in eV from that edge, through k = (0.5, 0.5, 0):

| Distance (Å⁻¹) | Along [−1 0 0] | Along [0 1 0] | Along [0 1 2] |
| --- | --- | --- | --- |
| −0.24 | −0.0863 | −0.0237 | −0.0021 |
| −0.22 | −0.0713 | −0.0213 | −0.0017 |
| −0.20 | −0.0579 | −0.0188 | −0.0014 |
| −0.18 | −0.0461 | −0.0161 | −0.0010 |
| −0.16 | −0.0359 | −0.0133 | −0.0008 |
| −0.14 | −0.0270 | −0.0106 | −0.0005 |
| −0.12 | −0.0196 | −0.0081 | −0.0004 |
| −0.10 | −0.0135 | −0.0058 | −0.0002 |
| −0.08 | −0.0085 | −0.0038 | −0.0001 |
| −0.06 | −0.0048 | −0.0022 | −0.0001 |
| −0.04 | −0.0021 | −0.0010 | −0.0001 |
| −0.02 | −0.0006 | −0.0003 | 0.0000 |
| 0.00 | 0.0000 | 0.0000 | 0.0000 |
| 0.02 | −0.0006 | −0.0003 | 0.0000 |
| 0.04 | −0.0021 | −0.0010 | −0.0001 |
| 0.06 | −0.0048 | −0.0022 | −0.0001 |
| 0.08 | −0.0085 | −0.0038 | −0.0001 |
| 0.10 | −0.0135 | −0.0058 | −0.0002 |
| 0.12 | −0.0196 | −0.0081 | −0.0004 |
| 0.14 | −0.0270 | −0.0106 | −0.0005 |
| 0.16 | −0.0359 | −0.0133 | −0.0008 |
| 0.18 | −0.0461 | −0.0161 | −0.0010 |
| 0.20 | −0.0579 | −0.0188 | −0.0014 |
| 0.22 | −0.0713 | −0.0213 | −0.0017 |
| 0.24 | −0.0863 | −0.0237 | −0.0021 |

Its rise is its mean move away from the gap at ±0.04 Å⁻¹, and a parabola has m/mₑ = 3.81 eV Å² × k² over that rise. These masses are the fitted series' at this one point, and the next section's average over all the warm carriers.

| Along | Rise (meV) | Mass (mₑ) |
| --- | --- | --- |
| [−1 0 0] | 2.10 | 2.9 |
| [0 1 0] | 1.00 | 6.1 |
| [0 1 2] | 0.10 | flat |

The band at the electrons' edge, in eV from that edge, through k = (0, 0, 0.5):

| Distance (Å⁻¹) | Along [−1 0 0] | Along [0 0 −1] | Along [0 2 1] |
| --- | --- | --- | --- |
| −0.24 | 0.8150 | 0.0221 | 0.0126 |
| −0.22 | 0.6967 | 0.0198 | 0.0113 |
| −0.20 | 0.5805 | 0.0174 | 0.0099 |
| −0.18 | 0.4707 | 0.0149 | 0.0085 |
| −0.16 | 0.3709 | 0.0124 | 0.0070 |
| −0.14 | 0.2834 | 0.0099 | 0.0056 |
| −0.12 | 0.2087 | 0.0075 | 0.0042 |
| −0.10 | 0.1461 | 0.0053 | 0.0030 |
| −0.08 | 0.0945 | 0.0035 | 0.0020 |
| −0.06 | 0.0535 | 0.0020 | 0.0011 |
| −0.04 | 0.0237 | 0.0009 | 0.0005 |
| −0.02 | 0.0059 | 0.0002 | 0.0001 |
| 0.00 | 0.0000 | 0.0000 | 0.0000 |
| 0.02 | 0.0059 | 0.0002 | 0.0001 |
| 0.04 | 0.0237 | 0.0009 | 0.0005 |
| 0.06 | 0.0535 | 0.0020 | 0.0011 |
| 0.08 | 0.0945 | 0.0035 | 0.0020 |
| 0.10 | 0.1461 | 0.0053 | 0.0030 |
| 0.12 | 0.2087 | 0.0075 | 0.0042 |
| 0.14 | 0.2834 | 0.0099 | 0.0056 |
| 0.16 | 0.3709 | 0.0124 | 0.0070 |
| 0.18 | 0.4707 | 0.0149 | 0.0085 |
| 0.20 | 0.5805 | 0.0174 | 0.0099 |
| 0.22 | 0.6967 | 0.0198 | 0.0113 |
| 0.24 | 0.8150 | 0.0221 | 0.0126 |

Its rises and masses are found in the same way.

| Along | Rise (meV) | Mass (mₑ) |
| --- | --- | --- |
| [−1 0 0] | 23.70 | 0.26 |
| [0 0 −1] | 0.90 | 6.8 |
| [0 2 1] | 0.50 | 12 |

### Effective masses

The mass that counts for conduction averages over every valley and band that the carriers occupy. With one time τ between collisions, σ = ne²τ/m, so the calculated σ/τ and n give the tensor 1/m without any knowledge of τ.

For holes at 300 K, BoltzTraP2 returned these densities and conductivities, with σ/τ in 10¹⁶ S/(m s):

| Fermi level into the band (eV) | Holes per cm³ | xx | xy | xz | yy | yz | zz |
| --- | --- | --- | --- | --- | --- | --- | --- |
| −0.280 | 1.18×10¹⁶ | 0.0115 | −0.0003 | 0.0001 | 0.0010 | −0.0001 | 0.0002 |
| −0.260 | 2.56×10¹⁶ | 0.0250 | −0.0006 | 0.0001 | 0.0021 | −0.0001 | 0.0004 |
| −0.240 | 5.54×10¹⁶ | 0.0543 | −0.0013 | 0.0003 | 0.0046 | −0.0003 | 0.0009 |
| −0.220 | 1.20×10¹⁷ | 0.1176 | −0.0028 | 0.0007 | 0.0100 | −0.0006 | 0.0020 |
| −0.200 | 2.60×10¹⁷ | 0.2549 | −0.0062 | 0.0014 | 0.0216 | −0.0014 | 0.0042 |
| −0.180 | 5.64×10¹⁷ | 0.5523 | −0.0134 | 0.0031 | 0.0469 | −0.0030 | 0.0092 |
| −0.160 | 1.22×10¹⁸ | 1.1966 | −0.0289 | 0.0067 | 0.1015 | −0.0065 | 0.0199 |
| −0.140 | 2.65×10¹⁸ | 2.5908 | −0.0626 | 0.0145 | 0.2195 | −0.0140 | 0.0431 |
| −0.120 | 5.72×10¹⁸ | 5.6018 | −0.1350 | 0.0313 | 0.4733 | −0.0302 | 0.0930 |
| −0.100 | 1.23×10¹⁹ | 12.0771 | −0.2897 | 0.0674 | 1.0145 | −0.0647 | 0.1998 |
| −0.080 | 2.64×10¹⁹ | 25.8779 | −0.6145 | 0.1436 | 2.1474 | −0.1370 | 0.4250 |
| −0.060 | 5.59×10¹⁹ | 54.7436 | −1.2729 | 0.3002 | 4.4267 | −0.2831 | 0.8848 |

Between those rows, the 1.0×10¹⁷ holes per cm³ of a net doping of 10¹⁷ have this σ/τ, in the same unit:

```
    0.097935    -0.002369     0.000549
   -0.002369     0.008314    -0.000530
    0.000549    -0.000530     0.001631
```

Dividing by ne²/mₑ = 0.2818, also in that unit, gives 1/m in 1/mₑ:

```
    0.34754    -0.00841     0.00195
   -0.00841     0.02950    -0.00188
    0.00195    -0.00188     0.00579
```

Its principal masses are 2.9 along [1 0 0], over 30 along [0 1 0] and over 30 along [0 1 2]. The conductivity mass of grains side by side is their harmonic mean, 7.84 mₑ. The Fermi level lies 0.225 eV from the edge, inside the gap, where one parabolic band of free electrons would hold 4.21×10¹⁵ per cm³. The density-of-states mass is therefore (1.00×10¹⁷/4.21×10¹⁵)^(2/3) = 8.26 mₑ.

With four different tenths of the k-points left out of the fit, though never the two at the edges, the conductivity mass is 7.840, 7.836, 7.837 and 7.838. Its largest change, 0.0038 mₑ, is taken as the error from the sampling.

For electrons at 300 K, BoltzTraP2 returned these densities and conductivities, with σ/τ in 10¹⁶ S/(m s):

| Fermi level into the band (eV) | Electrons per cm³ | xx | xy | xz | yy | yz | zz |
| --- | --- | --- | --- | --- | --- | --- | --- |
| −0.245 | 1.11×10¹⁶ | 0.1184 | −0.0004 | 0.0002 | 0.0004 | −0.0003 | 0.0007 |
| −0.225 | 2.40×10¹⁶ | 0.2567 | −0.0008 | 0.0005 | 0.0009 | −0.0005 | 0.0015 |
| −0.205 | 5.19×10¹⁶ | 0.5565 | −0.0017 | 0.0010 | 0.0018 | −0.0012 | 0.0033 |
| −0.185 | 1.13×10¹⁷ | 1.2060 | −0.0037 | 0.0022 | 0.0040 | −0.0026 | 0.0072 |
| −0.165 | 2.44×10¹⁷ | 2.6132 | −0.0080 | 0.0047 | 0.0087 | −0.0056 | 0.0156 |
| −0.145 | 5.28×10¹⁷ | 5.6599 | −0.0174 | 0.0102 | 0.0188 | −0.0120 | 0.0337 |
| −0.125 | 1.14×10¹⁸ | 12.2473 | −0.0375 | 0.0220 | 0.0405 | −0.0260 | 0.0729 |
| −0.105 | 2.47×10¹⁸ | 26.4485 | −0.0807 | 0.0472 | 0.0871 | −0.0559 | 0.1568 |
| −0.085 | 5.31×10¹⁸ | 56.8719 | −0.1718 | 0.1006 | 0.1858 | −0.1194 | 0.3346 |
| −0.065 | 1.13×10¹⁹ | 121.1900 | −0.3582 | 0.2100 | 0.3886 | −0.2508 | 0.7017 |
| −0.045 | 2.37×10¹⁹ | 253.5150 | −0.7166 | 0.4210 | 0.7827 | −0.5094 | 1.4204 |
| −0.025 | 4.78×10¹⁹ | 511.7660 | −1.3229 | 0.7785 | 1.4668 | −0.9699 | 2.6875 |
| −0.005 | 9.09×10¹⁹ | 971.1020 | −2.1255 | 1.2434 | 2.4347 | −1.6517 | 4.5369 |

Between those rows, the 1.0×10¹⁷ electrons per cm³ of a net doping of 10¹⁷ have this σ/τ, in the same unit:

```
    1.0717    -0.0033     0.0019
   -0.0033     0.0036    -0.0023
    0.0019    -0.0023     0.0064
```

Dividing by ne²/mₑ = 0.2818, also in that unit, gives 1/m in 1/mₑ:

```
    3.803    -0.012     0.007
   -0.012     0.013    -0.008
    0.007    -0.008     0.023
```

Its principal masses are 0.26 along [1 0 0], over 30 along [0 0 1] and over 30 along [0 2 1]. The conductivity mass of grains side by side is their harmonic mean, 0.782 mₑ. The Fermi level lies 0.188 eV from the edge, inside the gap, where one parabolic band of free electrons would hold 1.71×10¹⁶ per cm³. The density-of-states mass is therefore (1.00×10¹⁷/1.71×10¹⁶)^(2/3) = 3.24 mₑ.

With four different tenths of the k-points left out of the fit, though never the two at the edges, the conductivity mass is 0.7824, 0.7820, 0.7825 and 0.7824. Its largest change, 9.6×10⁻⁴ mₑ, is taken as the error from the sampling. BoltzTraP2's four fits and sums, for both carriers, took 40 s on 4 CPUs (AMD EPYC).

Hotter carriers reach further from the edge, where a band is no longer a parabola and other valleys begin:

| Carriers | T (K) | Lightest | Middle | Heaviest | Conductivity mass | Density-of-states mass |
| --- | --- | --- | --- | --- | --- | --- |
| holes | 300 | 2.88 | over 30 | over 30 | 7.84 | 8.26 |
| holes | 600 | 2.95 | over 30 | over 30 | 8.45 | 6.03 |
| holes | 900 | 3.32 | over 30 | over 30 | 9.62 | 4.88 |
| electrons | 300 | 0.263 | over 30 | over 30 | 0.782 | 3.24 |
| electrons | 600 | 0.267 | over 30 | over 30 | 0.797 | 2.53 |
| electrons | 900 | 0.269 | over 30 | over 30 | 0.804 | 2.08 |

### Polarons

A carrier in a polar crystal polarises the ions round it, and drags that cloud along. The coupling comes from the gap between the electronic permittivity ε∞ and the static one ε₀, which were calculated with the infrared response:

```
    4.671    -0.107     0.025
   -0.107     4.301    -0.012
    0.025    -0.012     4.305
```

```
   15.958    -1.913     1.016
   -1.913    22.768    -1.131
    1.016    -1.131    21.931
```

For long waves along x, y and z the longitudinal modes are the zeros of ε(ω), and each contributes a part of 1/ε∞ − 1/ε₀, here divided by three for the mean over the directions. The strongest are:

| Wave along | Energy (meV) | Frequency (THz) | Part of 1/ε∞ − 1/ε₀ |
| --- | --- | --- | --- |
| z | 90.4 | 21.86 | 0.0195 |
| y | 87.7 | 21.21 | 0.0182 |
| x | 85.8 | 20.74 | 0.0148 |
| z | 74.1 | 17.91 | 0.0068 |
| x | 2.7 | 0.66 | 0.0054 |
| y | 74.2 | 17.94 | 0.0050 |
| x | 59.7 | 14.43 | 0.0045 |
| y | 86.6 | 20.95 | 0.0045 |
| z | 85.5 | 20.67 | 0.0044 |
| y | 56.2 | 13.60 | 0.0034 |
| x | 87.1 | 21.06 | 0.0032 |
| y | 76.6 | 18.52 | 0.0032 |
| z | 53.7 | 12.99 | 0.0025 |
| x | 67.6 | 16.35 | 0.0024 |
| z | 76.3 | 18.45 | 0.0023 |
| z | 39.4 | 9.52 | 0.0021 |
| z | 105.4 | 25.49 | 0.0018 |
| z | 56.3 | 13.61 | 0.0018 |
| x | 52.4 | 12.67 | 0.0018 |
| z | 55.1 | 13.32 | 0.0018 |
| y | 82.7 | 20.00 | 0.0017 |
| x | 36.0 | 8.70 | 0.0017 |
| z | 96.6 | 23.35 | 0.0017 |
| y | 74.8 | 18.09 | 0.0014 |
| y | 77.7 | 18.79 | 0.0014 |
| x | 99.5 | 24.05 | 0.0014 |
| y | 49.8 | 12.03 | 0.0013 |
| z | 75.3 | 18.21 | 0.0013 |
| x | 83.2 | 20.13 | 0.0013 |
| y | 96.5 | 23.33 | 0.0013 |

All of them add up to 0.1756. They are replaced by the one phonon that a slow carrier would absorb as often, which is 44.1 meV at 300 K.

For holes, with their conductivity mass at 300 K, Fröhlich's coupling is α = (1/ε∞ − 1/ε₀) √(m Ry/ħω) = 0.1756 × √(7.84 × 13.606/0.0441) = 8.63. Feynman's model ties the carrier by a spring to a second particle that stands for the cloud, and chooses its two frequencies v and w, in units of ω, to make the energy least. At 0 K they are 8.98 and 1.32, which binds the polaron by 476 meV. At 300 K the free energy is least for 12.56 and 1.99. The length √(ħ/mω) is 4.7 Å, so the radius is 4.7 × √(3v/(2(v² − w²))) = 1.6 Å. That is under 5 Å, no more than a few bonds, so the continuum fails: its binding isn't to be believed, and its mass and mobility aren't given. Such a carrier is likely to trap itself on one site and move by hopping.

For electrons, with their conductivity mass at 300 K, Fröhlich's coupling is α = (1/ε∞ − 1/ε₀) √(m Ry/ħω) = 0.1756 × √(0.782 × 13.606/0.0441) = 2.73. Feynman's model ties the carrier by a spring to a second particle that stands for the cloud, and chooses its two frequencies v and w, in units of ω, to make the energy least. At 0 K they are 3.37 and 2.61, which binds the polaron by 125 meV. At 300 K the free energy is least for 5.35 and 3.66. The length √(ħ/mω) is 14.9 Å, so the radius is 14.9 × √(3v/(2(v² − w²))) = 11 Å. That spans many atoms, so the continuum applies. The mass rises by a factor of about (v/w)² = 2.14, and Hellwarth and Biaggio's formula gives a mobility of 9.9 cm²/(V s).

| Carriers | T (K) | Phonon (meV) | α | v | w | Radius (Å) | Mobility (cm²/(V s)) |
| --- | --- | --- | --- | --- | --- | --- | --- |
| holes | 300 | 44.1 | 8.63 | 12.56 | 1.99 | 1.6 | none |
| holes | 600 | 47.8 | 8.29 | 14.77 | 4.17 | 1.5 | none |
| holes | 900 | 48.2 | 8.26 | 18.25 | 6.93 | 1.4 | none |
| electrons | 300 | 44.1 | 2.73 | 5.35 | 3.66 | 11 | 9.9 |
| electrons | 600 | 47.8 | 2.62 | 8.57 | 6.47 | 9.1 | 5.8 |
| electrons | 900 | 48.2 | 2.61 | 12.14 | 9.64 | 8.2 | 4.6 |

The model takes one round, parabolic band, with its mass at 300 K in every row, and one phonon, and leaves out the short-range pull of the lattice, which can trap a carrier even where the radius is large. Unlike the Boltzmann solver below, it allows for a collision that only deflects a carrier slightly, and doesn't follow hot carriers into other parts of the bands.

### Deformation potentials

A sound wave scatters a carrier by moving its level. So the cell was stretched and sheared by 1% in each of the six ways, which takes 6 distinct runs, and every level was followed on a 4×3×3 mesh, without spin–orbit coupling. The atoms shift with each strain, as they would in a sound wave, by the linear response of the potential PET-MAD, at most 0.030 Å here. Without rVV10 the cell isn't quite at rest, so a strain can lower the energy. A periodic cell has no vacuum to measure from, so levels are measured from the mean electrostatic potential at the atoms' cores. The table has the highest valence and lowest conduction levels on that mesh. The first strained cell took 1405 s on 16 CPUs (AMD EPYC).

For the unstrained cell VASP printed:

```
       N       E                     dE             d eps       ncg     rms          rms(c)
DAV:   1    -0.783832422140E+03   -0.78383E+03   -0.33474E+01 10600   0.351E+01    0.833E+01
DAV:   2    -0.780792610493E+03    0.30398E+01   -0.25865E+01 11048   0.378E+01    0.556E+01
DAV:   3    -0.781747082701E+03   -0.95447E+00   -0.21043E+01 10568   0.196E+01    0.347E+01
DAV:   4    -0.780262832079E+03    0.14843E+01   -0.78557E+00 10232   0.373E+01    0.941E+00
DAV:   5    -0.780235041537E+03    0.27791E-01   -0.26594E+00 12104   0.653E+00    0.668E+00
DAV:   6    -0.780287835432E+03   -0.52794E-01   -0.44266E-01 12760   0.178E+00    0.870E+00
DAV:   7    -0.780290483840E+03   -0.26484E-02   -0.34784E-02 12016   0.523E-01    0.877E+00
DAV:   8    -0.780291735923E+03   -0.12521E-02   -0.24189E-03 10280   0.166E-01    0.887E+00
DAV:   9    -0.780278381304E+03    0.13355E-01   -0.17749E-02 10416   0.911E-01    0.870E+00
DAV:  10    -0.780302652877E+03   -0.24272E-01   -0.31523E-01 11160   0.340E+00    0.701E+00
DAV:  11    -0.780305922989E+03   -0.32701E-02   -0.86513E-02 12744   0.103E+00    0.656E+00
DAV:  12    -0.780311561341E+03   -0.56384E-02   -0.70381E-03 12496   0.273E-01    0.671E+00
DAV:  13    -0.780307348994E+03    0.42123E-02   -0.10879E-03  9240   0.166E-01    0.638E+00
DAV:  14    -0.780280380866E+03    0.26968E-01   -0.77873E-02 12232   0.124E+00    0.421E+00
DAV:  15    -0.780280580658E+03   -0.19979E-03   -0.91040E-03 12368   0.418E-01    0.428E+00
DAV:  16    -0.780277949559E+03    0.26311E-02   -0.18001E-03 11496   0.188E-01    0.411E+00
DAV:  17    -0.780276615407E+03    0.13342E-02   -0.78660E-04  9008   0.137E-01    0.388E+00
DAV:  18    -0.780273192856E+03    0.34226E-02   -0.43357E-03 12624   0.305E-01    0.304E+00
DAV:  19    -0.780271200620E+03    0.19922E-02   -0.25578E-03  9696   0.237E-01    0.236E+00
DAV:  20    -0.780270512545E+03    0.68808E-03   -0.20588E-03 10520   0.137E-01    0.184E+00
DAV:  21    -0.780270445968E+03    0.66577E-04   -0.96353E-05  6128   0.625E-02    0.180E+00
DAV:  22    -0.780269615138E+03    0.83083E-03   -0.44335E-04  6784   0.116E-01    0.142E+00
DAV:  23    -0.780268528810E+03    0.10863E-02   -0.21634E-03  9960   0.220E-01    0.745E-01
DAV:  24    -0.780268562119E+03   -0.33308E-04   -0.57546E-04  8112   0.899E-02    0.739E-01
DAV:  25    -0.780268511016E+03    0.51102E-04   -0.45530E-05  5160   0.484E-02    0.743E-01
DAV:  26    -0.780268505904E+03    0.51123E-05   -0.10152E-04  5296   0.624E-02    0.664E-01
DAV:  27    -0.780268582805E+03   -0.76901E-04   -0.16053E-04  6104   0.844E-02    0.552E-01
DAV:  28    -0.780268357561E+03    0.22524E-03   -0.63985E-04 10040   0.107E-01    0.409E-01
DAV:  29    -0.780268389225E+03   -0.31665E-04   -0.70702E-05  5272   0.618E-02    0.405E-01
DAV:  30    -0.780268396142E+03   -0.69170E-05   -0.32913E-05  4880   0.390E-02
   1 F= -.78026840E+03 E0= -.78026840E+03  d E =-.499422E-38
```

Its potentials at the cores, in eV, are O −117.9825, O −117.9681, O −117.9398, O −118.0647, O −117.6866, O −117.7856, O −118.0387, O −118.1548, O −117.6910, O −118.1228, O −117.9883, O −118.4184, O −118.2425, O −118.0848, O −118.2419, O −118.1420, O −118.1775, O −118.2483, O −117.6273, O −118.0145, O −118.0356, O −117.7936, O −117.9508, O −117.5986, Na −47.0823, K −79.6340, K −79.4600, Ca −96.4786, Ca −96.4957, Ca −96.6791, Ca −96.8530, Ca −96.7506, Ca −96.7188, Cu −58.3362, Ta −95.5041, Ta −95.5865, Ta −95.4639, Ta −95.6547, Ta −95.5463, Ta −95.5808, Tl −53.2462 and Tl −53.1584. A shift in the table is the change in a level less the change in their mean.

| Strain | Energy change (meV) | Core potential (eV) | Valence top (eV) | Conduction bottom (eV) | Top's shift (meV) | Bottom's shift (meV) |
| --- | --- | --- | --- | --- | --- | --- |
| none | 0.0 | −103.7197 | 5.1566 | 6.7249 | 0.0 | 0.0 |
| +xx | −7.8 | −103.8157 | 5.0320 | 6.6570 | −28.6 | +28.1 |
| +yy | −17.9 | −103.8176 | 5.0121 | 6.5857 | −46.6 | −41.3 |
| +zz | −15.2 | −103.8174 | 5.0369 | 6.6238 | −22.0 | −3.4 |
| +yz | 8.4 | −103.7132 | 5.1468 | 6.7171 | −16.3 | −14.3 |
| +xz | 12.3 | −103.7146 | 5.1583 | 6.7343 | −3.5 | +4.2 |
| +xy | 10.8 | −103.7135 | 5.1702 | 6.7293 | +7.4 | −1.8 |

A deformation potential is the size of a level's shift over the strain. AMSET takes each level's own. To sum them up, each level counts by exp(−ΔE/30 meV), where ΔE is its distance from the edge. These levels have 91% of the weight at the holes' edge, with their potentials in eV:

| Level | k | ΔE (meV) | Weight | xx | yy | zz | yz | xz | xy |
| --- | --- | --- | --- | --- | --- | --- | --- | --- | --- |
| V1 | (0.5, 0.333, 0) | 0 | 0.123 | 2.86 | 4.66 | 2.20 | 1.63 | 0.35 | 0.74 |
| V1 | (0.5, −0.333, 0) | 0 | 0.123 | 2.86 | 4.66 | 2.20 | 1.63 | 0.35 | 0.74 |
| V1 | (0.5, 0.333, −0.333) | 3 | 0.112 | 2.88 | 4.67 | 2.13 | 1.66 | 0.31 | 0.74 |
| V1 | (0.5, −0.333, 0.333) | 3 | 0.112 | 2.88 | 4.67 | 2.13 | 1.66 | 0.31 | 0.74 |
| V1 | (0.5, 0.333, 0.333) | 7 | 0.096 | 2.87 | 4.64 | 2.11 | 1.65 | 0.30 | 0.73 |
| V1 | (0.5, −0.333, −0.333) | 7 | 0.096 | 2.87 | 4.64 | 2.11 | 1.65 | 0.30 | 0.73 |
| V1 | (0.5, 0, 0) | 14 | 0.078 | 2.83 | 4.62 | 2.32 | 1.71 | 0.30 | 0.72 |
| V1 | (0.5, 0, 0.333) | 27 | 0.050 | 2.84 | 4.58 | 2.19 | 1.74 | 0.24 | 0.70 |
| V1 | (0.5, 0, −0.333) | 27 | 0.050 | 2.84 | 4.58 | 2.19 | 1.74 | 0.24 | 0.70 |
| V1 | (0.25, 0.333, 0) | 71 | 0.012 | 3.19 | 4.65 | 2.35 | 1.42 | 0.07 | 0.90 |
| V1 | (−0.25, −0.333, 0) | 71 | 0.012 | 3.19 | 4.65 | 2.35 | 1.42 | 0.07 | 0.90 |
| V1 | (0.25, 0, 0.333) | 75 | 0.010 | 3.16 | 4.61 | 2.37 | 1.52 | 0.06 | 0.83 |
| V1 | (−0.25, 0, −0.333) | 75 | 0.010 | 3.16 | 4.61 | 2.37 | 1.52 | 0.06 | 0.83 |
| V1 | (0.25, 0, 0) | 76 | 0.010 | 3.16 | 4.61 | 2.47 | 1.48 | 0.05 | 0.79 |
| V1 | (−0.25, 0, 0) | 76 | 0.010 | 3.16 | 4.61 | 2.47 | 1.48 | 0.05 | 0.79 |
| V1 | (0.25, 0.333, 0.333) | 78 | 0.009 | 3.15 | 4.64 | 2.31 | 1.40 | 0.05 | 0.91 |

The mean over all the levels is:

```
    2.91     0.75     0.26
    0.75     4.64     1.63
    0.26     1.63     2.21
```

These levels have 100% of the weight at the electrons' edge, with their potentials in eV:

| Level | k | ΔE (meV) | Weight | xx | yy | zz | yz | xz | xy |
| --- | --- | --- | --- | --- | --- | --- | --- | --- | --- |
| C1 | (0, 0, 0.333) | 0 | 0.156 | 2.81 | 4.13 | 0.34 | 1.43 | 0.42 | 0.18 |
| C1 | (0, 0, −0.333) | 0 | 0.156 | 2.81 | 4.13 | 0.34 | 1.43 | 0.42 | 0.18 |
| C1 | (0, 0.333, 0.333) | 7 | 0.126 | 2.67 | 4.08 | 0.33 | 1.37 | 0.37 | 0.15 |
| C1 | (0, −0.333, −0.333) | 7 | 0.126 | 2.67 | 4.08 | 0.33 | 1.37 | 0.37 | 0.15 |
| C1 | (0, 0.333, −0.333) | 13 | 0.102 | 2.73 | 4.17 | 0.30 | 1.36 | 0.37 | 0.15 |
| C1 | (0, −0.333, 0.333) | 13 | 0.102 | 2.73 | 4.17 | 0.30 | 1.36 | 0.37 | 0.15 |
| C1 | (0, 0, 0) | 21 | 0.078 | 2.91 | 4.33 | 0.40 | 1.44 | 0.40 | 0.19 |
| C1 | (0, 0.333, 0) | 21 | 0.077 | 2.71 | 4.20 | 0.43 | 1.41 | 0.34 | 0.17 |
| C1 | (0, −0.333, 0) | 21 | 0.077 | 2.71 | 4.20 | 0.43 | 1.41 | 0.34 | 0.17 |

The mean over all the levels is:

```
    2.75     0.16     0.39
    0.16     4.15     1.40
    0.39     1.40     0.35
```

### Mobility from the Boltzmann equation

AMSET 0.6.0 sums each state's rate of scattering into all the others, weighted by the overlaps of their orbitals (from the strained runs' mesh, without spin–orbit coupling), and then solves the Boltzmann equation with each state's own time. It counts polar optical phonons, from the permittivities and the one effective phonon above; sound waves, from the deformation potentials and the elastic constants; their piezoelectric fields; and ionised dopants, screened by the carriers. The carriers aren't allowed to screen the phonons' fields. To shorten its table of energies, AMSET is given a gap of 25 kT at most, which shows in the Fermi levels that it prints and lets heat excite too many carriers. That can spoil the conductivity and the Seebeck coefficient of the lightest doping, of which only the mobility is used. The elastic constants from the calculation of the elasticity, in GPa, were:

```
  209.1    67.3    69.5     2.1    10.2    -2.8
   67.3   178.8    73.7     1.7    -1.7    -3.6
   69.5    73.7   184.8     2.8     9.0    -0.8
    2.1     1.7     2.8    51.0     2.3    -0.9
   10.2    -1.7     9.0     2.3    58.2    -2.9
   -2.8    -3.6    -0.8    -0.9    -2.9    50.7
```

The piezoelectric constants from the calculation of the infrared response, in C/m², with rows for x, y and z and columns for the strains xx, yy, zz, yz, xz and xy, were:

```
    0.092    -0.091     0.101     0.063    -0.119    -0.075
   -0.239    -0.050    -0.180    -0.043    -0.174     0.022
   -0.068    -0.052     0.171    -0.030     0.047    -0.017
```

For electrons at 300 K the rates were summed on a 27×21×21 mesh. Its first doping is so light that it stands for the pure crystal, and a negative one means electrons. AMSET printed:

```
DOS parameters:
  ├── emin: -0.26 eV
  ├── emax: 1.43 eV
  ├── dos weight: 2
  └── n points: 393
Generating tetrahedral DOS:
  └── time: 0.2880 s
Intrinsic DOS Fermi level: 0.3231 eV
Calculated Fermi levels:
  conc [cm⁻³]    temp [K]    E_fermi [eV]
-------------  ----------  --------------
    -1.00e+15         300          0.3545
    -3.00e+17         300          0.4891
    -1.00e+18         300          0.5203
    -3.00e+18         300          0.5488
    -1.00e+19         300          0.5805
    -3.00e+19         300          0.6103
    -1.00e+20         300          0.6470
    -3.00e+20         300          0.6952
    -1.00e+21         300          0.9159
Calculated Fermi–Dirac cut-offs:
  ├── min: -0.121 eV
  └── max: 1.171 eV
Scattering mechanisms to be calculated: ADP, IMP, PIE, POP
Initializing deformation potential interpolator
Inverse screening length (β) and impurity concentration (Nᵢᵢ):
  conc [cm⁻³]    temp [K]    β² [a₀⁻²]    Nᵢᵢ [cm⁻³]
-------------  ----------  -----------  ------------
    -1.00e+15         300     2.22e-07      1.00e+15
    -3.00e+17         300     2.91e-05      3.00e+17
    -1.00e+18         300     9.67e-05      1.00e+18
    -3.00e+18         300     2.88e-04      3.00e+18
    -1.00e+19         300     9.43e-04      1.00e+19
    -3.00e+19         300     2.68e-03      3.00e+19
    -1.00e+20         300     7.35e-03      1.00e+20
    -3.00e+20         300     1.22e-02      3.00e+20
    -1.00e+21         300     5.22e-03      1.00e+21
Initializing POP scattering
  ├── average N_po: 0.2219
  ├── ω_po: 67 2π THz
  └── ħω: 0.0441 eV
Forking 16 processes to calculate scattering
  └── time: 0.4460 s
Scattering information:
  └── # ir k-points: 5954
Calculating rates for spin-up band 1
  ├── # k-points within Fermi–Dirac cut-offs: 0
  └── time: 0.0022 s
Calculating rates for spin-up band 2
  ├── # k-points within Fermi–Dirac cut-offs: 4851
  └── time: 650.7930 s
Interpolating missing scattering rates
  └── time: 0.0479 s
Filling scattering rates [s⁻¹] outside FD cutoffs with:
  conc [cm⁻³]    temp [K]       ADP       IMP       PIE       POP
-------------  ----------  --------  --------  --------  --------
    -1.00e+15         300  1.27e+13  1.05e+09  9.00e+10  2.97e+14
    -3.00e+17         300  1.27e+13  1.13e+11  9.00e+10  2.98e+14
    -1.00e+18         300  1.27e+13  3.26e+11  9.00e+10  2.98e+14
    -3.00e+18         300  1.27e+13  8.53e+11  9.00e+10  2.98e+14
    -1.00e+19         300  1.27e+13  2.30e+12  9.00e+10  2.98e+14
    -3.00e+19         300  1.27e+13  5.02e+12  9.00e+10  3.01e+14
    -1.00e+20         300  1.27e+13  1.01e+13  9.00e+10  3.08e+14
    -3.00e+20         300  1.27e+13  2.16e+13  9.00e+10  3.33e+14
    -1.00e+21         300  1.27e+13  1.23e+14  9.00e+10  3.65e+14
Calculating conductivity, Seebeck, and electronic thermal conductivity
  └── time: 0.3743 s
Calculating overall mobility
  └── time: 0.2850 s
Average conductivity (σ), Seebeck (S) and mobility (μ) results:
  conc [cm⁻³]    temp [K]    σ [S/m]    S [µV/K]    μ [cm²/Vs]
-------------  ----------  ---------  ----------  ------------
    -1.00e+15         300   2.92e-01   -7.13e+02          10.8
    -3.00e+17         300   5.10e+01   -6.26e+02          10.6
    -1.00e+18         300   1.66e+02   -5.22e+02          10.4
    -3.00e+18         300   4.73e+02   -4.28e+02           9.8
    -1.00e+19         300   1.43e+03   -3.24e+02           8.9
    -3.00e+19         300   3.86e+03   -2.29e+02           8.0
    -1.00e+20         300   1.06e+04   -1.22e+02           6.6
    -3.00e+20         300   2.32e+04   -3.33e+01           4.8
    -1.00e+21         300   1.50e+05   -2.39e+01           9.4
```

Without the dopants' scattering, the mobility that it returned for the pure crystal is, in cm²/(V s):

```
   31.97    -0.14     0.09
   -0.14     0.13    -0.08
    0.09    -0.08     0.23
```

Its mean is 10.8, and a coarser mesh of 21×17×17 gives 13.8. Single entries are less sure, and any that symmetry forbids come from the mesh. By how much the mobility falls as each cause's rates rise, the scattering is 76% by polar optical phonons, 24% by sound waves' deformation of the bands and under 1% by sound waves' piezoelectric fields. With a mass of 0.782 mₑ the time between collisions is τ = μm/e = 4.8 fs. The thermal speed √(3kT/m) is 1.3 Å/fs, so the free path is 6.3 Å. That is only a few atomic spacings, so band transport is doubtful here. AMSET's two meshes together took 920 s on 16 CPUs (AMD EPYC).

| Electrons per cm³ | Fermi level into the band (eV) | μ xx | μ yy | μ zz | Mean μ | Mean without the dopants' scattering |
| --- | --- | --- | --- | --- | --- | --- |
| 3×10¹⁷ | −0.157 | 31.5 | 0.129 | 0.230 | 10.6 | 10.8 |
| 10¹⁸ | −0.126 | 30.7 | 0.126 | 0.224 | 10.4 | 10.8 |
| 3×10¹⁸ | −0.098 | 29.2 | 0.119 | 0.212 | 9.84 | 10.7 |
| 10¹⁹ | −0.066 | 26.5 | 0.108 | 0.191 | 8.94 | 10.5 |
| 3×10¹⁹ | −0.036 | 23.8 | 0.0911 | 0.163 | 8.02 | 9.99 |
| 10²⁰ | +0.001 | 19.8 | 0.0589 | 0.109 | 6.64 | 8.38 |
| 3×10²⁰ | +0.049 | 14.5 | 0.0182 | 0.0372 | 4.84 | 5.70 |
| 10²¹ | +0.270 | 28.1 | 0.00614 | 0.0148 | 9.38 | 11.3 |

At 600 K there is none for electrons. The scattering did not converge on the meshes that were used.

For electrons at 900 K the rates were summed on a 25×19×19 mesh. Its first doping is so light that it stands for the pure crystal, and a negative one means electrons. AMSET printed:

```
Average conductivity (σ), Seebeck (S) and mobility (μ) results:
  conc [cm⁻³]    temp [K]    σ [S/m]    S [µV/K]    μ [cm²/Vs]
-------------  ----------  ---------  ----------  ------------
    -1.00e+15         900   1.29e-01   -3.90e+02           2.3
    -3.00e+17         900   1.09e+01   -7.15e+02           2.3
    -1.00e+18         900   3.62e+01   -6.12e+02           2.3
    -3.00e+18         900   1.08e+02   -5.18e+02           2.2
    -1.00e+19         900   3.56e+02   -4.15e+02           2.2
    -3.00e+19         900   1.05e+03   -3.21e+02           2.2
    -1.00e+20         900   3.41e+03   -2.20e+02           2.1
    -3.00e+20         900   1.04e+04   -1.34e+02           2.2
    -1.00e+21         900   4.92e+04   -8.65e+01           3.1
```

Without the dopants' scattering, the mobility that it returned for the pure crystal is, in cm²/(V s):

```
    6.77    -0.01     0.00
   -0.01     0.01    -0.01
    0.00    -0.01     0.02
```

Its mean is 2.26, and a coarser mesh of 19×15×15 gives 2.77. By how much the mobility falls as each cause's rates rise, the scattering is 93% by polar optical phonons, 7% by sound waves' deformation of the bands and under 1% by sound waves' piezoelectric fields. With a mass of 0.804 mₑ the time between collisions is τ = μm/e = 1.0 fs. The thermal speed √(3kT/m) is 2.3 Å/fs, so the free path is 2.3 Å. That is no more than an atomic spacing, so the Boltzmann equation has failed here, and the value shows only that the mobility is low. AMSET's two meshes together took 1050 s on 16 CPUs (Intel Xeon @ 2.80GHz).

| Electrons per cm³ | Fermi level into the band (eV) | μ xx | μ yy | μ zz | Mean μ | Mean without the dopants' scattering |
| --- | --- | --- | --- | --- | --- | --- |
| 3×10¹⁷ | −0.555 | 6.76 | 0.00801 | 0.0157 | 2.26 | 2.26 |
| 10¹⁸ | −0.462 | 6.75 | 0.00796 | 0.0156 | 2.26 | 2.26 |
| 3×10¹⁸ | −0.376 | 6.72 | 0.00785 | 0.0154 | 2.25 | 2.26 |
| 10¹⁹ | −0.282 | 6.64 | 0.00756 | 0.0149 | 2.22 | 2.26 |
| 3×10¹⁹ | −0.195 | 6.51 | 0.00700 | 0.0139 | 2.18 | 2.25 |
| 10²⁰ | −0.093 | 6.37 | 0.00582 | 0.0117 | 2.13 | 2.23 |
| 3×10²⁰ | +0.019 | 6.47 | 0.00384 | 0.00818 | 2.16 | 2.27 |
| 10²¹ | +0.283 | 9.20 | 0.00272 | 0.00535 | 3.07 | 3.23 |

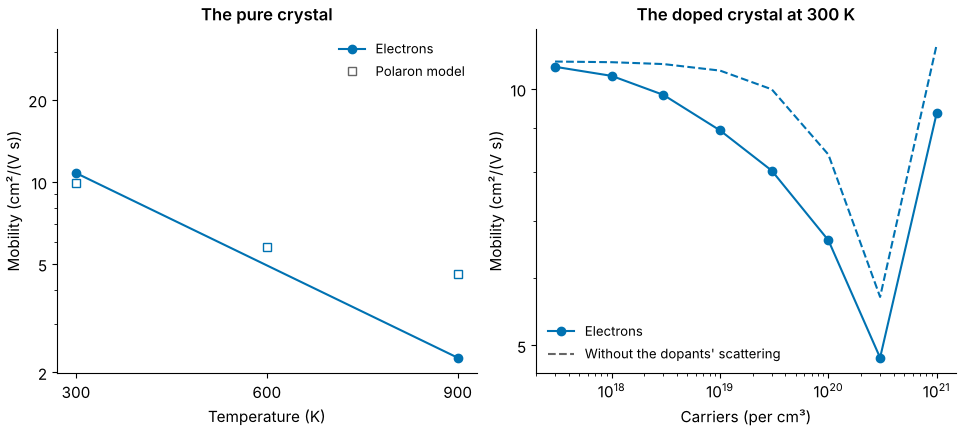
The mobility of electrons in K2NaCa6Ta6Tl2CuO24 (S98), from the Boltzmann equation with calculated scattering rates. Lines are means over the three directions. Open squares are the polaron model's values, which count polar phonons alone and keep the mass at 300 K. On the right each carrier comes from one singly charged dopant. The free path is too short for the Boltzmann equation for electrons at 900 K.

### Rates of scattering

A carrier can emit a polar phonon only once it has that much energy, so that rate steps up there. Dopants scatter slow carriers most.

At 300 K AMSET returned these rates for electrons, per ps, averaged over the states in each range of energy. The dopants' are for 10¹⁹ per cm³.

| Energy from the edge (eV) | States | Deformation | Dopants | Piezoelectric | Polar phonons |
| --- | --- | --- | --- | --- | --- |
| 0.005 | 80 | 8.53 | 15.0 | 0.157 | 126 |
| 0.016 | 174 | 28.2 | 21.3 | 0.291 | 121 |
| 0.025 | 383 | 50.6 | 33.1 | 0.438 | 120 |
| 0.034 | 306 | 53.5 | 36.9 | 0.558 | 113 |
| 0.044 | 376 | 35.2 | 28.5 | 0.402 | 117 |
| 0.049 | 4 | 24.5 | 15.6 | 0.253 | 164 |
| 0.074 | 140 | 20.3 | 5.78 | 0.178 | 1300 |
| 0.083 | 268 | 18.4 | 5.13 | 0.162 | 1090 |
| 0.092 | 342 | 15.8 | 5.31 | 0.140 | 762 |
| 0.099 | 132 | 13.7 | 3.46 | 0.116 | 712 |
| 0.153 | 36 | 10.4 | 1.60 | 0.0843 | 444 |
| 0.160 | 182 | 10.3 | 1.50 | 0.0802 | 443 |
| 0.170 | 296 | 9.68 | 1.47 | 0.0725 | 441 |
| 0.179 | 306 | 8.68 | 1.57 | 0.0647 | 440 |
| 0.185 | 62 | 8.06 | 1.60 | 0.0584 | 439 |

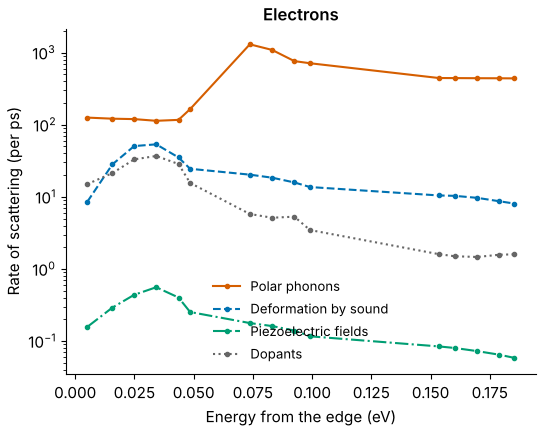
The rates at which electrons in K2NaCa6Ta6Tl2CuO24 (S98) are scattered at 300 K, by cause, averaged over the states at each energy. The dopants' rate is for the doping that the table gives.

### The undoped crystal, and its dopants

A band holds carriers as N = 2(m kT/2πħ²)^(3/2) levels at its edge would, with m the density-of-states mass above. Heat then excites nᵢ = √(N_c N_v) exp(−E_g/2kT) of each kind. The gap is 1.557 + 1.318 = 2.875 eV, with the correction from the dielectric-dependent hybrid of r²SCAN, and is kept at its value for atoms at rest. Hybrids differ in how much exact exchange they mix in, and so in the gap. In the calculation of this polymorph's optics, HSE06 widens it by 2.238 − 1.565 = 0.673 eV. That would multiply nᵢ at 300 K by exp((1.318 − 0.673) eV/2kT), which is about 2.6×10⁵, and shows how uncertain nᵢ is.

| T (K) | N_c (per cm³) | N_v (per cm³) | E_g/2kT | nᵢ (per cm³) | Fermi level above the valence top (eV) |
| --- | --- | --- | --- | --- | --- |
| 300 | 1.46×10²⁰ | 5.96×10²⁰ | 55.61 | 2.08×10⁻⁴ | 1.456 |
| 600 | 2.85×10²⁰ | 1.05×10²¹ | 27.81 | 4.59×10⁸ | 1.471 |
| 900 | 3.92×10²⁰ | 1.41×10²¹ | 18.54 | 6.61×10¹² | 1.487 |

A singly charged acceptor that kept the band's shape would hold one of its holes as a hydrogen atom does. With the mean static permittivity of 20.22, it is bound by 13.606 eV × 7.84/20.22² = 261 meV, at a radius of 0.529 Å × 20.22/7.84 = 1.4 Å. That is under 5 Å, too small for this picture, so the real level depends on the dopant and is likely to be deep.

A singly charged donor that kept the band's shape would hold one of its electrons as a hydrogen atom does. With the mean static permittivity of 20.22, it is bound by 13.606 eV × 0.782/20.22² = 26.0 meV, at a radius of 0.529 Å × 20.22/0.782 = 14 Å. The band is far from round, and a carrier that can't spread along one axis is bound more tightly, so this is rough.

Doping fills the band, which moves the absorption edge up once the Fermi level is inside it, and the free carriers reflect light below their plasma energy ħ√((σ/τ)/(ε_vac ε∞)), where ε_vac is the vacuum's permittivity. Carriers with a mass over 3 are left out. With a mean ε∞ of 4.43, at 300 K:

| Carriers | Per cm³ | Fermi level into the band (eV) | Mean σ/τ (10¹⁶ S/(m s)) | Plasma energy (eV) |
| --- | --- | --- | --- | --- |
| electrons | 10¹⁸ | −0.129 | 3.61 | 0.0200 |
| electrons | 10¹⁹ | −0.069 | 36.0 | 0.0631 |
| electrons | 10²⁰ | −0.002 | 358 | 0.199 |
| electrons | 10²¹ | +0.266 | 3480 | 0.620 |

### Limits

A mass's error bar is its largest change when a tenth of the k-points is left out of the fit. An error bar on a value with calculated scattering is its change on a coarser mesh. That covers the sampling alone, and not the functional or the model. The electrons' coupling to polar phonons is α = 2.7, and AMSET's rates are only of the first order in it, so their mobility from the Boltzmann equation is rough. Along [0 0 1] and [0 2 1] the electrons' mass is over 3, so their motion that way would be by hopping, and band transport's values along it aren't to be believed. At 900 K the electrons' free path is no more than an atomic spacing, so the Boltzmann equation fails there, with all that rests on it. Spin–orbit coupling is left out of S98, though heavy elements make up much of a band edge in the run that relaxed the cell, so that side's mass is uncertain. No Boltzmann mobility is given for holes. The holes' conductivity mass is over 3 electron masses, so they would go only about an atomic spacing between collisions, and band transport doesn't describe them. Scattering by optical phonons' short-range forces, by other defects and by grain boundaries is left out, which makes a mobility too high. AMSET counts each collision with a polar phonon in full, though most only deflect a carrier slightly, which makes it too low. These mobilities are of carriers that stay in their bands. One that traps itself on a site hops in every direction, and its band's mobility then doesn't apply. AMSET can't tell whether that happens. Whether the crystal can be doped is a question for its defects.

Further known sources of error: the electrons' incomplete convergence; a numerical error that none of the above covers.

## The gap against temperature of K2NaCa6Ta6Tl2CuO24 in polymorph S98

Structure: S98 (P1), 42 atoms

Atoms move even at 0 K, and that moves the band edges. The shift is found here by freezing the motion. In a supercell every phonon is given its root mean square amplitude at a temperature, with a random sign, and DFT gives the levels of that one arrangement. Each pattern of signs is calculated forward and reversed, which cancels every term that is odd in the displacements, and several patterns show how much is left of the cross terms between modes. The same signs serve at every temperature. Freezing the atoms is sound between levels that lie far more than a phonon's energy apart, and is rough for closer ones.

The levels are from VASP with r²SCAN+rVV10 at a cutoff of 500 eV. The density is summed at the one wave vector (¼, ¼, ¼) of the supercell, which can split degenerate levels a little, and the wave vectors of the band edges are added with no weight. The weighted point alone sets the Fermi level, so the occupations that VASP prints at the others mean nothing, and the edges are found by counting bands. Only differences from the same supercell at rest are used. A single edge's shift is measured from the cell's mean electrostatic potential, and only the gap's is free of that reference.

### The supercells and their phonons

A displaced supercell samples only the phonons whose waves fit it, so it should be wide in every direction. Among the multiples of the cell of its size, the roundest was taken, and a smaller one to show how much the size matters. One of 168 atoms was tried first, and its electrons didn't settle in the time given.

| Supercell | Atoms | Rows, in the cell's vectors | Lengths (Å) | Volume (Å³) |
| --- | --- | --- | --- | --- |
| Main | 84 | 0 1 1; −1 0 −1; −1 −1 0 | 9.89, 11.88, 11.88 | 1128 |
| Small | 42 | 1 0 0; 0 1 0; 0 0 1 | 6.72, 9.80, 9.85 | 564 |

The phonons come from PET-MAD, a potential learned from r²SCAN, which is the one meant here unless another is named, by displacements of 0.02 Å at DFT's lattice. Its atoms were first relaxed, and moved by at most 0.037 Å. The modes are then laid on DFT's own positions. All of that took 90 s of wall time on 16 virtual x86-64 CPUs (AMD EPYC), loading included. The main supercell has 249 modes besides the translations, all real. Their frequencies in THz are:

```
0.46 1.07 1.14 1.18 1.31 1.47 1.52 1.67 1.75 1.83 1.99 2.13 2.22 2.24 2.37 2.40
2.50 2.58 2.63 2.67 2.71 2.81 2.85 2.88 2.88 2.97 3.00 3.07 3.17 3.22 3.28 3.31
3.48 3.49 3.58 3.64 3.64 3.74 3.78 3.89 3.91 3.98 3.99 4.16 4.23 4.26 4.27 4.36
4.38 4.40 4.46 4.63 4.67 4.68 4.69 4.71 4.76 4.77 4.88 4.89 4.96 4.96 5.06 5.17
5.18 5.25 5.33 5.39 5.46 5.50 5.54 5.62 5.65 5.71 5.76 5.79 5.87 5.91 5.95 5.95
6.07 6.11 6.19 6.21 6.26 6.34 6.35 6.38 6.39 6.45 6.51 6.56 6.62 6.78 6.88 6.88
6.93 7.00 7.03 7.06 7.13 7.31 7.33 7.40 7.49 7.51 7.55 7.59 7.64 7.67 7.72 7.77
7.82 7.90 7.95 8.02 8.07 8.09 8.17 8.21 8.23 8.27 8.43 8.44 8.53 8.63 8.66 8.76
8.77 8.82 8.94 8.94 9.26 9.29 9.36 9.53 9.54 9.60 9.64 9.65 9.79 9.82 9.84 9.87
9.92 10.02 10.04 10.08 10.19 10.28 10.40 10.43 10.48 10.53 10.59 10.66 10.67 10.78 10.79 10.94
10.96 11.13 11.15 11.24 11.28 11.31 11.39 11.52 11.60 11.78 11.80 11.90 11.90 12.24 12.27 12.40
12.41 12.51 12.81 12.85 13.03 13.03 13.35 13.42 13.47 13.60 13.67 13.79 14.01 14.02 14.15 14.20
14.29 14.42 14.43 14.62 14.68 14.69 14.86 15.08 15.11 15.27 15.57 15.61 15.64 15.76 15.97 16.02
16.16 16.35 16.43 16.71 16.78 16.91 17.21 17.34 17.42 17.56 17.57 17.82 17.85 17.92 17.94 18.16
18.36 18.49 18.52 18.96 18.97 19.27 19.50 19.69 19.95 19.97 20.22 20.75 20.90 22.18 22.32 22.89
22.90 22.95 23.32 23.32 23.39 23.59 23.68 24.89 24.96
```

A mode of angular frequency ω has the mean square amplitude σ² = (ħ/2ω) coth(ħω/2kT), in coordinates weighted by the square root of the mass. Summed over the modes, that gives each element's root mean square displacement along one axis, in pm:

| T (K) | O | Na | K | Ca | Cu | Ta | Tl |
| --- | --- | --- | --- | --- | --- | --- | --- |
| 0 | 5.6 | 6.2 | 5.1 | 4.6 | 4.5 | 2.6 | 4.2 |
| 75 | 5.9 | 6.6 | 5.5 | 5.0 | 5.4 | 3.2 | 7.6 |
| 150 | 6.6 | 7.8 | 6.6 | 5.9 | 6.9 | 4.1 | 10.6 |
| 300 | 8.2 | 10.2 | 8.8 | 7.7 | 9.4 | 5.7 | 14.9 |
| 600 | 11.1 | 14.2 | 12.2 | 10.7 | 13.2 | 8.0 | 21.1 |

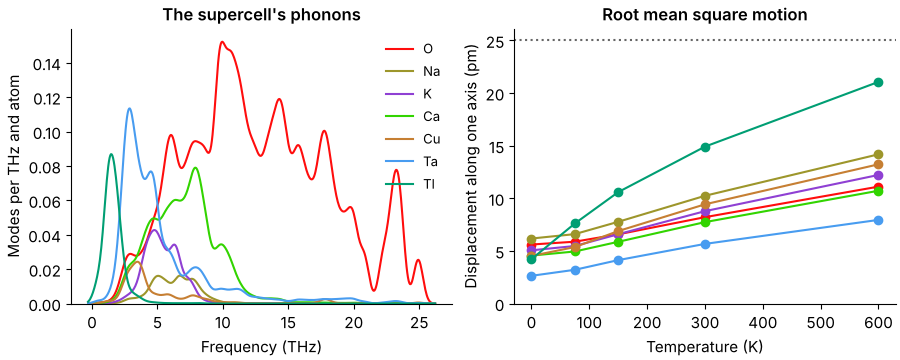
The phonons from which the supercell of 84 atoms is displaced, divided among the elements by their shares of each mode's kinetic energy (left), and each element's harmonic motion (right). Temperatures at which any element passes the dotted line aren't used.

Harmonic motion is taken as a guide only up to 25 pm, and the supercells are displaced as at 0, 300 and 600 K.

### The main supercell, of 84 atoms

At rest its 696 electrons fill 348 bands. VASP's settings, its cycles and its levels round the gap were:

```
ENCUT = 500
EDIFF = 2.52e-05
NBANDS = 424
ISMEAR = 0
SIGMA = 0.02
METAGGA = R2SCAN
LUSE_VDW = True
BPARAM = 11.95
CPARAM = 0.0093
ISYM = -1
```

```
       N       E                     dE             d eps       ncg     rms          rms(c)
DAV:   1    -0.155270934347E+04   -0.15527E+04   -0.93987E+01  3230   0.434E+01    0.116E+02
DAV:   2    -0.154104763996E+04    0.11662E+02   -0.89690E+01  3530   0.415E+01    0.767E+01
DAV:   3    -0.154101036841E+04    0.37272E-01   -0.24676E+01  3480   0.155E+01    0.574E+01
DAV:   4    -0.156719992560E+04   -0.26190E+02   -0.52660E+01  3330   0.700E+01    0.938E+01
DAV:   5    -0.154314096604E+04    0.24059E+02   -0.72778E+01  3770   0.200E+01    0.129E+01
DAV:   6    -0.154130153128E+04    0.18394E+01   -0.63129E+00  4080   0.100E+01    0.694E+00
DAV:   7    -0.154111391672E+04    0.18761E+00   -0.11029E+00  4250   0.316E+00    0.673E+00
DAV:   8    -0.154098757405E+04    0.12634E+00   -0.17575E-01  4330   0.124E+00    0.620E+00
DAV:   9    -0.154060609669E+04    0.38148E+00   -0.82415E-02  3640   0.318E+00    0.511E+00
DAV:  10    -0.154008391462E+04    0.52218E+00   -0.52285E-01  3710   0.584E+00    0.393E+00
DAV:  11    -0.154010436013E+04   -0.20446E-01   -0.30907E-01  3970   0.128E+00    0.292E+00
DAV:  12    -0.154008240421E+04    0.21956E-01   -0.30574E-02  4210   0.620E-01    0.278E+00
DAV:  13    -0.154006793756E+04    0.14467E-01   -0.60627E-03  3670   0.237E-01    0.266E+00
DAV:  14    -0.154001559336E+04    0.52344E-01   -0.10198E-02  4190   0.643E-01    0.230E+00
DAV:  15    -0.153993844881E+04    0.77145E-01   -0.32194E-02  4010   0.126E+00    0.181E+00
DAV:  16    -0.153991194003E+04    0.26509E-01   -0.16632E-02  4020   0.548E-01    0.159E+00
DAV:  17    -0.153988782509E+04    0.24115E-01   -0.10703E-02  3750   0.502E-01    0.137E+00
DAV:  18    -0.153983214951E+04    0.55676E-01   -0.76480E-02  4060   0.177E+00    0.603E-01
DAV:  19    -0.153982365700E+04    0.84925E-02   -0.48019E-02  4080   0.836E-01    0.290E-01
DAV:  20    -0.153982443991E+04   -0.78290E-03   -0.13216E-02  3880   0.390E-01    0.357E-01
DAV:  21    -0.153982512263E+04   -0.68272E-03   -0.38181E-03  3110   0.186E-01    0.303E-01
DAV:  22    -0.153982541804E+04   -0.29541E-03   -0.93459E-04  3290   0.772E-02    0.278E-01
DAV:  23    -0.153982714966E+04   -0.17316E-02   -0.12424E-03  3560   0.169E-01    0.315E-01
DAV:  24    -0.153982459374E+04    0.25559E-02   -0.32738E-03  3660   0.303E-01    0.136E-01
DAV:  25    -0.153982448294E+04    0.11080E-03   -0.74042E-04  3490   0.635E-02    0.914E-02
DAV:  26    -0.153982436410E+04    0.11884E-03   -0.97617E-05  2120   0.507E-02    0.701E-02
DAV:  27    -0.153982432076E+04    0.43341E-04   -0.95239E-05  2210   0.302E-02    0.557E-02
DAV:  28    -0.153982425544E+04    0.65320E-04   -0.17203E-04  2290   0.708E-02    0.400E-02
DAV:  29    -0.153982426572E+04   -0.10281E-04   -0.16218E-04  2770   0.282E-02
   1 F= -.15398243E+04 E0= -.15398243E+04  d E =-.555510E-84
```

```
 k-point     3 :       0.3333   -0.3333    0.0000
  band No.  band energies     occupation
    343       4.5275      2.00000
    344       4.5433      2.00000
    345       4.7145      2.00000
    346       4.7431      2.00000
    347       4.8974      2.00000
    348       5.1226      2.00000
    349       6.6794      0.00000
    350       8.0770      0.00000
    351       8.2055      0.00000
    352       8.2792      0.00000
    353       8.3315      0.00000
    354       8.3565      0.00000
 k-point     2 :       0.3333   -0.5000    0.1667
  band No.  band energies     occupation
    343       4.5271      2.00000
    344       4.5427      2.00000
    345       4.7113      2.00000
    346       4.7428      2.00000
    347       4.8903      2.00000
    348       5.1186      2.00000
    349       6.6768      0.00000
    350       8.0943      0.00000
    351       8.1760      0.00000
    352       8.2460      0.00000
    353       8.3377      0.00000
    354       8.3527      0.00000
```

In the supercell's zone the valence edge lies at (0.333, −0.333, 0), and the conduction edge at (0.333, −0.5, 0.167). The gap at rest is 6.6768 − 5.1226 = 1.5542 eV, the energy is −1539.8243 eV, and the root mean square force 0.012 eV/Å.

Vibrations mix levels that are closer than a phonon's energy, which here reaches 103 meV. So each edge is followed as the mean of a group of levels, cut off at the widest spacing that starts within 100 meV of the edge and ends beyond 35 meV. That is one level for the valence edge, at 5.1226 eV, and one level for the conduction edge, at 6.6768 eV. Their separation at rest is 1.5542 eV, and its change is taken as the gap's shift.

#### Main supercell at 0 K

Pattern 1, forward: 34 cycles, energy −1537.2332 eV, root mean square force 0.705 eV/Å.

```
 k-point     3 :       0.3333   -0.3333    0.0000
  band No.  band energies     occupation
    343       4.3140      2.00000
    344       4.3797      2.00000
    345       4.4795      2.00000
    346       4.5820      2.00000
    347       4.7421      2.00000
    348       4.9950      2.00000
    349       6.4951      0.00000
    350       8.0640      0.00000
    351       8.1885      0.00000
    352       8.2190      0.00000
    353       8.3018      0.00000
    354       8.3330      0.00000
 k-point     2 :       0.3333   -0.5000    0.1667
  band No.  band energies     occupation
    343       4.3146      2.00000
    344       4.3785      2.00000
    345       4.4777      2.00000
    346       4.5801      2.00000
    347       4.7359      2.00000
    348       4.9894      2.00000
    349       6.4895      0.00000
    350       8.0659      0.00000
    351       8.1367      0.00000
    352       8.2391      0.00000
    353       8.3018      0.00000
    354       8.3497      0.00000
```

Pattern 1, reversed: 34 cycles, energy −1537.2558 eV, root mean square force 0.669 eV/Å.

```
 k-point     3 :       0.3333   -0.3333    0.0000
  band No.  band energies     occupation
    343       4.6481      2.00000
    344       4.8021      2.00000
    345       4.8290      2.00000
    346       5.0011      2.00000
    347       5.0398      2.00000
    348       5.2817      2.00000
    349       6.9122      0.00000
    350       8.0288      0.00000
    351       8.1171      0.00000
    352       8.1525      0.00000
    353       8.2248      0.00000
    354       8.2931      0.00000
 k-point     2 :       0.3333   -0.5000    0.1667
  band No.  band energies     occupation
    343       4.6476      2.00000
    344       4.8017      2.00000
    345       4.8267      2.00000
    346       4.9975      2.00000
    347       5.0345      2.00000
    348       5.2781      2.00000
    349       6.9118      0.00000
    350       8.0539      0.00000
    351       8.0864      0.00000
    352       8.1397      0.00000
    353       8.2153      0.00000
    354       8.3029      0.00000
```

Pattern 2, forward: 40 cycles, energy −1537.3411 eV, root mean square force 0.653 eV/Å.

```
 k-point     3 :       0.3333   -0.3333    0.0000
  band No.  band energies     occupation
    343       4.4301      2.00000
    344       4.5815      2.00000
    345       4.6896      2.00000
    346       4.8671      2.00000
    347       4.9283      2.00000
    348       5.1315      2.00000
    349       6.6009      0.00000
    350       8.0602      0.00000
    351       8.2507      0.00000
    352       8.2848      0.00000
    353       8.3645      0.00000
    354       8.3780      0.00000
 k-point     2 :       0.3333   -0.5000    0.1667
  band No.  band energies     occupation
    343       4.4289      2.00000
    344       4.5797      2.00000
    345       4.6881      2.00000
    346       4.8603      2.00000
    347       4.9260      2.00000
    348       5.1282      2.00000
    349       6.5996      0.00000
    350       8.0541      0.00000
    351       8.2136      0.00000
    352       8.2950      0.00000
    353       8.3568      0.00000
    354       8.3956      0.00000
```

Pattern 2, reversed: 16 cycles, energy −1537.2047 eV, root mean square force 0.664 eV/Å.

```
 k-point     3 :       0.3333   -0.3333    0.0000
  band No.  band energies     occupation
    343       4.4339      2.00000
    344       4.5849      2.00000
    345       4.6860      2.00000
    346       4.8706      2.00000
    347       4.9088      2.00000
    348       5.2135      2.00000
    349       6.7956      0.00000
    350       7.8776      0.00000
    351       8.0468      0.00000
    352       8.1514      0.00000
    353       8.2047      0.00000
    354       8.2278      0.00000
 k-point     2 :       0.3333   -0.5000    0.1667
  band No.  band energies     occupation
    343       4.4345      2.00000
    344       4.5832      2.00000
    345       4.6850      2.00000
    346       4.8661      2.00000
    347       4.9062      2.00000
    348       5.2094      2.00000
    349       6.7920      0.00000
    350       7.8805      0.00000
    351       8.0508      0.00000
    352       8.1402      0.00000
    353       8.2047      0.00000
    354       8.2176      0.00000
```

Pattern 3, forward: 30 cycles, energy −1537.2409 eV, root mean square force 0.669 eV/Å.

```
 k-point     3 :       0.3333   -0.3333    0.0000
  band No.  band energies     occupation
    343       4.4258      2.00000
    344       4.4853      2.00000
    345       4.6159      2.00000
    346       4.6554      2.00000
    347       4.9353      2.00000
    348       5.1590      2.00000
    349       6.7549      0.00000
    350       7.9640      0.00000
    351       8.1846      0.00000
    352       8.2597      0.00000
    353       8.2953      0.00000
    354       8.3555      0.00000
 k-point     2 :       0.3333   -0.5000    0.1667
  band No.  band energies     occupation
    343       4.4264      2.00000
    344       4.4843      2.00000
    345       4.6130      2.00000
    346       4.6552      2.00000
    347       4.9309      2.00000
    348       5.1562      2.00000
    349       6.7526      0.00000
    350       7.9622      0.00000
    351       8.1652      0.00000
    352       8.2495      0.00000
    353       8.3045      0.00000
    354       8.3329      0.00000
```

Pattern 3, reversed: 17 cycles, energy −1537.2242 eV, root mean square force 0.682 eV/Å.

```
 k-point     3 :       0.3333   -0.3333    0.0000
  band No.  band energies     occupation
    343       4.5915      2.00000
    344       4.7152      2.00000
    345       4.8208      2.00000
    346       4.8751      2.00000
    347       4.8917      2.00000
    348       5.1151      2.00000
    349       6.5914      0.00000
    350       7.9918      0.00000
    351       8.1310      0.00000
    352       8.1778      0.00000
    353       8.2173      0.00000
    354       8.2755      0.00000
 k-point     2 :       0.3333   -0.5000    0.1667
  band No.  band energies     occupation
    343       4.5912      2.00000
    344       4.7152      2.00000
    345       4.8189      2.00000
    346       4.8647      2.00000
    347       4.8907      2.00000
    348       5.1101      2.00000
    349       6.5881      0.00000
    350       7.9983      0.00000
    351       8.1128      0.00000
    352       8.1898      0.00000
    353       8.2080      0.00000
    354       8.2684      0.00000
```

| Pattern | Separation, forward (eV) | Reversed (eV) | Their mean (eV) | Less that at rest (meV) | Valence edge's shift (meV) | Conduction edge's shift (meV) |
| --- | --- | --- | --- | --- | --- | --- |
| 1 | 1.4945 | 1.6301 | 1.5623 | +8.1 | +15.7 | +23.8 |
| 2 | 1.4681 | 1.5785 | 1.5233 | −30.9 | +49.9 | +19.0 |
| 3 | 1.5936 | 1.4730 | 1.5333 | −20.9 | +14.5 | −6.5 |

The mean shift of the gap is −14.6 meV, with a standard error of 11.7 meV over the 3 patterns.

#### Main supercell at 300 K

Pattern 1, forward: 54 cycles, energy −1535.6749 eV, root mean square force 0.785 eV/Å.

```
 k-point     3 :       0.3333   -0.3333    0.0000
  band No.  band energies     occupation
    343       4.2772      2.00000
    344       4.3714      2.00000
    345       4.4847      2.00000
    346       4.5147      2.00000
    347       4.7800      2.00000
    348       5.0092      2.00000
    349       6.5439      0.00000
    350       8.0473      0.00000
    351       8.1588      0.00000
    352       8.2122      0.00000
    353       8.2754      0.00000
    354       8.3080      0.00000
 k-point     2 :       0.3333   -0.5000    0.1667
  band No.  band energies     occupation
    343       4.2753      2.00000
    344       4.3725      2.00000
    345       4.4810      2.00000
    346       4.5138      2.00000
    347       4.7756      2.00000
    348       5.0029      2.00000
    349       6.5350      0.00000
    350       8.0447      0.00000
    351       8.1156      0.00000
    352       8.2306      0.00000
    353       8.2752      0.00000
    354       8.3173      0.00000
```

Pattern 1, reversed: 27 cycles, energy −1535.6367 eV, root mean square force 0.778 eV/Å.

```
 k-point     3 :       0.3333   -0.3333    0.0000
  band No.  band energies     occupation
    343       4.7922      2.00000
    344       4.8285      2.00000
    345       4.9507      2.00000
    346       5.0243      2.00000
    347       5.1231      2.00000
    348       5.3035      2.00000
    349       7.0826      0.00000
    350       8.0194      0.00000
    351       8.0901      0.00000
    352       8.1362      0.00000
    353       8.2322      0.00000
    354       8.2784      0.00000
 k-point     2 :       0.3333   -0.5000    0.1667
  band No.  band energies     occupation
    343       4.7920      2.00000
    344       4.8284      2.00000
    345       4.9486      2.00000
    346       5.0234      2.00000
    347       5.1140      2.00000
    348       5.3005      2.00000
    349       7.0831      0.00000
    350       8.0366      0.00000
    351       8.0688      0.00000
    352       8.1265      0.00000
    353       8.2200      0.00000
    354       8.3027      0.00000
```

Pattern 2, forward: 15 cycles, energy −1535.8161 eV, root mean square force 0.728 eV/Å.

```
 k-point     3 :       0.3333   -0.3333    0.0000
  band No.  band energies     occupation
    343       4.5017      2.00000
    344       4.6047      2.00000
    345       4.7687      2.00000
    346       4.9698      2.00000
    347       5.0511      2.00000
    348       5.1775      2.00000
    349       6.6642      0.00000
    350       8.0663      0.00000
    351       8.2247      0.00000
    352       8.2738      0.00000
    353       8.3397      0.00000
    354       8.3754      0.00000
 k-point     2 :       0.3333   -0.5000    0.1667
  band No.  band energies     occupation
    343       4.4997      2.00000
    344       4.6028      2.00000
    345       4.7667      2.00000
    346       4.9651      2.00000
    347       5.0496      2.00000
    348       5.1749      2.00000
    349       6.6623      0.00000
    350       8.0564      0.00000
    351       8.1952      0.00000
    352       8.2831      0.00000
    353       8.3372      0.00000
    354       8.3744      0.00000
```

Pattern 2, reversed: 35 cycles, energy −1535.5750 eV, root mean square force 0.768 eV/Å.

```
 k-point     3 :       0.3333   -0.3333    0.0000
  band No.  band energies     occupation
    343       4.3981      2.00000
    344       4.4906      2.00000
    345       4.7114      2.00000
    346       4.8619      2.00000
    347       4.8773      2.00000
    348       5.2059      2.00000
    349       6.8860      0.00000
    350       7.8527      0.00000
    351       8.0298      0.00000
    352       8.1417      0.00000
    353       8.1893      0.00000
    354       8.2019      0.00000
 k-point     2 :       0.3333   -0.5000    0.1667
  band No.  band energies     occupation
    343       4.3995      2.00000
    344       4.4886      2.00000
    345       4.7106      2.00000
    346       4.8578      2.00000
    347       4.8753      2.00000
    348       5.2026      2.00000
    349       6.8834      0.00000
    350       7.8541      0.00000
    351       8.0374      0.00000
    352       8.1455      0.00000
    353       8.1738      0.00000
    354       8.2057      0.00000
```

Pattern 3, forward: 29 cycles, energy −1535.5695 eV, root mean square force 0.786 eV/Å.

```
 k-point     3 :       0.3333   -0.3333    0.0000
  band No.  band energies     occupation
    343       4.3848      2.00000
    344       4.5034      2.00000
    345       4.5849      2.00000
    346       4.6536      2.00000
    347       4.9416      2.00000
    348       5.1911      2.00000
    349       6.8368      0.00000
    350       7.9585      0.00000
    351       8.1433      0.00000
    352       8.2550      0.00000
    353       8.2983      0.00000
    354       8.3431      0.00000
 k-point     2 :       0.3333   -0.5000    0.1667
  band No.  band energies     occupation
    343       4.3863      2.00000
    344       4.5027      2.00000
    345       4.5830      2.00000
    346       4.6528      2.00000
    347       4.9377      2.00000
    348       5.1889      2.00000
    349       6.8362      0.00000
    350       7.9560      0.00000
    351       8.1281      0.00000
    352       8.2405      0.00000
    353       8.3064      0.00000
    354       8.3236      0.00000
```

Pattern 3, reversed: 17 cycles, energy −1535.7070 eV, root mean square force 0.792 eV/Å.

```
 k-point     3 :       0.3333   -0.3333    0.0000
  band No.  band energies     occupation
    343       4.5881      2.00000
    344       4.8418      2.00000
    345       4.8533      2.00000
    346       4.8871      2.00000
    347       5.0282      2.00000
    348       5.1822      2.00000
    349       6.5319      0.00000
    350       7.9665      0.00000
    351       8.1074      0.00000
    352       8.1493      0.00000
    353       8.1919      0.00000
    354       8.2897      0.00000
 k-point     2 :       0.3333   -0.5000    0.1667
  band No.  band energies     occupation
    343       4.5878      2.00000
    344       4.8411      2.00000
    345       4.8525      2.00000
    346       4.8776      2.00000
    347       5.0275      2.00000
    348       5.1762      2.00000
    349       6.5270      0.00000
    350       7.9715      0.00000
    351       8.0945      0.00000
    352       8.1714      0.00000
    353       8.1747      0.00000
    354       8.2814      0.00000
```

| Pattern | Separation, forward (eV) | Reversed (eV) | Their mean (eV) | Less that at rest (meV) | Valence edge's shift (meV) | Conduction edge's shift (meV) |
| --- | --- | --- | --- | --- | --- | --- |
| 1 | 1.5258 | 1.7796 | 1.6527 | +98.5 | +33.7 | +132.2 |
| 2 | 1.4848 | 1.6775 | 1.5812 | +27.0 | +69.1 | +96.0 |
| 3 | 1.6451 | 1.3448 | 1.4950 | −59.2 | +64.0 | +4.8 |

The mean shift of the gap is +22.1 meV, with a standard error of 45.6 meV over the 3 patterns.

#### Main supercell at 600 K

Pattern 1, forward: 17 cycles, energy −1532.6342 eV, root mean square force 0.993 eV/Å.

```
 k-point     3 :       0.3333   -0.3333    0.0000
  band No.  band energies     occupation
    343       4.2638      2.00000
    344       4.4396      2.00000
    345       4.5083      2.00000
    346       4.5720      2.00000
    347       4.8233      2.00000
    348       5.0856      2.00000
    349       6.6148      0.00000
    350       8.0034      0.00000
    351       8.1045      0.00000
    352       8.1786      0.00000
    353       8.2200      0.00000
    354       8.2589      0.00000
 k-point     2 :       0.3333   -0.5000    0.1667
  band No.  band energies     occupation
    343       4.2639      2.00000
    344       4.4398      2.00000
    345       4.5073      2.00000
    346       4.5700      2.00000
    347       4.8193      2.00000
    348       5.0788      2.00000
    349       6.6032      0.00000
    350       7.9962      0.00000
    351       8.0745      0.00000
    352       8.1855      0.00000
    353       8.2258      0.00000
    354       8.2569      0.00000
```

Pattern 1, reversed: 12 cycles, energy −1532.5275 eV, root mean square force 1.003 eV/Å.

```
 k-point     3 :       0.3333   -0.3333    0.0000
  band No.  band energies     occupation
    343       4.8471      2.00000
    344       4.9150      2.00000
    345       4.9864      2.00000
    346       5.0942      2.00000
    347       5.1647      2.00000
    348       5.3687      2.00000
    349       7.2757      0.00000
    350       7.9693      0.00000
    351       8.0136      0.00000
    352       8.0996      0.00000
    353       8.1924      0.00000
    354       8.2255      0.00000
 k-point     2 :       0.3333   -0.5000    0.1667
  band No.  band energies     occupation
    343       4.8470      2.00000
    344       4.9153      2.00000
    345       4.9845      2.00000
    346       5.0932      2.00000
    347       5.1571      2.00000
    348       5.3649      2.00000
    349       7.2760      0.00000
    350       7.9627      0.00000
    351       8.0176      0.00000
    352       8.0912      0.00000
    353       8.1800      0.00000
    354       8.2559      0.00000
```

Pattern 2, forward: 34 cycles, energy −1532.8464 eV, root mean square force 0.911 eV/Å.

```
 k-point     3 :       0.3333   -0.3333    0.0000
  band No.  band energies     occupation
    343       4.5875      2.00000
    344       4.5963      2.00000
    345       4.8777      2.00000
    346       5.0281      2.00000
    347       5.1765      2.00000
    348       5.2530      2.00000
    349       6.7393      0.00000
    350       8.0422      0.00000
    351       8.1771      0.00000
    352       8.2467      0.00000
    353       8.3047      0.00000
    354       8.3610      0.00000
 k-point     2 :       0.3333   -0.5000    0.1667
  band No.  band energies     occupation
    343       4.5866      2.00000
    344       4.5941      2.00000
    345       4.8752      2.00000
    346       5.0252      2.00000
    347       5.1763      2.00000
    348       5.2509      2.00000
    349       6.7377      0.00000
    350       8.0295      0.00000
    351       8.1564      0.00000
    352       8.2503      0.00000
    353       8.3185      0.00000
    354       8.3490      0.00000
```

Pattern 2, reversed: 34 cycles, energy −1532.3384 eV, root mean square force 1.006 eV/Å.

```
 k-point     3 :       0.3333   -0.3333    0.0000
  band No.  band energies     occupation
    343       4.4213      2.00000
    344       4.4546      2.00000
    345       4.7738      2.00000
    346       4.8766      2.00000
    347       4.9169      2.00000
    348       5.2683      2.00000
    349       6.9827      0.00000
    350       7.7846      0.00000
    351       7.9630      0.00000
    352       8.0873      0.00000
    353       8.1277      0.00000
    354       8.1486      0.00000
 k-point     2 :       0.3333   -0.5000    0.1667
  band No.  band energies     occupation
    343       4.4207      2.00000
    344       4.4555      2.00000
    345       4.7731      2.00000
    346       4.8748      2.00000
    347       4.9145      2.00000
    348       5.2662      2.00000
    349       6.9805      0.00000
    350       7.7843      0.00000
    351       7.9744      0.00000
    352       8.0964      0.00000
    353       8.1175      0.00000
    354       8.1478      0.00000
```

Pattern 3, forward: 32 cycles, energy −1532.3456 eV, root mean square force 1.018 eV/Å.

```
 k-point     3 :       0.3333   -0.3333    0.0000
  band No.  band energies     occupation
    343       4.4116      2.00000
    344       4.5073      2.00000
    345       4.6144      2.00000
    346       4.6486      2.00000
    347       4.9945      2.00000
    348       5.2392      2.00000
    349       6.9153      0.00000
    350       7.9055      0.00000
    351       8.0768      0.00000
    352       8.2219      0.00000
    353       8.2676      0.00000
    354       8.3159      0.00000
 k-point     2 :       0.3333   -0.5000    0.1667
  band No.  band energies     occupation
    343       4.4148      2.00000
    344       4.5065      2.00000
    345       4.6147      2.00000
    346       4.6467      2.00000
    347       4.9914      2.00000
    348       5.2378      2.00000
    349       6.9155      0.00000
    350       7.9009      0.00000
    351       8.0669      0.00000
    352       8.2054      0.00000
    353       8.2661      0.00000
    354       8.3065      0.00000
```

Pattern 3, reversed: 15 cycles, energy −1532.7539 eV, root mean square force 1.028 eV/Å.

```
 k-point     3 :       0.3333   -0.3333    0.0000
  band No.  band energies     occupation
    343       4.6007      2.00000
    344       4.8588      2.00000
    345       4.8988      2.00000
    346       4.9534      2.00000
    347       5.1191      2.00000
    348       5.2360      2.00000
    349       6.4824      0.00000
    350       7.9007      0.00000
    351       8.0439      0.00000
    352       8.1045      0.00000
    353       8.1453      0.00000
    354       8.2721      0.00000
 k-point     2 :       0.3333   -0.5000    0.1667
  band No.  band energies     occupation
    343       4.6004      2.00000
    344       4.8550      2.00000
    345       4.8925      2.00000
    346       4.9535      2.00000
    347       5.1183      2.00000
    348       5.2300      2.00000
    349       6.4765      0.00000
    350       7.9016      0.00000
    351       8.0470      0.00000
    352       8.1161      0.00000
    353       8.1350      0.00000
    354       8.2525      0.00000
```

| Pattern | Separation, forward (eV) | Reversed (eV) | Their mean (eV) | Less that at rest (meV) | Valence edge's shift (meV) | Conduction edge's shift (meV) |
| --- | --- | --- | --- | --- | --- | --- |
| 1 | 1.5176 | 1.9073 | 1.7125 | +158.3 | +104.5 | +262.8 |
| 2 | 1.4847 | 1.7122 | 1.5985 | +44.3 | +138.0 | +182.3 |
| 3 | 1.6763 | 1.2405 | 1.4584 | −95.8 | +115.0 | +19.2 |

The mean shift of the gap is +35.6 meV, with a standard error of 73.5 meV over the 3 patterns.

### The small supercell, of 42 atoms

At rest its 348 electrons fill 174 bands. VASP's settings, its cycles and its levels round the gap were:

```
ENCUT = 500
EDIFF = 1.26e-05
NBANDS = 212
ISMEAR = 0
SIGMA = 0.02
METAGGA = R2SCAN
LUSE_VDW = True
BPARAM = 11.95
CPARAM = 0.0093
ISYM = -1
```

```
       N       E                     dE             d eps       ncg     rms          rms(c)
DAV:   1    -0.772301447378E+03   -0.77230E+03   -0.26669E+01  1950   0.286E+01    0.871E+01
DAV:   2    -0.770369760214E+03    0.19317E+01   -0.17666E+01  1965   0.379E+01    0.555E+01
DAV:   3    -0.772637887695E+03   -0.22681E+01   -0.33123E+01  1770   0.227E+01    0.331E+01
DAV:   4    -0.769833356807E+03    0.28045E+01   -0.60613E+00  1635   0.222E+01    0.427E+00
DAV:   5    -0.769886360813E+03   -0.53004E-01   -0.19727E+00  2310   0.514E+00    0.623E+00
DAV:   6    -0.769899919646E+03   -0.13559E-01   -0.12722E-01  2085   0.129E+00    0.576E+00
DAV:   7    -0.769891432613E+03    0.84870E-02   -0.54380E-02  1980   0.121E+00    0.533E+00
DAV:   8    -0.769883902540E+03    0.75301E-02   -0.80879E-02  2265   0.121E+00    0.549E+00
DAV:   9    -0.769882539062E+03    0.13635E-02   -0.14239E-02  2115   0.474E-01    0.472E+00
DAV:  10    -0.769881720723E+03    0.81834E-03   -0.58343E-03  2310   0.267E-01    0.377E+00
DAV:  11    -0.769881838538E+03   -0.11782E-03   -0.16345E-03  2130   0.130E-01    0.257E+00
DAV:  12    -0.769880634627E+03    0.12039E-02   -0.30359E-03  2310   0.275E-01    0.154E+00
DAV:  13    -0.769880297189E+03    0.33744E-03   -0.95767E-04  2265   0.133E-01    0.769E-01
DAV:  14    -0.769879972408E+03    0.32478E-03   -0.34140E-04  1875   0.107E-01    0.450E-01
DAV:  15    -0.769879776702E+03    0.19571E-03   -0.48346E-04  1860   0.117E-01    0.198E-01
DAV:  16    -0.769879796039E+03   -0.19337E-04   -0.17261E-04  1575   0.375E-02    0.150E-01
DAV:  17    -0.769879815991E+03   -0.19952E-04   -0.17996E-05  1065   0.227E-02    0.148E-01
DAV:  18    -0.769879789789E+03    0.26203E-04   -0.10914E-04  1215   0.602E-02    0.401E-02
DAV:  19    -0.769879800585E+03   -0.10797E-04   -0.31185E-05  1140   0.232E-02
   1 F= -.76987980E+03 E0= -.76987980E+03  d E =-.279567E-84
```

```
 k-point     2 :      -0.5000    0.3333    0.0000
  band No.  band energies     occupation
    169       3.7225      2.00000
    170       4.0855      2.00000
    171       4.1491      2.00000
    172       4.5815      2.00000
    173       4.7862      2.00000
    174       5.1569      2.00000
    175       8.0935      0.00000
    176       8.3546      0.00000
    177       8.3993      0.00000
    178       8.6061      0.00000
    179       8.6740      0.00000
    180       8.8175      0.00000
 k-point     3 :       0.0000    0.0000    0.3333
  band No.  band energies     occupation
    169       3.7414      2.00000
    170       4.0674      2.00000
    171       4.2486      2.00000
    172       4.5957      2.00000
    173       4.7578      2.00000
    174       4.9278      2.00000
    175       6.6708      0.00000
    176       8.2062      0.00000
    177       8.2803      0.00000
    178       8.3578      0.00000
    179       8.5110      0.00000
    180       8.5814      0.00000
```

In the supercell's zone the valence edge lies at (−0.5, 0.333, 0), and the conduction edge at (0, 0, 0.333). The gap at rest is 6.6708 − 5.1569 = 1.5139 eV, the energy is −769.8798 eV, and the root mean square force 0.025 eV/Å.

Vibrations mix levels that are closer than a phonon's energy, which here reaches 103 meV. So each edge is followed as the mean of a group of levels, cut off at the widest spacing that starts within 100 meV of the edge and ends beyond 35 meV. That is one level for the valence edge, at 5.1569 eV, and one level for the conduction edge, at 6.6708 eV. Their separation at rest is 1.5139 eV, and its change is taken as the gap's shift.

#### Small supercell at 300 K

Pattern 1, forward: 14 cycles, energy −767.8551 eV, root mean square force 0.777 eV/Å.

```
 k-point     2 :      -0.5000    0.3333    0.0000
  band No.  band energies     occupation
    169       3.8545      2.00000
    170       3.9090      2.00000
    171       3.9473      2.00000
    172       4.5501      2.00000
    173       4.8126      2.00000
    174       5.0812      2.00000
    175       8.1868      0.00000
    176       8.2560      0.00000
    177       8.4845      0.00000
    178       8.5715      0.00000
    179       8.7018      0.00000
    180       8.7949      0.00000
 k-point     3 :       0.0000    0.0000    0.3333
  band No.  band energies     occupation
    169       3.7975      2.00000
    170       3.8888      2.00000
    171       4.2641      2.00000
    172       4.5165      2.00000
    173       4.6646      2.00000
    174       4.8491      2.00000
    175       6.7830      0.00000
    176       8.1845      0.00000
    177       8.2790      0.00000
    178       8.4160      0.00000
    179       8.5600      0.00000
    180       8.6496      0.00000
```

Pattern 1, reversed: 17 cycles, energy −767.8254 eV, root mean square force 0.773 eV/Å.

```
 k-point     2 :      -0.5000    0.3333    0.0000
  band No.  band energies     occupation
    169       4.1644      2.00000
    170       4.4196      2.00000
    171       4.4990      2.00000
    172       4.7676      2.00000
    173       4.9449      2.00000
    174       5.3798      2.00000
    175       7.8154      0.00000
    176       8.1704      0.00000
    177       8.3205      0.00000
    178       8.4566      0.00000
    179       8.5591      0.00000
    180       8.6983      0.00000
 k-point     3 :       0.0000    0.0000    0.3333
  band No.  band energies     occupation
    169       4.0725      2.00000
    170       4.3877      2.00000
    171       4.5251      2.00000
    172       4.7870      2.00000
    173       4.9051      2.00000
    174       5.2597      2.00000
    175       6.6672      0.00000
    176       7.8707      0.00000
    177       8.1598      0.00000
    178       8.2813      0.00000
    179       8.3901      0.00000
    180       8.4918      0.00000
```

Pattern 2, forward: 19 cycles, energy −767.8518 eV, root mean square force 0.696 eV/Å.

```
 k-point     2 :      -0.5000    0.3333    0.0000
  band No.  band energies     occupation
    169       3.8477      2.00000
    170       4.1044      2.00000
    171       4.1427      2.00000
    172       4.6805      2.00000
    173       4.8608      2.00000
    174       5.1651      2.00000
    175       8.0554      0.00000
    176       8.2661      0.00000
    177       8.3385      0.00000
    178       8.4834      0.00000
    179       8.5556      0.00000
    180       8.7361      0.00000
 k-point     3 :       0.0000    0.0000    0.3333
  band No.  band energies     occupation
    169       3.8186      2.00000
    170       4.0675      2.00000
    171       4.3745      2.00000
    172       4.6528      2.00000
    173       4.8420      2.00000
    174       4.8985      2.00000
    175       6.7117      0.00000
    176       8.1231      0.00000
    177       8.1749      0.00000
    178       8.2937      0.00000
    179       8.3959      0.00000
    180       8.5342      0.00000
```

Pattern 2, reversed: 14 cycles, energy −767.7463 eV, root mean square force 0.769 eV/Å.

```
 k-point     2 :      -0.5000    0.3333    0.0000
  band No.  band energies     occupation
    169       3.8073      2.00000
    170       4.1815      2.00000
    171       4.2260      2.00000
    172       4.6354      2.00000
    173       4.7633      2.00000
    174       5.2184      2.00000
    175       8.0731      0.00000
    176       8.3282      0.00000
    177       8.3784      0.00000
    178       8.6027      0.00000
    179       8.6684      0.00000
    180       8.8477      0.00000
 k-point     3 :       0.0000    0.0000    0.3333
  band No.  band energies     occupation
    169       3.8433      2.00000
    170       4.1812      2.00000
    171       4.3047      2.00000
    172       4.6459      2.00000
    173       4.7326      2.00000
    174       5.0756      2.00000
    175       6.6695      0.00000
    176       8.1721      0.00000
    177       8.3625      0.00000
    178       8.4464      0.00000
    179       8.5017      0.00000
    180       8.6030      0.00000
```

| Pattern | Separation, forward (eV) | Reversed (eV) | Their mean (eV) | Less that at rest (meV) | Valence edge's shift (meV) | Conduction edge's shift (meV) |
| --- | --- | --- | --- | --- | --- | --- |
| 1 | 1.7018 | 1.2874 | 1.4946 | −19.3 | +73.6 | +54.3 |
| 2 | 1.5466 | 1.4511 | 1.4989 | −15.0 | +34.8 | +19.8 |

The mean shift of the gap is −17.2 meV, with a standard error of 2.1 meV over the 2 patterns.

### Wider groups of levels

Displacements also make the edge's levels repel those a little further out. That narrows the gap in the real crystal too, but a supercell holds only a few of those levels, and one that happens to lie close can push far too hard. In a flat band the outermost level is also just that of the site which the displacements favour most. The mean of a wider group, cut off at the widest spacing between 0.15 and 0.35 eV from the edge, has none of these effects among its own levels, real or not, though it keeps those with deeper ones, and may take in other bands that move differently. Its difference from the edge's own shift is counted as an error. In the main supercell the wide groups have 1 and 1 of the valence and conduction levels, whose means lie 1.5542 eV apart at rest. In the small supercell the wide groups have 1 and 1 of the valence and conduction levels, whose means lie 1.5139 eV apart at rest.

| Supercell | T (K) | Pattern | Separation, forward (eV) | Reversed (eV) | Their mean less that at rest (meV) |
| --- | --- | --- | --- | --- | --- |
| Main | 0 | 1 | 1.4945 | 1.6301 | +8.1 |
| Main | 0 | 2 | 1.4681 | 1.5785 | −30.9 |
| Main | 0 | 3 | 1.5936 | 1.4730 | −20.9 |
| Main | 300 | 1 | 1.5258 | 1.7796 | +98.5 |
| Main | 300 | 2 | 1.4848 | 1.6775 | +27.0 |
| Main | 300 | 3 | 1.6451 | 1.3448 | −59.2 |
| Main | 600 | 1 | 1.5176 | 1.9073 | +158.3 |
| Main | 600 | 2 | 1.4847 | 1.7122 | +44.3 |
| Main | 600 | 3 | 1.6763 | 1.2405 | −95.8 |
| Small | 300 | 1 | 1.7018 | 1.2874 | −19.3 |
| Small | 300 | 2 | 1.5466 | 1.4511 | −15.0 |

### The amplitudes against DFT's forces

The displaced supercells also test the amplitudes. DFT's forces F do the work W = −F·u against the displacements u, which for harmonic motion is twice the energy E above rest. So 2E − W/2 is the quadratic part of DFT's energy, which should equal the potential's harmonic energy, and W/2 − E is the quartic part.

| T (K) | Pattern | Potential's harmonic energy (eV) | E, mean of the pair (eV) | W, mean of the pair (eV) | Quadratic part (eV) | Quartic part (eV) |
| --- | --- | --- | --- | --- | --- | --- |
| 0 | 1 | 2.507 | 2.580 | 5.193 | 2.563 | 0.017 |
| 0 | 2 | 2.507 | 2.551 | 5.139 | 2.533 | 0.018 |
| 0 | 3 | 2.507 | 2.592 | 5.231 | 2.568 | 0.024 |
| 300 | 1 | 4.016 | 4.168 | 8.468 | 4.103 | 0.066 |
| 300 | 2 | 4.016 | 4.129 | 8.457 | 4.029 | 0.100 |
| 300 | 3 | 4.016 | 4.186 | 8.528 | 4.108 | 0.078 |
| 600 | 1 | 6.867 | 7.243 | 14.961 | 7.006 | 0.237 |
| 600 | 2 | 6.867 | 7.232 | 15.186 | 6.871 | 0.361 |
| 600 | 3 | 6.867 | 7.275 | 15.064 | 7.017 | 0.258 |

The mean work over twice the potential's mean harmonic energy is r = 1.035 at 0 K, r = 1.056 at 300 K and r = 1.097 at 600 K. A ratio above 1, from either part, means that DFT's own amplitudes would be smaller. Their squares, and with them the shift, go as 1/√r at 0 K and nearer to 1/r when warm.

### Polar waves longer than the supercell

A periodic supercell holds no wave longer than itself, and so misses the long-range field of those longitudinal optical phonons, which binds a free electron and a free hole. That part is added by Fröhlich's model, to lowest order, over a sphere of wave vectors with the volume of the supercell's zone. Its radius is q = (6π²/1128)^(1/3) = 0.3744 Å⁻¹. A phonon of energy ħω and strength s moves an edge of mass m into the gap by s (e²k/π) [(n + 1) arctan(q/k) + (n/2) ln|(q − k)/(q + k)|], where k = √(2mω/ħ), n is its Bose occupation and e² = 14.400 eV Å. The second term, for absorption, works against the first, so this part need not grow on warming. Its singularity at q = k is rounded off over a tenth of k.

The phonons and strengths are the poles of the inverse of the direction-averaged permittivity, from this structure's Born charges, modes at Γ and electronic permittivity, ε∞ = 4.426. Those three are taken from the calculation of the permittivity and Born charges, by perturbation theory and finite displacements. The strengths add up to 0.1752, which is 1/ε∞ less the inverse of the static permittivity. The bands' curvatures are second differences of VASP's r²SCAN levels in the relaxed structure, at each edge and 0.05 Å⁻¹ to either side of it:

| Inverse mass (1/mₑ) | Along x | Along y | Along z |
| --- | --- | --- | --- |
| Holes | 0.315 | 0.089 | 0.026 |
| Electrons | 3.906 | 0.084 | 0.068 |

The masses are the inverses of these, and are capped at 50 electron masses. An inverse mass under 0.1 means that the level moves by under 1 meV over that step, or the wrong way, so it shows little more than that the band is flat there. The formula is averaged over 400 directions d, along each of which the inverse mass is the sum of d²/m over x, y and z.

| Phonon (meV) | Strength s | Hole at 0 K (meV) | Electron at 0 K (meV) | Hole at 300 K (meV) | Electron at 300 K (meV) | Hole at 600 K (meV) | Electron at 600 K (meV) |
| --- | --- | --- | --- | --- | --- | --- | --- |
| 2.49 | 0.0029 | 1.4 | 0.7 | 12.8 | 6.7 | 24.9 | 13.0 |
| 4.61 | 0.0003 | 0.2 | 0.1 | 0.8 | 0.5 | 1.6 | 0.9 |
| 6.11 | 0.0009 | 0.6 | 0.3 | 2.2 | 1.2 | 3.9 | 2.3 |
| 6.89 | 0.0012 | 0.9 | 0.4 | 2.7 | 1.6 | 4.9 | 3.0 |
| 7.61 | 0.0011 | 0.8 | 0.4 | 2.3 | 1.4 | 4.1 | 2.5 |
| 9.78 | 0.0007 | 0.6 | 0.3 | 1.3 | 0.8 | 2.2 | 1.5 |
| 10.97 | 0.0004 | 0.3 | 0.2 | 0.7 | 0.4 | 1.1 | 0.7 |
| 11.58 | 0.0004 | 0.3 | 0.2 | 0.6 | 0.4 | 1.0 | 0.7 |
| 11.79 | 0.0001 | 0.1 | 0.1 | 0.2 | 0.1 | 0.3 | 0.2 |
| 12.11 | 0.0008 | 0.7 | 0.4 | 1.3 | 0.9 | 2.1 | 1.5 |
| 12.49 | 0.0004 | 0.3 | 0.2 | 0.6 | 0.4 | 0.9 | 0.6 |
| 13.09 | 0.0007 | 0.6 | 0.3 | 1.1 | 0.7 | 1.7 | 1.2 |
| 13.44 | 0.0006 | 0.6 | 0.3 | 0.9 | 0.6 | 1.4 | 1.0 |
| 13.83 | 0.0021 | 1.9 | 1.0 | 3.0 | 2.0 | 4.4 | 3.4 |
| 14.67 | 0.0004 | 0.3 | 0.2 | 0.5 | 0.4 | 0.7 | 0.6 |
| 15.06 | 0.0004 | 0.3 | 0.2 | 0.5 | 0.3 | 0.7 | 0.5 |
| 15.43 | 0.0003 | 0.3 | 0.2 | 0.5 | 0.3 | 0.7 | 0.5 |
| 16.15 | 0.0002 | 0.2 | 0.1 | 0.2 | 0.2 | 0.3 | 0.3 |
| 16.40 | 0.0013 | 1.2 | 0.7 | 1.7 | 1.2 | 2.3 | 1.9 |
| 17.25 | 0.0007 | 0.7 | 0.4 | 0.9 | 0.6 | 1.2 | 1.0 |
| 17.56 | 0.0005 | 0.5 | 0.3 | 0.7 | 0.5 | 0.9 | 0.7 |
| 18.17 | 0.0001 | 0.1 | 0.1 | 0.1 | 0.1 | 0.2 | 0.1 |
| 18.74 | 0.0001 | 0.1 | 0.1 | 0.2 | 0.1 | 0.2 | 0.2 |
| 19.22 | 0.0002 | 0.2 | 0.1 | 0.3 | 0.2 | 0.3 | 0.3 |
| 19.52 | 0.0001 | 0.1 | 0.1 | 0.2 | 0.1 | 0.2 | 0.2 |
| 20.98 | 0.0006 | 0.6 | 0.3 | 0.7 | 0.5 | 0.9 | 0.8 |
| 21.72 | 0.0002 | 0.3 | 0.1 | 0.3 | 0.2 | 0.3 | 0.3 |
| 22.94 | 0.0003 | 0.4 | 0.2 | 0.4 | 0.3 | 0.5 | 0.4 |
| 23.24 | 0.0003 | 0.3 | 0.2 | 0.3 | 0.2 | 0.4 | 0.3 |
| 23.75 | 0.0002 | 0.2 | 0.1 | 0.2 | 0.2 | 0.3 | 0.2 |
| 24.59 | 0.0001 | 0.1 | 0.1 | 0.1 | 0.1 | 0.2 | 0.1 |
| 24.86 | 0.0003 | 0.3 | 0.2 | 0.3 | 0.2 | 0.3 | 0.3 |
| 25.31 | 0.0001 | 0.2 | 0.1 | 0.2 | 0.1 | 0.2 | 0.2 |
| 26.22 | 0.0003 | 0.3 | 0.2 | 0.3 | 0.2 | 0.3 | 0.3 |
| 28.46 | 0.0003 | 0.4 | 0.2 | 0.4 | 0.3 | 0.4 | 0.4 |
| 28.91 | 0.0004 | 0.4 | 0.2 | 0.4 | 0.3 | 0.4 | 0.4 |
| 30.36 | 0.0001 | 0.1 | 0.1 | 0.1 | 0.1 | 0.1 | 0.1 |
| 30.86 | 0.0002 | 0.2 | 0.1 | 0.2 | 0.2 | 0.2 | 0.2 |
| 31.31 | 0.0003 | 0.3 | 0.2 | 0.3 | 0.2 | 0.3 | 0.3 |
| 32.05 | 0.0003 | 0.3 | 0.2 | 0.3 | 0.2 | 0.3 | 0.3 |
| 34.73 | 0.0001 | 0.1 | 0.1 | 0.1 | 0.1 | 0.1 | 0.1 |
| 35.54 | 0.0002 | 0.3 | 0.1 | 0.2 | 0.2 | 0.2 | 0.2 |
| 35.72 | 0.0002 | 0.3 | 0.2 | 0.3 | 0.2 | 0.2 | 0.2 |
| 36.79 | 0.0007 | 0.8 | 0.5 | 0.8 | 0.5 | 0.7 | 0.7 |
| 37.53 | 0.0044 | 5.2 | 3.0 | 5.0 | 3.4 | 4.5 | 4.2 |
| 38.38 | 0.0003 | 0.3 | 0.2 | 0.3 | 0.2 | 0.3 | 0.2 |
| 39.41 | 0.0008 | 0.9 | 0.5 | 0.9 | 0.6 | 0.8 | 0.7 |
| 40.27 | 0.0012 | 1.5 | 0.9 | 1.4 | 1.0 | 1.2 | 1.1 |
| 41.19 | 0.0002 | 0.3 | 0.2 | 0.3 | 0.2 | 0.2 | 0.2 |
| 41.50 | 0.0004 | 0.5 | 0.3 | 0.4 | 0.3 | 0.4 | 0.4 |
| 41.82 | 0.0002 | 0.3 | 0.2 | 0.3 | 0.2 | 0.2 | 0.2 |
| 42.38 | 0.0014 | 1.7 | 1.0 | 1.6 | 1.1 | 1.4 | 1.3 |
| 42.95 | 0.0006 | 0.7 | 0.4 | 0.6 | 0.4 | 0.6 | 0.5 |
| 43.34 | 0.0001 | 0.2 | 0.1 | 0.2 | 0.1 | 0.2 | 0.1 |
| 43.49 | 0.0002 | 0.2 | 0.1 | 0.2 | 0.1 | 0.2 | 0.1 |
| 44.02 | 0.0002 | 0.2 | 0.1 | 0.2 | 0.1 | 0.2 | 0.2 |
| 44.33 | 0.0001 | 0.2 | 0.1 | 0.2 | 0.1 | 0.1 | 0.1 |
| 45.18 | 0.0007 | 0.9 | 0.5 | 0.8 | 0.6 | 0.7 | 0.6 |
| 45.60 | 0.0006 | 0.8 | 0.5 | 0.7 | 0.5 | 0.6 | 0.6 |
| 47.44 | 0.0003 | 0.3 | 0.2 | 0.3 | 0.2 | 0.3 | 0.2 |
| 48.38 | 0.0005 | 0.6 | 0.3 | 0.5 | 0.4 | 0.5 | 0.4 |
| 48.97 | 0.0008 | 1.0 | 0.6 | 0.9 | 0.6 | 0.8 | 0.7 |
| 49.95 | 0.0013 | 1.7 | 1.0 | 1.6 | 1.0 | 1.3 | 1.2 |
| 50.68 | 0.0015 | 1.8 | 1.1 | 1.8 | 1.2 | 1.5 | 1.3 |
| 51.51 | 0.0006 | 0.8 | 0.5 | 0.7 | 0.5 | 0.6 | 0.5 |
| 52.80 | 0.0037 | 4.7 | 2.8 | 4.5 | 3.0 | 3.8 | 3.3 |
| 53.92 | 0.0031 | 4.0 | 2.4 | 3.8 | 2.5 | 3.3 | 2.8 |
| 54.93 | 0.0030 | 3.9 | 2.3 | 3.7 | 2.4 | 3.2 | 2.7 |
| 56.94 | 0.0043 | 5.6 | 3.4 | 5.4 | 3.5 | 4.6 | 3.9 |
| 57.50 | 0.0041 | 5.4 | 3.3 | 5.1 | 3.4 | 4.4 | 3.7 |
| 58.85 | 0.0011 | 1.4 | 0.9 | 1.4 | 0.9 | 1.2 | 1.0 |
| 59.48 | 0.0017 | 2.3 | 1.4 | 2.2 | 1.4 | 1.9 | 1.6 |
| 60.60 | 0.0007 | 1.0 | 0.6 | 0.9 | 0.6 | 0.8 | 0.7 |
| 61.37 | 0.0002 | 0.2 | 0.2 | 0.2 | 0.2 | 0.2 | 0.2 |
| 61.50 | 0.0005 | 0.6 | 0.4 | 0.6 | 0.4 | 0.5 | 0.4 |
| 62.48 | 0.0007 | 1.0 | 0.6 | 0.9 | 0.6 | 0.8 | 0.7 |
| 63.50 | 0.0006 | 0.7 | 0.5 | 0.7 | 0.5 | 0.6 | 0.5 |
| 65.20 | 0.0014 | 1.8 | 1.1 | 1.7 | 1.1 | 1.5 | 1.2 |
| 66.13 | 0.0004 | 0.6 | 0.4 | 0.6 | 0.4 | 0.5 | 0.4 |
| 66.75 | 0.0003 | 0.4 | 0.2 | 0.4 | 0.2 | 0.3 | 0.3 |
| 68.24 | 0.0003 | 0.4 | 0.2 | 0.4 | 0.2 | 0.3 | 0.3 |
| 69.44 | 0.0077 | 10.4 | 6.5 | 10.1 | 6.6 | 8.9 | 7.0 |
| 70.58 | 0.0005 | 0.7 | 0.5 | 0.7 | 0.5 | 0.6 | 0.5 |
| 71.48 | 0.0009 | 1.3 | 0.8 | 1.2 | 0.8 | 1.1 | 0.8 |
| 72.36 | 0.0161 | 21.8 | 13.7 | 21.2 | 13.9 | 18.9 | 14.7 |
| 73.35 | 0.0003 | 0.4 | 0.3 | 0.4 | 0.3 | 0.4 | 0.3 |
| 75.19 | 0.0003 | 0.4 | 0.3 | 0.4 | 0.3 | 0.4 | 0.3 |
| 76.53 | 0.0019 | 2.6 | 1.7 | 2.6 | 1.7 | 2.3 | 1.8 |
| 78.70 | 0.0035 | 4.9 | 3.1 | 4.7 | 3.1 | 4.3 | 3.3 |
| 80.11 | 0.0020 | 2.8 | 1.8 | 2.7 | 1.8 | 2.5 | 1.9 |
| 81.22 | 0.0019 | 2.6 | 1.7 | 2.6 | 1.7 | 2.3 | 1.8 |
| 82.94 | 0.0047 | 6.5 | 4.1 | 6.4 | 4.2 | 5.8 | 4.3 |
| 85.82 | 0.0196 | 27.4 | 17.5 | 26.9 | 17.7 | 24.6 | 18.3 |
| 88.52 | 0.0430 | 60.3 | 38.7 | 59.4 | 39.0 | 54.4 | 40.4 |
| 92.71 | 0.0009 | 1.3 | 0.8 | 1.3 | 0.8 | 1.2 | 0.9 |
| 95.96 | 0.0002 | 0.3 | 0.2 | 0.3 | 0.2 | 0.3 | 0.2 |
| 96.39 | 0.0019 | 2.7 | 1.8 | 2.7 | 1.8 | 2.5 | 1.8 |
| 98.02 | 0.0002 | 0.2 | 0.1 | 0.2 | 0.1 | 0.2 | 0.2 |
| 99.21 | 0.0025 | 3.5 | 2.3 | 3.5 | 2.3 | 3.2 | 2.3 |
| 105.12 | 0.0023 | 3.2 | 2.1 | 3.2 | 2.1 | 3.0 | 2.2 |
| Sum | 0.1752 | 226.8 | 140.6 | 244.4 | 158.9 | 249.7 | 186.1 |

Both edges move into the gap, so its shift is minus their sum. A band isn't parabolic over the whole sphere, so the sum is repeated with every mass halved and doubled, and the larger change is its error bar.

| T (K) | Shift of the gap (meV) | With the masses halved | Doubled | Error bar |
| --- | --- | --- | --- | --- |
| 0 | −367.4 | −308.4 | −422.4 | 58.9 |
| 300 | −403.3 | −346.9 | −452.2 | 56.4 |
| 600 | −435.8 | −397.3 | −471.4 | 38.6 |

Fröhlich's coupling constant, the sum of s e²k/2ħω averaged over directions, is 8.84 for holes and 3.98 for electrons with these masses. The carriers' calculation uses its own bands' thermally averaged masses and one effective phonon, so its constants differ.

### Thermal expansion

The supercells keep the static lattice. In the calculation of compression and biaxial strain, VASP's relaxations under pressure changed this polymorph's gap by dE/d ln V = 1.98 eV. The calculation of thermal expansion and heat capacity works to first order in the phonons' Grüneisen tensors, in the structure search's learned potential, which isn't PET-MAD. It gave the volume's expansion coefficient, in 10⁻⁶/K, as 12.6 at 100 K, 21.6 at 200 K, 25.7 at 300 K, 27.7 at 400 K and 29.5 at 600 K. That is joined by straight lines from zero at 0 K and integrated. This leaves out the expansion by zero-point motion, and takes the cell to swell in the shape in which it shrinks under pressure.

| T (K) | ΔV/V | Shift of the gap (meV) |
| --- | --- | --- |
| 300 | 0.00470 | 1.98 eV × 0.00470 = +9.3 |
| 600 | 0.01309 | 1.98 eV × 0.01309 = +26.0 |

### Error bars and the sum

The sampling error is the standard error over the patterns. The error from the choice of levels is the difference from the wide groups' mean shifts, of −14.6 meV at 0 K, +22.1 meV at 300 K and +35.6 meV at 600 K. The error from the size is the difference between the two supercells' wide groups at 300 K, |+22.1 − (−17.2)| = 39.2 meV, or that difference's standard error of 45.7 meV if it is more. It includes the smaller supercell's sampling noise and its coarser sum over the electrons' wave vectors, and tests no direction in which the two are equally long. At another temperature it is multiplied by the ratio of the wide groups' shifts, capped at 2. The error from the amplitudes is the shift times |1/√r − 1| at 0 K, and times |1/r − 1| above.

| T (K) | Sampling (meV) | Choice of levels (meV) | Supercell's size, by the wider groups (meV) | Amplitudes (meV) | In quadrature (meV) | DFT's restoring work over the harmonic one |
| --- | --- | --- | --- | --- | --- | --- |
| 0 | 11.7 | 0.0 | 30.1 | 0.2 | 32.3 | 1.03 |
| 300 | 45.6 | 0.0 | 45.7 | 1.2 | 64.5 | 1.06 |
| 600 | 73.5 | 0.0 | 73.6 | 3.2 | 104.0 | 1.10 |

The parts add up as follows, and their bars in quadrature.

| T (K) | In the supercell (meV) | By longer polar waves (meV) | By expansion (meV) | In all (meV) |
| --- | --- | --- | --- | --- |
| 0 | −15 ± 32 | −367 ± 59 | 0 | −382 ± 67 |
| 300 | +22 ± 65 | −403 ± 56 | +9 | −372 ± 86 |
| 600 | +36 ± 104 | −436 ± 39 | +26 | −374 ± 111 |

Between 300 and 600 K the slope is (−374 − (−372))/300 = −0.007 meV/K. The patterns' own slopes in the supercell are +0.199, +0.058 and −0.122 meV/K, with a standard error of 0.093. The errors from the levels, the size and the amplitudes change between those temperatures by 0.000, 0.093 and 0.007 meV/K, and all four in quadrature give ±0.132 meV/K.

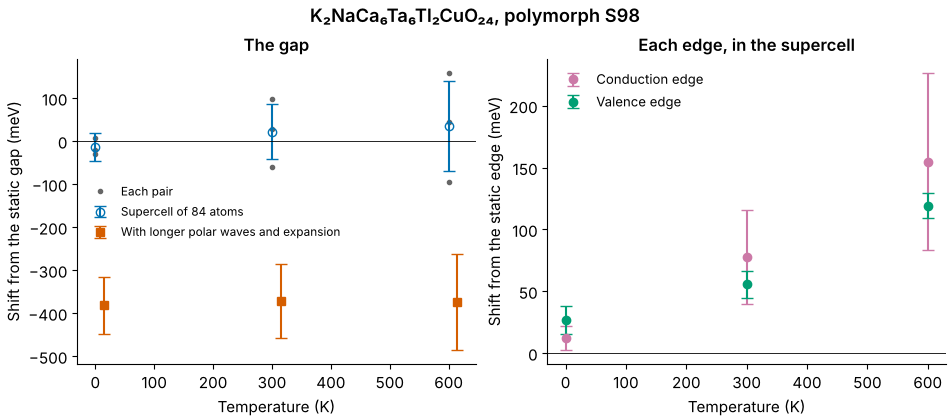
The gap's shift from its value with the atoms at rest, with its error bars (left), and each edge's shift in the main supercell, with its standard error (right). Points of one temperature are set a little apart.

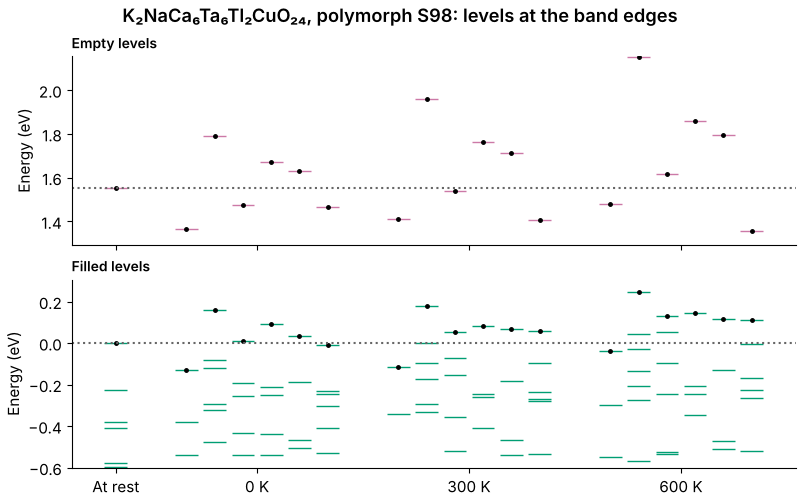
The levels at each band edge's wave vector in the main supercell, at rest and in each displaced arrangement that is used, measured from the highest filled level at rest. Black dots are the means that stand for the edges, and the dotted lines are those at rest.

### Limits

No bar covers the functional's error in the coupling, or the error of the expansion's part. Self-trapping and spin–orbit coupling are left out. Each edge is followed at one wave vector, and another may pass it.

Fröhlich's coupling constant is 8.8 for holes and 4.0 for electrons, from the masses at the very edges and summed over all polar phonons (thermally averaged masses and one effective phonon, as used for mobility, give other values). The longer polar waves are taken only to lowest order, which no bar covers.

The longer polar waves' part is for a free electron and a free hole, and would be smaller for a bound pair. Its bar is from halving and doubling the masses.

The expansion by zero-point motion is left out.

### Wall time and hardware

Phonons by finite displacements in PET-MAD, supercells of 84 and 42 atoms: 90 s of wall time on 16 virtual x86-64 CPUs (AMD EPYC), loading included
VASP, r²SCAN+rVV10, self-consistent supercell of 84 atoms: 25 min of wall time in one run, on 60 virtual x86-64 CPUs of shared hosts
VASP, r²SCAN+rVV10, self-consistent supercell of 84 atoms: a median of 40.5 min of wall time each (21 to 127 over 18 runs, to the nearest minute), on 16 virtual x86-64 CPUs of shared hosts
VASP, r²SCAN+rVV10, self-consistent supercell of 42 atoms: a median of 2 min of wall time each (2 to 3 over 5 runs, to the nearest minute), on 60 virtual x86-64 CPUs of shared hosts

## Molecular dynamics of K2NaCa6Ta6Tl2CuO24, polymorph S98

Classical molecular dynamics in a learned interatomic potential, by velocity Verlet with stochastic rescaling of the velocities and of the cell, which sample the constant-temperature, constant-pressure ensemble. It asks whether the structure survives heat, where it melts, and how its atoms move. The nuclei are classical, which overstates the heat capacity and the expansion of light or stiffly bound atoms near room temperature, and understates their motion. The potential has no explicit electrons. The runs last tens of picoseconds in small boxes, so surviving them shows that nothing happens quickly, and says nothing of slow decomposition.

### The box

Relaxed again in the learned potential, the cell has 42 atoms, with a = 6.715, b = 9.819 and c = 9.860 Å, α = 119.6°, β = 90.3° and γ = 90.1°. Its volume is 13.464 Å³ per atom, 0.2% more than in r²SCAN+rVV10. This is the smallest cell with its shortest edges, and all directions below refer to it.

| Atom | Element | x | y | z |
| --- | --- | --- | --- | --- |
| 1 | O | 0.4385 | 0.5528 | 0.7528 |
| 2 | O | 0.4467 | 0.2468 | 0.7905 |
| 3 | O | 0.4487 | 0.1954 | 0.4531 |
| 4 | O | 0.2104 | 0.5630 | 0.0247 |
| 5 | O | 0.8693 | 0.2876 | 0.8210 |
| 6 | O | 0.8784 | 0.5509 | 0.7258 |
| 7 | O | 0.2067 | 0.9779 | 0.5374 |
| 8 | O | 0.2196 | 0.4504 | 0.4420 |
| 9 | O | 0.8774 | 0.1571 | 0.4715 |
| 10 | O | 0.8725 | 0.7735 | 0.6435 |
| 11 | O | 0.8786 | 0.8722 | 0.2259 |
| 12 | O | 0.8748 | 0.3437 | 0.1163 |
| 13 | O | 0.6169 | 0.4825 | 0.4815 |
| 14 | O | 0.6187 | 0.9749 | 0.5181 |
| 15 | O | 0.6229 | 0.5310 | 0.0056 |
| 16 | O | 0.4740 | 0.3447 | 0.1473 |
| 17 | O | 0.4555 | 0.8514 | 0.1991 |
| 18 | O | 0.4586 | 0.8028 | 0.6655 |
| 19 | O | 0.2066 | 0.0418 | 0.8327 |
| 20 | O | 0.6464 | 0.7877 | 0.9225 |
| 21 | O | 0.6459 | 0.0808 | 0.8646 |
| 22 | O | 0.2061 | 0.7915 | 0.9497 |
| 23 | O | 0.6423 | 0.1244 | 0.2154 |
| 24 | O | 0.2310 | 0.1551 | 0.2056 |
| 25 | Na | 0.1750 | 0.3138 | 0.9796 |
| 26 | K | 0.1587 | 0.3350 | 0.6632 |
| 27 | K | 0.9298 | 0.0208 | 0.0173 |
| 28 | Ca | 0.6603 | 0.3381 | 0.6609 |
| 29 | Ca | 0.4294 | 0.9990 | 0.9957 |
| 30 | Ca | 0.9139 | 0.6586 | 0.9893 |
| 31 | Ca | 0.1676 | 0.6721 | 0.6781 |
| 32 | Ca | 0.9127 | 0.0193 | 0.6703 |
| 33 | Ca | 0.1698 | 0.0140 | 0.3279 |
| 34 | Cu | 0.0224 | 0.3888 | 0.2904 |
| 35 | Ta | 0.4075 | 0.0179 | 0.6866 |
| 36 | Ta | 0.6723 | 0.6675 | 0.6912 |
| 37 | Ta | 0.6795 | 0.0192 | 0.3406 |
| 38 | Ta | 0.4345 | 0.3034 | 0.3249 |
| 39 | Ta | 0.4091 | 0.6721 | 0.9845 |
| 40 | Ta | 0.6735 | 0.3120 | 0.9701 |
| 41 | Tl | 0.2964 | 0.6513 | 0.3140 |
| 42 | Tl | 0.7670 | 0.6444 | 0.3423 |

It was repeated 2×2×2 times, which gives 336 atoms and a box 13.4 Å wide at its narrowest. The time step was 2 fs, set by the lightest atom.

### Heating until it flows

Three independent runs began at 100 K and were heated at 20 K/ps at zero pressure, with the cell free to change size and shape. The first run's table has every element. Each row is a mean over 2 ps. An element's order is the projection of its 20 strongest Bragg amplitudes on those of the crystal at rest, Re Σ F(hkl) F₀(hkl)* / Σ |F₀(hkl)|². Vibration lowers it gently, and melting takes it to 0. Its move is the mean squared shift, in Å², of its atoms' mean positions since two rows before. The order counts as lost from where its mean over the atoms stays under 0.25, which sliding layers or turning groups can bring about too. The box flows from where every element's move stays over 1.5 Å².

| T (K) | Enthalpy (meV/atom) | V (Å³/atom) | O order | Na order | K order | Ca order | Cu order | Ta order | Tl order | Mean order | O move | Na move | K move | Ca move | Cu move | Ta move | Tl move |
| --- | --- | --- | --- | --- | --- | --- | --- | --- | --- | --- | --- | --- | --- | --- | --- | --- | --- |
| 120 | 0.0 | 13.509 | 0.99 | 1.00 | 1.00 | 0.99 | 1.00 | 1.00 | 0.99 | 0.99 | 0.00 | 0.00 | 0.00 | 0.00 | 0.00 | 0.00 | 0.00 |
| 160 | 10.1 | 13.531 | 0.99 | 1.00 | 0.99 | 0.99 | 1.00 | 0.99 | 0.99 | 0.99 | 0.00 | 0.00 | 0.00 | 0.00 | 0.00 | 0.00 | 0.00 |
| 200 | 21.6 | 13.557 | 0.98 | 0.99 | 0.99 | 0.99 | 0.99 | 1.00 | 0.99 | 0.99 | 0.00 | 0.00 | 0.00 | 0.00 | 0.00 | 0.00 | 0.00 |
| 240 | 32.5 | 13.569 | 0.98 | 0.99 | 0.99 | 0.99 | 0.99 | 0.99 | 0.98 | 0.98 | 0.00 | 0.00 | 0.00 | 0.00 | 0.00 | 0.00 | 0.00 |
| 280 | 40.8 | 13.592 | 0.97 | 0.99 | 0.99 | 0.98 | 0.99 | 0.99 | 0.98 | 0.98 | 0.00 | 0.00 | 0.00 | 0.00 | 0.00 | 0.00 | 0.00 |
| 320 | 51.8 | 13.594 | 0.97 | 0.99 | 0.99 | 0.98 | 0.99 | 0.99 | 0.97 | 0.98 | 0.00 | 0.00 | 0.00 | 0.00 | 0.00 | 0.00 | 0.00 |
| 360 | 63.5 | 13.622 | 0.97 | 0.99 | 0.99 | 0.98 | 0.99 | 0.99 | 0.97 | 0.98 | 0.00 | 0.00 | 0.00 | 0.00 | 0.00 | 0.00 | 0.00 |
| 400 | 71.7 | 13.623 | 0.97 | 0.99 | 0.99 | 0.98 | 0.99 | 0.99 | 0.95 | 0.97 | 0.00 | 0.00 | 0.00 | 0.00 | 0.00 | 0.00 | 0.00 |
| 440 | 83.2 | 13.625 | 0.96 | 0.99 | 0.98 | 0.97 | 0.98 | 0.99 | 0.95 | 0.97 | 0.00 | 0.00 | 0.00 | 0.00 | 0.00 | 0.00 | 0.00 |
| 480 | 96.5 | 13.664 | 0.95 | 0.99 | 0.98 | 0.97 | 0.99 | 0.99 | 0.93 | 0.96 | 0.00 | 0.00 | 0.00 | 0.00 | 0.00 | 0.00 | 0.00 |
| 520 | 101.8 | 13.665 | 0.96 | 0.99 | 0.98 | 0.97 | 0.98 | 0.99 | 0.94 | 0.96 | 0.00 | 0.00 | 0.00 | 0.00 | 0.00 | 0.00 | 0.01 |
| 560 | 114.6 | 13.722 | 0.95 | 0.98 | 0.98 | 0.97 | 0.98 | 0.98 | 0.94 | 0.96 | 0.00 | 0.00 | 0.00 | 0.00 | 0.00 | 0.00 | 0.01 |
| 600 | 126.7 | 13.700 | 0.95 | 0.98 | 0.98 | 0.96 | 0.98 | 0.98 | 0.94 | 0.96 | 0.00 | 0.00 | 0.00 | 0.00 | 0.00 | 0.00 | 0.00 |
| 640 | 134.7 | 13.741 | 0.94 | 0.98 | 0.98 | 0.96 | 0.98 | 0.98 | 0.93 | 0.95 | 0.00 | 0.00 | 0.00 | 0.00 | 0.00 | 0.00 | 0.01 |
| 680 | 154.4 | 13.751 | 0.94 | 0.98 | 0.97 | 0.95 | 0.97 | 0.97 | 0.93 | 0.95 | 0.00 | 0.00 | 0.00 | 0.00 | 0.01 | 0.00 | 0.01 |
| 720 | 155.6 | 13.776 | 0.94 | 0.98 | 0.97 | 0.95 | 0.97 | 0.98 | 0.91 | 0.95 | 0.00 | 0.00 | 0.00 | 0.00 | 0.00 | 0.00 | 0.01 |
| 760 | 168.7 | 13.794 | 0.94 | 0.98 | 0.97 | 0.95 | 0.97 | 0.98 | 0.90 | 0.95 | 0.00 | 0.00 | 0.00 | 0.00 | 0.01 | 0.00 | 0.07 |
| 800 | 181.9 | 13.833 | 0.93 | 0.98 | 0.96 | 0.95 | 0.88 | 0.98 | 0.84 | 0.93 | 0.00 | 0.00 | 0.00 | 0.00 | 0.18 | 0.00 | 0.14 |
| 840 | 196.7 | 13.850 | 0.92 | 0.97 | 0.97 | 0.94 | 0.83 | 0.97 | 0.74 | 0.92 | 0.00 | 0.00 | 0.00 | 0.00 | 0.51 | 0.00 | 1.04 |
| 880 | 210.4 | 13.821 | 0.92 | 0.97 | 0.96 | 0.94 | 0.76 | 0.97 | 0.73 | 0.92 | 0.00 | 0.01 | 0.00 | 0.00 | 0.34 | 0.00 | 5.52 |
| 920 | 218.2 | 13.884 | 0.92 | 0.97 | 0.96 | 0.94 | 0.80 | 0.97 | 0.76 | 0.92 | 0.00 | 0.00 | 0.00 | 0.00 | 0.38 | 0.00 | 15.13 |
| 960 | 225.8 | 13.909 | 0.91 | 0.97 | 0.96 | 0.93 | 0.82 | 0.97 | 0.83 | 0.92 | 0.00 | 0.01 | 0.00 | 0.00 | 0.34 | 0.00 | 17.59 |
| 1000 | 231.9 | 13.914 | 0.91 | 0.97 | 0.95 | 0.93 | 0.75 | 0.97 | 0.76 | 0.91 | 0.00 | 0.01 | 0.00 | 0.00 | 0.26 | 0.00 | 10.71 |
| 1040 | 250.1 | 13.951 | 0.91 | 0.97 | 0.96 | 0.93 | 0.78 | 0.97 | 0.72 | 0.91 | 0.00 | 0.00 | 0.00 | 0.00 | 0.33 | 0.00 | 2.16 |
| 1080 | 267.4 | 13.992 | 0.90 | 0.96 | 0.94 | 0.92 | 0.74 | 0.97 | 0.74 | 0.91 | 0.00 | 0.01 | 0.00 | 0.00 | 0.31 | 0.00 | 0.63 |
| 1120 | 265.0 | 13.915 | 0.90 | 0.96 | 0.95 | 0.93 | 0.76 | 0.97 | 0.70 | 0.91 | 0.00 | 0.01 | 0.00 | 0.00 | 0.63 | 0.00 | 3.37 |
| 1160 | 285.1 | 14.009 | 0.90 | 0.96 | 0.95 | 0.92 | 0.77 | 0.96 | 0.72 | 0.90 | 0.00 | 0.00 | 0.00 | 0.00 | 0.18 | 0.00 | 2.34 |
| 1200 | 292.8 | 14.026 | 0.89 | 0.95 | 0.94 | 0.92 | 0.67 | 0.96 | 0.68 | 0.89 | 0.00 | 0.01 | 0.00 | 0.00 | 0.29 | 0.00 | 3.58 |
| 1240 | 305.3 | 14.093 | 0.89 | 0.96 | 0.94 | 0.91 | 0.57 | 0.96 | 0.54 | 0.88 | 0.00 | 0.01 | 0.00 | 0.00 | 0.62 | 0.00 | 3.71 |
| 1280 | 312.3 | 14.052 | 0.88 | 0.96 | 0.94 | 0.91 | 0.65 | 0.96 | 0.63 | 0.88 | 0.00 | 0.00 | 0.00 | 0.00 | 0.20 | 0.00 | 0.14 |
| 1320 | 326.3 | 14.143 | 0.87 | 0.95 | 0.93 | 0.90 | 0.70 | 0.95 | 0.62 | 0.88 | 0.00 | 0.01 | 0.01 | 0.00 | 0.33 | 0.00 | 7.40 |
| 1360 | 336.0 | 14.108 | 0.87 | 0.94 | 0.94 | 0.89 | 0.64 | 0.95 | 0.56 | 0.87 | 0.00 | 0.01 | 0.00 | 0.00 | 0.09 | 0.00 | 11.66 |
| 1400 | 351.7 | 14.183 | 0.87 | 0.95 | 0.94 | 0.90 | 0.77 | 0.95 | 0.74 | 0.88 | 0.00 | 0.01 | 0.01 | 0.00 | 0.38 | 0.00 | 8.40 |
| 1440 | 365.7 | 14.271 | 0.86 | 0.94 | 0.93 | 0.89 | 0.68 | 0.95 | 0.72 | 0.87 | 0.00 | 0.01 | 0.01 | 0.00 | 0.25 | 0.00 | 7.30 |
| 1480 | 365.6 | 14.223 | 0.86 | 0.94 | 0.93 | 0.89 | 0.68 | 0.95 | 0.68 | 0.87 | 0.00 | 0.01 | 0.00 | 0.00 | 0.29 | 0.00 | 14.24 |
| 1520 | 374.7 | 14.212 | 0.86 | 0.94 | 0.93 | 0.87 | 0.68 | 0.95 | 0.67 | 0.86 | 0.01 | 0.01 | 0.00 | 0.00 | 0.23 | 0.00 | 7.52 |
| 1560 | 375.1 | 14.194 | 0.85 | 0.93 | 0.92 | 0.88 | 0.68 | 0.95 | 0.70 | 0.86 | 0.00 | 0.01 | 0.00 | 0.00 | 0.29 | 0.00 | 0.82 |
| 1600 | 407.0 | 14.213 | 0.84 | 0.94 | 0.92 | 0.87 | 0.60 | 0.95 | 0.64 | 0.85 | 0.01 | 0.01 | 0.00 | 0.00 | 0.33 | 0.00 | 3.29 |
| 1640 | 419.0 | 14.295 | 0.83 | 0.94 | 0.93 | 0.88 | 0.68 | 0.94 | 0.69 | 0.85 | 0.01 | 0.01 | 0.01 | 0.00 | 0.30 | 0.00 | 2.59 |
| 1680 | 430.9 | 14.361 | 0.83 | 0.94 | 0.92 | 0.87 | 0.65 | 0.94 | 0.65 | 0.85 | 0.01 | 0.01 | 0.01 | 0.01 | 0.39 | 0.00 | 7.54 |
| 1720 | 443.1 | 14.493 | 0.82 | 0.93 | 0.91 | 0.86 | 0.63 | 0.94 | 0.60 | 0.84 | 0.01 | 0.01 | 0.01 | 0.01 | 0.19 | 0.00 | 0.65 |
| 1760 | 463.6 | 14.523 | 0.81 | 0.92 | 0.91 | 0.87 | 0.59 | 0.94 | 0.56 | 0.83 | 0.01 | 0.02 | 0.01 | 0.01 | 0.29 | 0.01 | 0.99 |
| 1800 | 456.5 | 14.474 | 0.81 | 0.92 | 0.91 | 0.85 | 0.56 | 0.93 | 0.58 | 0.83 | 0.01 | 0.01 | 0.01 | 0.01 | 0.38 | 0.00 | 5.89 |
| 1840 | 493.2 | 14.605 | 0.81 | 0.90 | 0.90 | 0.84 | 0.61 | 0.93 | 0.58 | 0.82 | 0.01 | 0.02 | 0.01 | 0.01 | 0.32 | 0.01 | 10.32 |
| 1880 | 492.8 | 14.507 | 0.80 | 0.91 | 0.91 | 0.85 | 0.62 | 0.93 | 0.64 | 0.82 | 0.01 | 0.02 | 0.01 | 0.01 | 0.24 | 0.01 | 4.09 |
| 1920 | 518.8 | 14.624 | 0.78 | 0.90 | 0.90 | 0.83 | 0.53 | 0.93 | 0.60 | 0.80 | 0.01 | 0.02 | 0.01 | 0.01 | 0.34 | 0.01 | 16.77 |
| 1960 | 522.2 | 14.674 | 0.77 | 0.92 | 0.89 | 0.82 | 0.57 | 0.91 | 0.57 | 0.79 | 0.01 | 0.02 | 0.01 | 0.01 | 0.19 | 0.01 | 22.78 |
| 2000 | 541.5 | 14.793 | 0.76 | 0.89 | 0.89 | 0.82 | 0.56 | 0.91 | 0.62 | 0.79 | 0.01 | 0.02 | 0.01 | 0.01 | 0.49 | 0.01 | 14.40 |
| 2040 | 544.6 | 14.799 | 0.74 | 0.91 | 0.87 | 0.82 | 0.51 | 0.89 | 0.60 | 0.77 | 0.02 | 0.02 | 0.02 | 0.01 | 0.28 | 0.01 | 4.60 |
| 2080 | 567.7 | 14.820 | 0.73 | 0.90 | 0.87 | 0.79 | 0.52 | 0.89 | 0.59 | 0.76 | 0.02 | 0.01 | 0.02 | 0.01 | 0.36 | 0.01 | 1.48 |
| 2120 | 562.2 | 14.975 | 0.71 | 0.91 | 0.87 | 0.79 | 0.56 | 0.88 | 0.58 | 0.75 | 0.03 | 0.02 | 0.03 | 0.02 | 0.33 | 0.02 | 12.17 |
| 2160 | 585.8 | 14.994 | 0.70 | 0.91 | 0.84 | 0.77 | 0.52 | 0.88 | 0.55 | 0.74 | 0.06 | 0.03 | 0.04 | 0.01 | 0.53 | 0.02 | 10.46 |
| 2200 | 628.4 | 15.353 | 0.61 | 0.82 | 0.80 | 0.72 | 0.56 | 0.84 | 0.57 | 0.67 | 0.13 | 0.37 | 0.29 | 0.04 | 0.62 | 0.04 | 6.63 |
| 2240 | 686.1 | 16.678 | 0.22 | 0.68 | 0.56 | 0.48 | 0.20 | 0.58 | 0.38 | 0.34 | 1.11 | 1.78 | 1.33 | 0.41 | 4.41 | 0.38 | 2.62 |
| 2280 | 743.8 | 18.479 | 0.02 | 0.40 | 0.22 | 0.24 | 0.05 | 0.27 | 0.29 | 0.12 | 4.18 | 3.11 | 4.32 | 1.81 | 11.09 | 1.35 | 5.05 |
| 2320 | 764.6 | 19.305 | 0.01 | 0.16 | 0.06 | 0.14 | -0.01 | 0.11 | 0.15 | 0.05 | 7.85 | 7.83 | 12.28 | 4.59 | 24.53 | 3.30 | 8.00 |
| 2360 | 792.2 | 19.771 | 0.01 | 0.03 | 0.03 | 0.04 | 0.00 | 0.08 | 0.12 | 0.03 | 8.42 | 16.23 | 13.95 | 8.14 | 20.12 | 4.13 | 9.10 |
| 2400 | 818.5 | 19.900 | 0.00 | 0.01 | -0.02 | 0.01 | -0.03 | 0.06 | 0.10 | 0.02 | 9.74 | 35.19 | 21.36 | 9.39 | 15.82 | 4.99 | 15.78 |
| 2440 | 827.4 | 19.755 | 0.01 | -0.02 | -0.05 | -0.02 | -0.03 | 0.02 | 0.04 | 0.00 | 9.80 | 33.22 | 29.85 | 8.16 | 16.23 | 5.08 | 18.20 |
| 2480 | 835.8 | 19.239 | 0.00 | 0.00 | -0.01 | 0.01 | 0.04 | -0.01 | 0.06 | 0.01 | 12.41 | 41.31 | 25.49 | 8.67 | 31.40 | 7.50 | 21.68 |

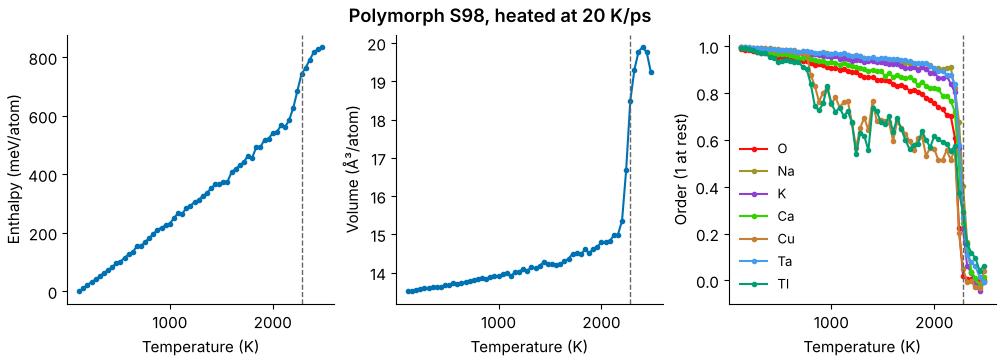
The enthalpy (from the first point), volume and each element's order as polymorph S98 is heated at 20 K/ps in the learned potential. The dashed line, at 2280 K, is where the order's mean over the atoms falls under 0.25 for good.

Heated at 20 K/ps, the crystal lost its order at about 2280 K, and all its atoms flowed from about 2320 K. A perfect crystal with no surface superheats at this rate, so it would melt below where it flowed.

Another run, with the order's mean over the atoms, and the least move among the elements:

| T (K) | Enthalpy (meV/atom) | V (Å³/atom) | Mean order | Move |
| --- | --- | --- | --- | --- |
| 120 | 0.0 | 13.506 | 0.99 | 0.00 |
| 160 | 10.6 | 13.529 | 0.99 | 0.00 |
| 200 | 21.0 | 13.542 | 0.99 | 0.00 |
| 240 | 30.5 | 13.542 | 0.98 | 0.00 |
| 280 | 43.6 | 13.589 | 0.98 | 0.00 |
| 320 | 52.7 | 13.609 | 0.98 | 0.00 |
| 360 | 64.2 | 13.644 | 0.97 | 0.00 |
| 400 | 74.7 | 13.622 | 0.97 | 0.00 |
| 440 | 86.7 | 13.664 | 0.97 | 0.00 |
| 480 | 94.1 | 13.696 | 0.97 | 0.00 |
| 520 | 107.6 | 13.711 | 0.96 | 0.00 |
| 560 | 112.5 | 13.656 | 0.96 | 0.00 |
| 600 | 126.1 | 13.704 | 0.96 | 0.00 |
| 640 | 143.2 | 13.761 | 0.95 | 0.00 |
| 680 | 148.3 | 13.766 | 0.95 | 0.00 |
| 720 | 167.2 | 13.846 | 0.95 | 0.00 |
| 760 | 172.8 | 13.809 | 0.94 | 0.00 |
| 800 | 184.2 | 13.866 | 0.94 | 0.00 |
| 840 | 202.0 | 13.896 | 0.93 | 0.00 |
| 880 | 205.8 | 13.865 | 0.93 | 0.00 |
| 920 | 210.5 | 13.844 | 0.92 | 0.00 |
| 960 | 222.2 | 13.942 | 0.92 | 0.00 |
| 1000 | 237.1 | 13.942 | 0.93 | 0.00 |
| 1040 | 250.1 | 13.959 | 0.92 | 0.00 |
| 1080 | 257.6 | 13.919 | 0.92 | 0.00 |
| 1120 | 268.0 | 14.024 | 0.89 | 0.00 |
| 1160 | 287.4 | 14.006 | 0.89 | 0.00 |
| 1200 | 296.4 | 14.078 | 0.90 | 0.00 |
| 1240 | 304.9 | 14.114 | 0.89 | 0.00 |
| 1280 | 328.1 | 14.130 | 0.89 | 0.00 |
| 1320 | 329.7 | 14.132 | 0.88 | 0.00 |
| 1360 | 328.6 | 14.149 | 0.87 | 0.00 |
| 1400 | 361.9 | 14.242 | 0.87 | 0.00 |
| 1440 | 363.9 | 14.151 | 0.87 | 0.00 |
| 1480 | 375.6 | 14.223 | 0.86 | 0.00 |
| 1520 | 383.0 | 14.242 | 0.86 | 0.00 |
| 1560 | 419.8 | 14.299 | 0.86 | 0.00 |
| 1600 | 411.2 | 14.278 | 0.85 | 0.00 |
| 1640 | 429.7 | 14.396 | 0.84 | 0.00 |
| 1680 | 436.8 | 14.426 | 0.83 | 0.00 |
| 1720 | 458.7 | 14.444 | 0.83 | 0.00 |
| 1760 | 455.0 | 14.472 | 0.83 | 0.00 |
| 1800 | 473.4 | 14.593 | 0.81 | 0.01 |
| 1840 | 487.4 | 14.625 | 0.81 | 0.01 |
| 1880 | 493.2 | 14.625 | 0.81 | 0.01 |
| 1920 | 508.4 | 14.630 | 0.80 | 0.01 |
| 1960 | 530.5 | 14.739 | 0.78 | 0.01 |
| 2000 | 538.9 | 14.806 | 0.74 | 0.02 |
| 2040 | 552.4 | 14.755 | 0.76 | 0.01 |
| 2080 | 561.9 | 14.982 | 0.75 | 0.02 |
| 2120 | 585.3 | 15.153 | 0.71 | 0.03 |
| 2160 | 605.1 | 15.544 | 0.64 | 0.06 |
| 2200 | 680.6 | 16.687 | 0.39 | 0.35 |
| 2240 | 738.0 | 18.180 | 0.12 | 1.62 |
| 2280 | 767.9 | 19.010 | 0.03 | 2.69 |
| 2320 | 778.6 | 19.479 | 0.00 | 2.85 |
| 2360 | 829.8 | 19.802 | 0.02 | 5.58 |
| 2400 | 797.9 | 20.221 | 0.01 | 5.30 |
| 2440 | 848.8 | 20.517 | 0.01 | 4.04 |

Another run, with the order's mean over the atoms, and the least move among the elements:

| T (K) | Enthalpy (meV/atom) | V (Å³/atom) | Mean order | Move |
| --- | --- | --- | --- | --- |
| 120 | 0.0 | 13.505 | 0.99 | 0.00 |
| 160 | 9.0 | 13.547 | 0.99 | 0.00 |
| 200 | 20.3 | 13.550 | 0.99 | 0.00 |
| 240 | 29.4 | 13.569 | 0.98 | 0.00 |
| 280 | 41.0 | 13.583 | 0.98 | 0.00 |
| 320 | 52.0 | 13.593 | 0.98 | 0.00 |
| 360 | 59.5 | 13.609 | 0.97 | 0.00 |
| 400 | 73.8 | 13.673 | 0.97 | 0.00 |
| 440 | 80.7 | 13.697 | 0.97 | 0.00 |
| 480 | 93.0 | 13.662 | 0.97 | 0.00 |
| 520 | 103.0 | 13.702 | 0.96 | 0.00 |
| 560 | 113.5 | 13.703 | 0.96 | 0.00 |
| 600 | 125.0 | 13.709 | 0.96 | 0.00 |
| 640 | 137.2 | 13.721 | 0.95 | 0.00 |
| 680 | 150.6 | 13.774 | 0.95 | 0.00 |
| 720 | 151.7 | 13.815 | 0.95 | 0.00 |
| 760 | 166.3 | 13.810 | 0.94 | 0.00 |
| 800 | 179.1 | 13.811 | 0.94 | 0.00 |
| 840 | 188.9 | 13.825 | 0.93 | 0.00 |
| 880 | 202.6 | 13.856 | 0.93 | 0.00 |
| 920 | 216.2 | 13.851 | 0.93 | 0.00 |
| 960 | 218.4 | 13.873 | 0.93 | 0.00 |
| 1000 | 242.7 | 13.954 | 0.92 | 0.00 |
| 1040 | 238.0 | 13.879 | 0.92 | 0.00 |
| 1080 | 262.9 | 13.974 | 0.90 | 0.00 |
| 1120 | 273.7 | 13.994 | 0.89 | 0.00 |
| 1160 | 293.5 | 14.010 | 0.88 | 0.00 |
| 1200 | 289.4 | 14.049 | 0.88 | 0.00 |
| 1240 | 306.5 | 14.080 | 0.88 | 0.00 |
| 1280 | 314.4 | 14.029 | 0.89 | 0.00 |
| 1320 | 321.4 | 14.146 | 0.88 | 0.00 |
| 1360 | 354.4 | 14.175 | 0.86 | 0.00 |
| 1400 | 358.6 | 14.196 | 0.87 | 0.00 |
| 1440 | 363.2 | 14.190 | 0.86 | 0.00 |
| 1480 | 369.1 | 14.215 | 0.86 | 0.00 |
| 1520 | 395.3 | 14.231 | 0.85 | 0.00 |
| 1560 | 397.9 | 14.266 | 0.85 | 0.00 |
| 1600 | 406.4 | 14.267 | 0.86 | 0.00 |
| 1640 | 433.5 | 14.398 | 0.83 | 0.00 |
| 1680 | 430.6 | 14.340 | 0.84 | 0.00 |
| 1720 | 437.2 | 14.437 | 0.84 | 0.00 |
| 1760 | 471.3 | 14.614 | 0.81 | 0.01 |
| 1800 | 464.5 | 14.562 | 0.82 | 0.01 |
| 1840 | 487.1 | 14.680 | 0.80 | 0.01 |
| 1880 | 482.7 | 14.608 | 0.80 | 0.01 |
| 1920 | 506.1 | 14.657 | 0.79 | 0.01 |
| 1960 | 532.6 | 14.812 | 0.78 | 0.01 |
| 2000 | 539.2 | 14.852 | 0.77 | 0.01 |
| 2040 | 546.1 | 14.783 | 0.78 | 0.01 |
| 2080 | 551.4 | 14.839 | 0.76 | 0.01 |
| 2120 | 591.0 | 15.003 | 0.75 | 0.01 |
| 2160 | 585.6 | 15.041 | 0.73 | 0.01 |
| 2200 | 602.6 | 14.977 | 0.74 | 0.02 |
| 2240 | 625.6 | 15.266 | 0.71 | 0.03 |
| 2280 | 701.7 | 16.942 | 0.29 | 0.57 |
| 2320 | 751.0 | 18.065 | 0.12 | 1.55 |
| 2360 | 777.9 | 18.867 | 0.06 | 2.29 |
| 2400 | 807.3 | 19.113 | 0.04 | 3.99 |
| 2440 | 803.9 | 19.091 | 0.02 | 4.30 |
| 2480 | 862.8 | 20.051 | 0.00 | 5.38 |
| 2520 | 854.6 | 20.435 | 0.01 | 6.00 |

Read in the same way, the runs give:

| Run | Order lost (K) | Flows (K) |
| --- | --- | --- |
| 1 | 2280 | 2320 |
| 2 | 2240 | 2240 |
| 3 | 2320 | 2320 |

Over 3 independent heating runs the order was lost at 2280 ± 23 K. That error is the runs' scatter, and leaves out the potential's own. It is the standard error of the mean, or half the step between rows if that is larger.

### The crystal beside its own melt

A second copy of the box was melted, and cooled to 1640 K. That melt and the crystal were each followed there for 8 ps at zero pressure. The enthalpy is from the crystal at rest. Errors are from five blocks, and are doubled, since blocks so short are correlated.

|  | Enthalpy (meV/atom) | V (Å³/atom) |
| --- | --- | --- |
| Crystal | 454.5 ± 5.4 | 14.394 ± 0.041 |
| Melt | 596.0 ± 9.0 | 18.446 ± 0.197 |

So the heat of melting at that temperature is 596.0 − 454.5 = 142 ± 11 meV per atom, and the volume changes by 18.446/14.394 − 1 = 28%. A melt that is thick at that temperature may not have had time to settle, which those errors leave out.

A surface takes away the barrier to melting, so such a melt was stacked on a slab of the crystal 27.4 Å thick, cut across the a axis where that leaves the least dipole. That gave 1008 atoms, 46.2 Å long, with two interfaces of 350 Å². Copies settled for 4 ps at each temperature and then ran for 40 ps at zero pressure. Melting takes up heat and freezing gives it out, so the enthalpy shows which side grows. The table has it in meV per atom, from the mean of each run's first three values.

| Time (ps) | 1300 K | 1460 K | 1620 K | 1790 K | 1950 K | 2110 K |
| --- | --- | --- | --- | --- | --- | --- |
| 1 | 9.8 | 2.0 | 6.1 | -0.4 | -15.5 | -7.9 |
| 3 | -8.0 | 2.4 | 1.0 | -0.3 | 1.0 | 5.4 |
| 5 | -1.8 | -4.4 | -7.1 | 0.8 | 14.4 | 2.6 |
| 7 | -6.8 | -3.9 | -9.1 | 3.5 | 29.2 | 5.9 |
| 9 | -14.6 | -3.4 | -7.4 | 16.2 | 29.4 | 22.6 |
| 11 | -13.0 | -4.9 | -1.8 | 18.0 | 28.5 | 18.9 |
| 13 | -13.8 | -7.5 | 1.3 | 36.9 | 15.7 | -1.0 |
| 15 | -17.9 | -14.8 | -1.6 | 32.9 | 8.6 | 2.3 |
| 17 | -14.5 | -12.6 | -1.1 | 49.6 | -1.8 | 10.0 |
| 19 | -14.3 | 0.7 | -1.3 | 40.4 | 3.3 | 5.0 |
| 21 | -19.2 | -11.6 | 9.8 | 48.6 | 18.6 | 12.1 |
| 23 | -14.9 | -8.4 | 6.7 | 48.9 | 22.2 | 13.7 |
| 25 | -9.0 | -8.5 | 2.5 | 57.9 | 16.8 | -2.0 |
| 27 | -15.5 | -6.6 | 10.1 | 50.1 | 12.3 | 29.1 |
| 29 | -12.0 | -14.2 | 2.9 | 49.6 | 17.5 | 5.6 |
| 31 | -15.9 | -9.0 | -5.7 | 47.5 | 16.4 | -5.0 |
| 33 | -19.5 | -3.2 | -5.6 | 57.0 | 18.6 | 0.0 |
| 35 | -7.9 | -11.0 | 8.3 | 61.7 | 21.7 | -1.3 |
| 37 | -12.1 | -10.5 | -8.2 | 68.0 | 11.7 | 2.2 |
| 39 | -14.7 | -7.0 | 0.4 | 54.0 | 6.9 | 6.7 |

The mean of the last three values, over the heat of melting of 142 meV per atom, is the run's rise, which is about the share of the box that melted between those times. It misses what melted sooner, so it can be small in a hot run whose slab has gone. Its error is from the scatter between successive values, taken 1.6 times since they are correlated. The table also gives the share of each element's atoms in the slab that ended within 1.5 Å of where they began, and the share of the melt's atoms within 0.7 Å of the crystal's lattice, carried on beyond its faces, at the start and at the end. A run melts if its rise is over 6% and over twice its error. If instead no element kept 30% of its places, its slab counts as gone, by melting while it settled, provided that a colder run melted. Otherwise it has only left its places, as sliding would do too. It grows if half the melt ends on the lattice, or if the enthalpy fell by 6% and the share on the lattice rose by 10 points, since a cold melt also gives out heat by relaxing.

| T (K) | Rise (%) | O kept (%) | Na kept (%) | K kept (%) | Ca kept (%) | Cu kept (%) | Ta kept (%) | Tl kept (%) | Melt on the lattice (%) | Verdict |
| --- | --- | --- | --- | --- | --- | --- | --- | --- | --- | --- |
| 1300 | -8 ± 4 | 85 | 100 | 94 | 95 | 81 | 99 | 19 | 8 to 6 | steady |
| 1460 | -7 ± 4 | 76 | 69 | 72 | 88 | 75 | 97 | 25 | 6 to 9 | steady |
| 1620 | 0 ± 5 | 67 | 56 | 56 | 81 | 44 | 90 | 6 | 5 to 4 | steady |
| 1790 | 43 ± 5 | 5 | 0 | 3 | 5 | 0 | 9 | 6 | 5 to 4 | melts |
| 1950 | 10 ± 6 | 2 | 0 | 0 | 0 | 0 | 1 | 0 | 4 to 4 | slab gone |
| 2110 | 2 ± 8 | 1 | 0 | 0 | 1 | 0 | 4 | 0 | 2 to 2 | slab gone |

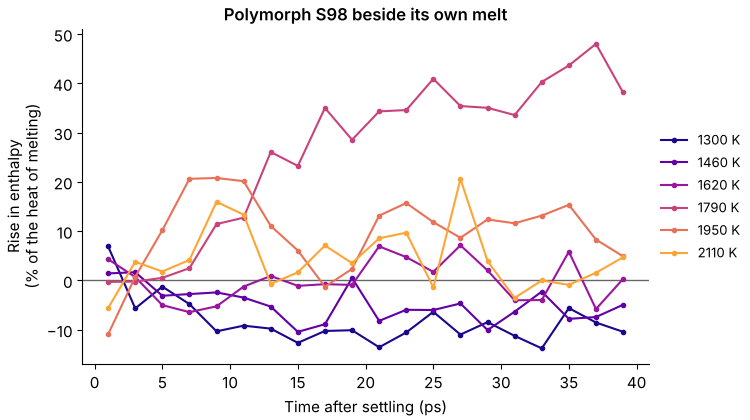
The enthalpy of a box of polymorph S98 and its melt against time, at 6 temperatures, from each run's start and as a share of the heat of melting. A rising line is melting, and a falling one is growth or a relaxing melt. A level line is a slab that neither melts nor grows, or one that has already gone. At 1950 and 2110 K the slab had gone, but any rise from the run's start to its end is too small or too uncertain to show by itself that it melted.

Beside its own melt it melted from 1790 K, and at 1620 K did not clearly melt in 40 ps. It was never seen to grow, so the melting point may be well below 1790 K, and below runs in which the slab stood. A complex crystal grows far more slowly than it melts, and a slab this thin can melt a little below the bulk. This is melting to a liquid of the same composition, and a real sample may first split into other compounds, which takes longer than any of these runs.

### Runs at fixed temperatures

Independent runs began from the crystal at rest. Each settled for 10 ps and was measured for 20 ps at zero pressure, and then ran for 20 ps in its mean cell with a weak thermostat, so that the vibrations are undisturbed. The temperatures were chosen from the runs above. The enthalpy is measured from the crystal at rest, and errors are from five blocks.

| T set (K) | T found (K) | Enthalpy (meV/atom) | V (Å³/atom) | a (Å) | b (Å) | c (Å) | α (°) | β (°) | γ (°) |
| --- | --- | --- | --- | --- | --- | --- | --- | --- | --- |
| 300 | 302 | 78.8 ± 0.7 | 13.600 ± 0.002 | 6.743 ± 0.002 | 9.855 ± 0.004 | 9.879 ± 0.006 | 119.53 ± 0.05 | 90.34 ± 0.01 | 90.16 ± 0.03 |
| 650 | 659 | 175.0 ± 3.1 | 13.758 ± 0.009 | 6.768 ± 0.004 | 9.909 ± 0.003 | 9.929 ± 0.006 | 119.80 ± 0.04 | 90.39 ± 0.11 | 90.05 ± 0.10 |
| 975 | 955 | 257.4 ± 1.7 | 13.889 ± 0.013 | 6.784 ± 0.007 | 9.942 ± 0.008 | 9.972 ± 0.008 | 119.84 ± 0.07 | 90.01 ± 0.12 | 90.17 ± 0.16 |
| 1300 | 1303 | 355.5 ± 0.6 | 14.131 ± 0.021 | 6.849 ± 0.006 | 9.985 ± 0.009 | 10.005 ± 0.019 | 119.82 ± 0.12 | 90.01 ± 0.13 | 90.22 ± 0.10 |
| 1650 | 1647 | 455.5 ± 4.1 | 14.359 ± 0.013 | 6.866 ± 0.003 | 10.066 ± 0.014 | 10.076 ± 0.018 | 119.97 ± 0.13 | 89.69 ± 0.20 | 90.34 ± 0.11 |

A run that is still changing shows a drift. These are successive tenths of each measured stretch, as the enthalpy in meV per atom and V in Å³ per atom.

| Tenth | 300 K | 650 K | 975 K | 1300 K | 1650 K |
| --- | --- | --- | --- | --- | --- |
| 1 | 77.4, 13.613 | 179.9, 13.777 | 261.5, 13.921 | 351.8, 14.072 | 434.5, 14.385 |
| 2 | 80.0, 13.588 | 169.9, 13.701 | 261.8, 13.907 | 357.2, 14.085 | 456.2, 14.318 |
| 3 | 76.0, 13.593 | 186.1, 13.789 | 259.3, 13.833 | 355.4, 14.201 | 481.7, 14.417 |
| 4 | 78.8, 13.601 | 185.8, 13.790 | 247.4, 13.871 | 351.8, 14.159 | 453.9, 14.351 |
| 5 | 82.2, 13.587 | 178.2, 13.765 | 248.6, 13.936 | 351.1, 14.108 | 453.0, 14.396 |
| 6 | 80.3, 13.611 | 174.1, 13.748 | 259.4, 13.897 | 362.5, 14.080 | 461.0, 14.392 |
| 7 | 77.2, 13.586 | 171.0, 13.768 | 254.9, 13.947 | 359.9, 14.189 | 447.4, 14.389 |
| 8 | 81.4, 13.604 | 167.5, 13.754 | 258.9, 13.848 | 352.7, 14.171 | 448.2, 14.303 |
| 9 | 77.5, 13.605 | 168.6, 13.777 | 262.3, 13.866 | 359.5, 14.167 | 461.8, 14.271 |
| 10 | 77.6, 13.609 | 168.7, 13.707 | 259.5, 13.863 | 353.2, 14.079 | 456.9, 14.374 |

Straight lines were put through the runs at 300 and 650 K. They take the two coldest runs, and further ones for as long as the framework stands, no element diffuses and the relaxed frame stays within 3 meV per atom of the coldest's (below). A line's slope is Σ (T − T̄) y / Σ (T − T̄)², where T is the temperature found and Σ (T − T̄)² = 63724 K². With y = ln V, the volume's expansion is 2.060/63724 = 32 ± 2 × 10⁻⁶/K. The same for a, b and c gives 11 ± 2, 15 ± 1 and 14 ± 2 × 10⁻⁶/K. With y the enthalpy in meV, the heat capacity is 17157/63724 = 0.2692 meV/K per atom, or 3.12 ± 0.10 k. The errors are from the blocks' errors, or from the points' scatter about the line where that is larger. These are means over that range with classical nuclei, and a classical harmonic crystal has exactly 3 k.

### Whether it survives

The last frame of each run was relaxed at 0 K, cell and all. A crystal that only vibrated returns to its starting energy, one that gathered defects ends above it, and an end below it is a lower structure or distortion that this box can hold. The framework counts as standing if the order's mean over the atoms is over 0.2 and some element's is over 0.3.

| T (K) | O order | Na order | K order | Ca order | Cu order | Ta order | Tl order | Mean order | Relaxed energy (meV/atom) | Relaxed V (Å³/atom) | Atoms off their sites |
| --- | --- | --- | --- | --- | --- | --- | --- | --- | --- | --- | --- |
| 300 | 0.97 | 0.99 | 0.99 | 0.98 | 0.99 | 0.99 | 0.98 | 0.98 | 0.0 | 13.463 | 0 |
| 650 | 0.94 | 0.98 | 0.97 | 0.96 | 0.96 | 0.98 | 0.94 | 0.95 | 0.0 | 13.463 | 0 |
| 975 | 0.92 | 0.97 | 0.96 | 0.94 | 0.76 | 0.97 | 0.71 | 0.92 | 3.2 | 13.460 | 5 Cu, 8 Tl |
| 1300 | 0.87 | 0.95 | 0.93 | 0.90 | 0.69 | 0.95 | 0.68 | 0.88 | 2.3 | 13.468 | 4 Cu, 8 Tl |
| 1650 | 0.84 | 0.93 | 0.93 | 0.88 | 0.63 | 0.94 | 0.65 | 0.85 | 2.6 | 13.447 | 4 Cu, 8 Tl |

The framework stood for 50 ps at 300, 650, 975, 1300 and 1650 K. Relaxed at 0 K, the last frame from 300 and 650 K returned to the starting structure. That from 975 K ended 3.2 meV per atom above the starting structure, with 13 atoms more than 0.7 Å from any starting site of their element, and 1300 and 1650 K gave a higher state too. Most Cu atoms were at some time over 1 Å from their first site at 975, 1300 and 1650 K, though no D was resolved. Wide swings, groups that turn or tilt, and a few hops can each do that. Tl diffused through the standing framework at 1300 K, with D = 3.1 × 10⁻⁵ cm²/s at 1300 K. Most Tl atoms were at some time over 1 Å from their first site at 975 and 1650 K, though no D was resolved. Wide swings, groups that turn or tilt, and a few hops can each do that.

### Thermal motion

The atoms' paths were followed over the last 40 ps of each run.

The mean squared displacement of O, in Å²:

| Time (ps) | 300 K | 650 K | 975 K | 1300 K | 1650 K |
| --- | --- | --- | --- | --- | --- |
| 0.05 | 0.036 | 0.080 | 0.120 | 0.171 | 0.216 |
| 0.10 | 0.040 | 0.090 | 0.140 | 0.207 | 0.271 |
| 0.15 | 0.041 | 0.091 | 0.144 | 0.215 | 0.285 |
| 0.25 | 0.043 | 0.097 | 0.150 | 0.227 | 0.305 |
| 0.45 | 0.037 | 0.084 | 0.134 | 0.201 | 0.274 |
| 0.75 | 0.036 | 0.083 | 0.129 | 0.193 | 0.265 |
| 1.35 | 0.036 | 0.084 | 0.132 | 0.199 | 0.272 |
| 2.30 | 0.036 | 0.082 | 0.135 | 0.201 | 0.271 |
| 4.00 | 0.036 | 0.085 | 0.136 | 0.203 | 0.272 |
| 6.00 | 0.037 | 0.085 | 0.136 | 0.198 | 0.273 |
| 8.00 | 0.036 | 0.083 | 0.138 | 0.196 | 0.269 |
| 10.00 | 0.037 | 0.085 | 0.136 | 0.203 | 0.269 |
| 12.00 | 0.036 | 0.086 | 0.139 | 0.202 | 0.273 |
| 14.00 | 0.037 | 0.088 | 0.138 | 0.202 | 0.267 |
| 16.00 | 0.036 | 0.085 | 0.133 | 0.200 | 0.262 |

The mean squared displacement of Na, in Å²:

| Time (ps) | 300 K | 650 K | 975 K | 1300 K | 1650 K |
| --- | --- | --- | --- | --- | --- |
| 0.05 | 0.058 | 0.126 | 0.191 | 0.261 | 0.323 |
| 0.10 | 0.088 | 0.199 | 0.317 | 0.470 | 0.613 |
| 0.15 | 0.058 | 0.134 | 0.236 | 0.393 | 0.558 |
| 0.25 | 0.070 | 0.162 | 0.250 | 0.378 | 0.508 |
| 0.45 | 0.066 | 0.145 | 0.240 | 0.373 | 0.523 |
| 0.75 | 0.056 | 0.132 | 0.229 | 0.354 | 0.491 |
| 1.35 | 0.063 | 0.142 | 0.235 | 0.364 | 0.512 |
| 2.30 | 0.062 | 0.144 | 0.242 | 0.377 | 0.512 |
| 4.00 | 0.063 | 0.156 | 0.245 | 0.378 | 0.513 |
| 6.00 | 0.059 | 0.147 | 0.243 | 0.391 | 0.517 |
| 8.00 | 0.071 | 0.165 | 0.267 | 0.365 | 0.523 |
| 10.00 | 0.064 | 0.151 | 0.271 | 0.453 | 0.495 |
| 12.00 | 0.066 | 0.166 | 0.258 | 0.416 | 0.441 |
| 14.00 | 0.070 | 0.143 | 0.244 | 0.338 | 0.461 |
| 16.00 | 0.070 | 0.154 | 0.278 | 0.305 | 0.506 |

The mean squared displacement of K, in Å²:

| Time (ps) | 300 K | 650 K | 975 K | 1300 K | 1650 K |
| --- | --- | --- | --- | --- | --- |
| 0.05 | 0.037 | 0.080 | 0.121 | 0.168 | 0.205 |
| 0.10 | 0.073 | 0.160 | 0.243 | 0.348 | 0.436 |
| 0.15 | 0.057 | 0.129 | 0.204 | 0.310 | 0.412 |
| 0.25 | 0.041 | 0.096 | 0.153 | 0.243 | 0.332 |
| 0.45 | 0.045 | 0.105 | 0.167 | 0.263 | 0.357 |
| 0.75 | 0.047 | 0.106 | 0.164 | 0.247 | 0.329 |
| 1.35 | 0.047 | 0.101 | 0.164 | 0.248 | 0.342 |
| 2.30 | 0.045 | 0.104 | 0.170 | 0.256 | 0.337 |
| 4.00 | 0.045 | 0.107 | 0.172 | 0.251 | 0.332 |
| 6.00 | 0.046 | 0.101 | 0.165 | 0.249 | 0.342 |
| 8.00 | 0.046 | 0.103 | 0.169 | 0.253 | 0.316 |
| 10.00 | 0.047 | 0.106 | 0.166 | 0.259 | 0.335 |
| 12.00 | 0.042 | 0.096 | 0.175 | 0.255 | 0.353 |
| 14.00 | 0.050 | 0.103 | 0.168 | 0.286 | 0.327 |
| 16.00 | 0.042 | 0.107 | 0.167 | 0.251 | 0.312 |

The mean squared displacement of Ca, in Å²:

| Time (ps) | 300 K | 650 K | 975 K | 1300 K | 1650 K |
| --- | --- | --- | --- | --- | --- |
| 0.05 | 0.030 | 0.066 | 0.098 | 0.138 | 0.172 |
| 0.10 | 0.043 | 0.097 | 0.148 | 0.221 | 0.286 |
| 0.15 | 0.039 | 0.089 | 0.138 | 0.209 | 0.274 |
| 0.25 | 0.037 | 0.084 | 0.132 | 0.205 | 0.277 |
| 0.45 | 0.035 | 0.081 | 0.125 | 0.192 | 0.258 |
| 0.75 | 0.033 | 0.076 | 0.117 | 0.179 | 0.244 |
| 1.35 | 0.035 | 0.078 | 0.121 | 0.185 | 0.250 |
| 2.30 | 0.034 | 0.079 | 0.125 | 0.190 | 0.254 |
| 4.00 | 0.035 | 0.081 | 0.124 | 0.189 | 0.253 |
| 6.00 | 0.035 | 0.079 | 0.123 | 0.186 | 0.250 |
| 8.00 | 0.036 | 0.075 | 0.121 | 0.191 | 0.254 |
| 10.00 | 0.035 | 0.079 | 0.123 | 0.195 | 0.244 |
| 12.00 | 0.034 | 0.077 | 0.129 | 0.188 | 0.241 |
| 14.00 | 0.034 | 0.078 | 0.124 | 0.182 | 0.258 |
| 16.00 | 0.034 | 0.079 | 0.126 | 0.191 | 0.250 |

The mean squared displacement of Cu, in Å²:

| Time (ps) | 300 K | 650 K | 975 K | 1300 K | 1650 K |
| --- | --- | --- | --- | --- | --- |
| 0.05 | 0.024 | 0.052 | 0.082 | 0.114 | 0.143 |
| 0.10 | 0.063 | 0.145 | 0.252 | 0.364 | 0.458 |
| 0.15 | 0.090 | 0.220 | 0.424 | 0.633 | 0.799 |
| 0.25 | 0.082 | 0.261 | 0.653 | 1.039 | 1.328 |
| 0.45 | 0.076 | 0.270 | 0.817 | 1.304 | 1.697 |
| 0.75 | 0.068 | 0.284 | 0.879 | 1.314 | 1.672 |
| 1.35 | 0.076 | 0.308 | 0.963 | 1.399 | 1.705 |
| 2.30 | 0.071 | 0.308 | 1.014 | 1.422 | 1.731 |
| 4.00 | 0.066 | 0.332 | 1.077 | 1.438 | 1.731 |
| 6.00 | 0.065 | 0.348 | 1.095 | 1.499 | 1.751 |
| 8.00 | 0.073 | 0.344 | 1.159 | 1.468 | 1.532 |
| 10.00 | 0.074 | 0.388 | 1.184 | 1.474 | 1.638 |
| 12.00 | 0.065 | 0.393 | 1.139 | 1.492 | 1.610 |
| 14.00 | 0.069 | 0.385 | 1.071 | 1.447 | 1.605 |
| 16.00 | 0.089 | 0.393 | 1.351 | 1.518 | 1.852 |

The mean squared displacement of Ta, in Å²:

| Time (ps) | 300 K | 650 K | 975 K | 1300 K | 1650 K |
| --- | --- | --- | --- | --- | --- |
| 0.05 | 0.008 | 0.017 | 0.026 | 0.037 | 0.044 |
| 0.10 | 0.021 | 0.045 | 0.068 | 0.099 | 0.119 |
| 0.15 | 0.027 | 0.061 | 0.094 | 0.141 | 0.174 |
| 0.25 | 0.024 | 0.056 | 0.086 | 0.138 | 0.184 |
| 0.45 | 0.018 | 0.043 | 0.070 | 0.107 | 0.144 |
| 0.75 | 0.018 | 0.042 | 0.064 | 0.097 | 0.132 |
| 1.35 | 0.019 | 0.044 | 0.069 | 0.107 | 0.143 |
| 2.30 | 0.019 | 0.043 | 0.070 | 0.110 | 0.143 |
| 4.00 | 0.019 | 0.046 | 0.071 | 0.109 | 0.144 |
| 6.00 | 0.019 | 0.044 | 0.071 | 0.107 | 0.144 |
| 8.00 | 0.020 | 0.044 | 0.072 | 0.108 | 0.147 |
| 10.00 | 0.020 | 0.046 | 0.072 | 0.107 | 0.137 |
| 12.00 | 0.019 | 0.046 | 0.077 | 0.112 | 0.144 |
| 14.00 | 0.019 | 0.046 | 0.070 | 0.110 | 0.143 |
| 16.00 | 0.019 | 0.048 | 0.069 | 0.114 | 0.145 |

The mean squared displacement of Tl, in Å²:

| Time (ps) | 300 K | 650 K | 975 K | 1300 K | 1650 K |
| --- | --- | --- | --- | --- | --- |
| 0.05 | 0.009 | 0.020 | 0.028 | 0.041 | 0.048 |
| 0.10 | 0.035 | 0.072 | 0.104 | 0.151 | 0.175 |
| 0.15 | 0.070 | 0.146 | 0.209 | 0.303 | 0.351 |
| 0.25 | 0.145 | 0.301 | 0.425 | 0.627 | 0.719 |
| 0.45 | 0.194 | 0.419 | 0.576 | 0.925 | 1.036 |
| 0.75 | 0.136 | 0.385 | 0.567 | 1.111 | 1.089 |
| 1.35 | 0.171 | 0.562 | 1.152 | 2.581 | 2.227 |
| 2.30 | 0.136 | 0.350 | 2.002 | 5.350 | 4.107 |
| 4.00 | 0.107 | 0.460 | 4.130 | 11.095 | 7.840 |
| 6.00 | 0.124 | 0.468 | 7.451 | 18.719 | 13.077 |
| 8.00 | 0.130 | 0.551 | 11.562 | 25.052 | 18.930 |
| 10.00 | 0.123 | 0.572 | 15.863 | 29.021 | 24.974 |
| 12.00 | 0.124 | 0.574 | 19.763 | 34.098 | 30.448 |
| 14.00 | 0.145 | 0.748 | 22.458 | 33.031 | 35.854 |
| 16.00 | 0.149 | 0.683 | 23.532 | 33.124 | 42.176 |

U is the variance of an atom's position along one direction, for the atoms that kept to one site, with their mean position over each picosecond within 1 Å of it, and B = 8π²U is the thermal factor that diffraction would measure. Their errors are from the scatter among copies of one site, and from how far the run was off its temperature, and are doubled, since the copies don't move independently. The counts and the furthest move compare an atom's mean position in the last picosecond with that in the first, so they leave out vibration and fast turning. D is a sixth of the slope of the mean squared displacement, between a tenth and four tenths of the run. It is resolved if it's over three times its error, from resampling the atoms, and ten atoms went beyond 2 Å, or if it's over twice its error and five went beyond 6 Å. The element then diffuses if two went beyond 6 Å, and otherwise D is an upper limit. Short of that, it changes place if any atom went beyond 2 Å, and strays if over a quarter of its atoms didn't keep to one site. Otherwise it vibrates, off its site if half its atoms ended over 0.5 Å from any.

| T (K) | Element | Atoms | Kept one site | Median from a site (Å) | U (Å²) | B (Å²) | Over 2 Å | Over 6 Å | Furthest (Å) | D (cm²/s) | Verdict |
| --- | --- | --- | --- | --- | --- | --- | --- | --- | --- | --- | --- |
| 300 | O | 192 | 192 | 0.02 | 0.0061 ± 0.0001 | 0.48 ± 0.01 | 0 | 0 | 0.1 | not resolved | vibrates |
| 300 | Na | 8 | 8 | 0.02 | 0.0104 ± 0.0004 | 0.82 ± 0.03 | 0 | 0 | 0.0 | not resolved | vibrates |
| 300 | K | 16 | 16 | 0.01 | 0.0077 ± 0.0002 | 0.61 ± 0.01 | 0 | 0 | 0.0 | not resolved | vibrates |
| 300 | Ca | 48 | 48 | 0.01 | 0.0057 ± 0.0001 | 0.45 ± 0.01 | 0 | 0 | 0.0 | not resolved | vibrates |
| 300 | Cu | 8 | 8 | 0.03 | 0.0114 ± 0.0007 | 0.90 ± 0.05 | 0 | 0 | 0.1 | not resolved | vibrates |
| 300 | Ta | 48 | 48 | 0.01 | 0.0032 ± 0.0001 | 0.25 ± 0.01 | 0 | 0 | 0.0 | not resolved | vibrates |
| 300 | Tl | 16 | 16 | 0.11 | 0.0230 ± 0.0014 | 1.82 ± 0.11 | 0 | 0 | 0.2 | not resolved | vibrates |
| 650 | O | 192 | 192 | 0.03 | 0.0141 ± 0.0004 | 1.12 ± 0.03 | 0 | 0 | 0.2 | not resolved | vibrates |
| 650 | Na | 8 | 8 | 0.05 | 0.0241 ± 0.0010 | 1.90 ± 0.08 | 0 | 0 | 0.1 | not resolved | vibrates |
| 650 | K | 16 | 16 | 0.02 | 0.0175 ± 0.0006 | 1.38 ± 0.05 | 0 | 0 | 0.1 | not resolved | vibrates |
| 650 | Ca | 48 | 48 | 0.03 | 0.0133 ± 0.0004 | 1.05 ± 0.03 | 0 | 0 | 0.1 | not resolved | vibrates |
| 650 | Cu | 8 | 4 | 0.07 | 0.0408 ± 0.0073 | 3.22 ± 0.58 | 0 | 0 | 1.3 | not resolved | strays |
| 650 | Ta | 48 | 48 | 0.02 | 0.0075 ± 0.0002 | 0.59 ± 0.02 | 0 | 0 | 0.2 | not resolved | vibrates |
| 650 | Tl | 16 | 12 | 0.27 | 0.0623 ± 0.0041 | 4.92 ± 0.32 | 2 | 0 | 2.0 | not resolved | changes place |
| 975 | O | 192 | 192 | 0.06 | 0.0224 ± 0.0009 | 1.77 ± 0.07 | 0 | 0 | 0.3 | not resolved | vibrates |
| 975 | Na | 8 | 8 | 0.10 | 0.0398 ± 0.0022 | 3.14 ± 0.18 | 0 | 0 | 0.2 | not resolved | vibrates |
| 975 | K | 16 | 16 | 0.06 | 0.0280 ± 0.0014 | 2.21 ± 0.11 | 0 | 0 | 0.1 | not resolved | vibrates |
| 975 | Ca | 48 | 48 | 0.06 | 0.0207 ± 0.0009 | 1.63 ± 0.07 | 0 | 0 | 0.1 | not resolved | vibrates |
| 975 | Cu | 8 | 0 | 1.15 | none | none | 0 | 0 | 1.4 | not resolved | strays |
| 975 | Ta | 48 | 48 | 0.05 | 0.0119 ± 0.0005 | 0.94 ± 0.04 | 0 | 0 | 0.2 | not resolved | vibrates |
| 975 | Tl | 16 | 0 | 1.09 | none | none | 9 | 4 | 12.7 | not resolved | changes place |
| 1300 | O | 192 | 192 | 0.08 | 0.0338 ± 0.0002 | 2.67 ± 0.02 | 0 | 0 | 0.2 | not resolved | vibrates |
| 1300 | Na | 8 | 8 | 0.18 | 0.0614 ± 0.0026 | 4.85 ± 0.20 | 0 | 0 | 0.2 | not resolved | vibrates |
| 1300 | K | 16 | 16 | 0.09 | 0.0426 ± 0.0009 | 3.36 ± 0.07 | 0 | 0 | 0.2 | not resolved | vibrates |
| 1300 | Ca | 48 | 48 | 0.08 | 0.0316 ± 0.0004 | 2.49 ± 0.03 | 0 | 0 | 0.2 | not resolved | vibrates |
| 1300 | Cu | 8 | 0 | 1.19 | none | none | 0 | 0 | 1.3 | not resolved | strays |
| 1300 | Ta | 48 | 48 | 0.07 | 0.0182 ± 0.0003 | 1.44 ± 0.03 | 0 | 0 | 0.2 | not resolved | vibrates |
| 1300 | Tl | 16 | 0 | 1.50 | none | none | 12 | 8 | 13.4 | 3.09e-5 ± 2.83e-6 | diffuses |
| 1650 | O | 192 | 192 | 0.09 | 0.0457 ± 0.0003 | 3.60 ± 0.03 | 0 | 0 | 0.3 | not resolved | vibrates |
| 1650 | Na | 8 | 8 | 0.16 | 0.0845 ± 0.0036 | 6.67 ± 0.29 | 0 | 0 | 0.3 | not resolved | vibrates |
| 1650 | K | 16 | 16 | 0.10 | 0.0572 ± 0.0013 | 4.51 ± 0.10 | 0 | 0 | 0.2 | not resolved | vibrates |
| 1650 | Ca | 48 | 48 | 0.09 | 0.0421 ± 0.0005 | 3.32 ± 0.04 | 0 | 0 | 0.2 | not resolved | vibrates |
| 1650 | Cu | 8 | 0 | 1.13 | none | none | 0 | 0 | 1.1 | not resolved | strays |
| 1650 | Ta | 48 | 48 | 0.08 | 0.0240 ± 0.0005 | 1.90 ± 0.04 | 0 | 0 | 0.2 | not resolved | vibrates |
| 1650 | Tl | 16 | 0 | 1.07 | none | none | 12 | 4 | 11.9 | not resolved | changes place |

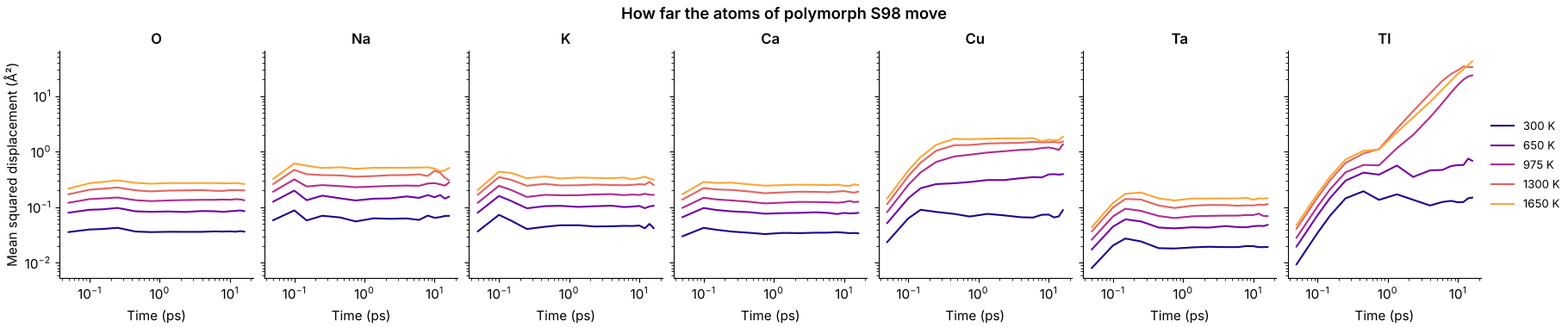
Each element's mean squared displacement against time in polymorph S98, with no defects put in. A level line is bounded motion, such as vibration or a group's turning, and one that keeps rising is hopping, diffusion or the sliding of layers or chains.

### Radial distributions

g(r) is the density of one element's atoms at a distance r from another's, over their mean density. It was gathered in the mean cell in steps of 0.05 Å, and is printed in steps of 0.1 Å from the first that isn't empty.

At 300 K:

| r (Å) | O–O | O–Na | O–K | O–Ca | O–Cu | O–Ta | O–Tl | Na–Na | Na–K | Na–Ca | Na–Cu | Na–Ta | Na–Tl | K–K | K–Ca | K–Cu | K–Ta | K–Tl | Ca–Ca | Ca–Cu | Ca–Ta | Ca–Tl | Cu–Cu | Cu–Ta | Cu–Tl | Ta–Ta | Ta–Tl | Tl–Tl |
| --- | --- | --- | --- | --- | --- | --- | --- | --- | --- | --- | --- | --- | --- | --- | --- | --- | --- | --- | --- | --- | --- | --- | --- | --- | --- | --- | --- | --- |
| 1.75 | 0 | 0 | 0 | 0 | 1.53 | 0.05 | 0 | 0 | 0 | 0 | 0 | 0 | 0 | 0 | 0 | 0 | 0 | 0 | 0 | 0 | 0 | 0 | 0 | 0 | 0 | 0 | 0 | 0 |
| 1.85 | 0 | 0 | 0 | 0 | 7.34 | 5.15 | 0 | 0 | 0 | 0 | 0 | 0 | 0 | 0 | 0 | 0 | 0 | 0 | 0 | 0 | 0 | 0 | 0 | 0 | 0 | 0 | 0 | 0 |
| 1.95 | 0 | 0 | 0 | 0 | 2.08 | 9.78 | 0 | 0 | 0 | 0 | 0 | 0 | 0 | 0 | 0 | 0 | 0 | 0 | 0 | 0 | 0 | 0 | 0 | 0 | 0 | 0 | 0 | 0 |
| 2.05 | 0 | 0.04 | 0 | 0 | 0.05 | 7.42 | 0 | 0 | 0 | 0 | 0 | 0 | 0 | 0 | 0 | 0 | 0 | 0 | 0 | 0 | 0 | 0 | 0 | 0 | 0 | 0 | 0 | 0 |
| 2.15 | 0 | 0.86 | 0 | 0.60 | 0.07 | 3.77 | 0 | 0 | 0 | 0 | 0 | 0 | 0 | 0 | 0 | 0 | 0 | 0 | 0 | 0 | 0 | 0 | 0 | 0 | 0 | 0 | 0 | 0 |
| 2.25 | 0 | 3.32 | 0 | 4.86 | 0.29 | 1.57 | 0 | 0 | 0 | 0 | 0 | 0 | 0 | 0 | 0 | 0 | 0 | 0 | 0 | 0 | 0 | 0 | 0 | 0 | 0 | 0 | 0 | 0 |
| 2.35 | 0.04 | 5.23 | 0.02 | 7.86 | 0.61 | 0.35 | 0.06 | 0 | 0 | 0 | 0 | 0 | 0 | 0 | 0 | 0 | 0 | 0 | 0 | 0 | 0 | 0 | 0 | 0 | 0 | 0 | 0 | 0 |
| 2.45 | 0.43 | 4.86 | 0.51 | 4.75 | 0.84 | 0.02 | 0.28 | 0 | 0 | 0 | 0 | 0 | 0 | 0 | 0 | 0 | 0 | 0 | 0 | 0 | 0 | 0 | 0 | 0 | 0 | 0 | 0 | 0 |
| 2.55 | 0.60 | 2.98 | 3.21 | 1.79 | 0.71 | 0 | 1.00 | 0 | 0 | 0 | 0 | 0 | 0 | 0 | 0 | 0 | 0 | 0 | 0 | 0 | 0 | 0 | 0 | 0 | 0.43 | 0 | 0 | 0 |
| 2.65 | 2.00 | 1.48 | 5.94 | 0.54 | 0.44 | 0 | 1.65 | 0 | 0 | 0 | 0.32 | 0 | 0 | 0 | 0 | 0 | 0 | 0 | 0 | 0 | 0 | 0 | 0 | 0 | 1.05 | 0 | 0 | 0 |
| 2.75 | 2.75 | 0.53 | 5.05 | 0.45 | 0.11 | 0 | 2.20 | 0 | 0 | 0 | 4.18 | 0 | 0 | 0 | 0 | 0 | 0 | 0 | 0 | 0 | 0 | 0 | 0 | 0.17 | 5.60 | 0 | 0 | 0 |
| 2.85 | 2.37 | 0.10 | 2.21 | 0.55 | 0.07 | 0 | 2.24 | 0 | 0.07 | 0 | 11.15 | 0 | 0 | 0 | 0 | 0 | 0 | 0 | 0 | 0 | 0 | 0 | 0 | 1.23 | 9.46 | 0 | 0 | 0.14 |
| 2.95 | 2.51 | 0.03 | 1.28 | 0.58 | 0.14 | 0 | 2.18 | 0 | 0.58 | 0 | 17.76 | 0 | 0 | 0 | 0.03 | 0.06 | 0 | 0 | 0 | 0 | 0.08 | 0 | 0 | 3.98 | 11.70 | 0 | 0 | 1.37 |
| 3.05 | 2.48 | 0.07 | 1.14 | 0.56 | 0.40 | 0 | 1.79 | 0 | 3.22 | 0 | 11.95 | 0.06 | 0.18 | 0 | 0.44 | 0.55 | 0 | 0 | 0 | 0 | 1.43 | 0 | 0 | 2.45 | 9.06 | 0 | 0 | 4.37 |
| 3.15 | 1.90 | 0.26 | 1.18 | 0.50 | 0.85 | 0 | 1.57 | 0 | 4.69 | 0.04 | 4.47 | 0.89 | 0.68 | 0 | 1.76 | 2.56 | 0 | 0 | 0 | 0 | 3.94 | 0 | 0 | 0.65 | 6.31 | 0.03 | 0.05 | 7.67 |
| 3.25 | 1.44 | 0.46 | 0.73 | 0.40 | 1.12 | 0 | 1.16 | 0 | 7.32 | 0.41 | 1.52 | 4.16 | 2.36 | 0 | 5.92 | 5.15 | 0 | 0 | 0 | 0.02 | 3.90 | 0.09 | 0 | 0.05 | 3.57 | 1.03 | 0.54 | 6.04 |
| 3.35 | 1.14 | 0.51 | 0.37 | 0.21 | 1.25 | 0.01 | 0.95 | 0 | 7.55 | 1.26 | 0.31 | 8.57 | 4.00 | 0 | 9.98 | 5.22 | 0.10 | 0 | 0.10 | 0.20 | 6.49 | 0.36 | 0 | 0 | 2.14 | 3.90 | 2.05 | 4.56 |
| 3.45 | 0.95 | 0.52 | 0.18 | 0.14 | 0.98 | 0.14 | 1.00 | 0 | 7.16 | 2.89 | 0 | 4.95 | 4.77 | 0 | 8.69 | 4.74 | 1.03 | 0 | 0.69 | 1.02 | 5.13 | 1.71 | 0 | 0 | 1.00 | 1.63 | 3.88 | 3.47 |
| 3.55 | 0.74 | 0.58 | 0.07 | 0.28 | 0.81 | 0.43 | 0.94 | 0 | 6.36 | 3.56 | 0 | 1.33 | 4.33 | 0 | 5.57 | 1.58 | 3.78 | 0 | 2.93 | 2.21 | 3.00 | 2.94 | 0 | 0.27 | 0.13 | 0.10 | 3.76 | 4.87 |
| 3.65 | 0.63 | 0.72 | 0.04 | 0.65 | 0.81 | 0.66 | 0.78 | 0 | 2.10 | 3.29 | 0 | 1.02 | 1.79 | 0 | 2.91 | 0.52 | 5.68 | 0 | 4.09 | 1.77 | 3.01 | 3.22 | 0 | 2.89 | 0.13 | 0 | 3.40 | 3.37 |
| 3.75 | 0.58 | 0.93 | 0.13 | 0.98 | 0.99 | 0.90 | 0.70 | 0 | 1.10 | 2.99 | 0 | 2.34 | 0.65 | 0 | 1.82 | 0.16 | 4.19 | 0 | 3.38 | 0.90 | 2.75 | 2.16 | 0 | 2.18 | 0 | 0.39 | 2.43 | 2.03 |
| 3.85 | 0.70 | 0.85 | 0.54 | 1.17 | 1.57 | 1.21 | 0.74 | 0 | 0.12 | 1.87 | 0 | 3.54 | 0.27 | 0 | 0.95 | 1.14 | 1.54 | 0 | 2.20 | 0.73 | 1.85 | 1.02 | 0 | 0.59 | 0 | 3.41 | 1.79 | 1.31 |
| 3.95 | 1.07 | 0.96 | 1.07 | 1.02 | 1.50 | 1.01 | 0.70 | 0 | 0 | 0.72 | 0 | 2.37 | 0.07 | 0 | 0.30 | 2.73 | 0.49 | 0 | 1.09 | 1.27 | 1.36 | 0.59 | 0 | 0.71 | 0 | 5.16 | 1.17 | 0.73 |
| 4.05 | 0.95 | 1.19 | 1.31 | 0.94 | 1.01 | 0.75 | 0.78 | 0 | 0 | 0.24 | 0 | 0.90 | 0.14 | 0 | 0.08 | 4.05 | 0.06 | 0 | 0.22 | 1.20 | 0.51 | 0.98 | 0 | 1.83 | 0 | 0.89 | 1.32 | 0.10 |
| 4.15 | 0.48 | 1.03 | 1.14 | 0.82 | 0.97 | 1.11 | 0.61 | 0 | 0 | 0.01 | 0 | 0.16 | 0.92 | 0 | 0 | 3.74 | 0.01 | 0 | 0.02 | 0.95 | 0.12 | 1.37 | 0 | 2.37 | 0 | 0.03 | 1.63 | 0.07 |
| 4.25 | 0.29 | 0.85 | 0.89 | 0.71 | 1.26 | 1.59 | 0.57 | 0 | 0 | 0.01 | 0 | 0.01 | 1.85 | 0 | 0 | 1.48 | 0.14 | 0 | 0 | 0.73 | 0.01 | 1.17 | 0 | 1.90 | 0 | 0 | 2.23 | 0 |
| 4.35 | 0.31 | 0.63 | 0.85 | 0.57 | 1.32 | 1.39 | 0.68 | 0 | 0 | 0.07 | 0 | 0 | 2.58 | 0 | 0 | 0.36 | 1.06 | 0 | 0.04 | 1.16 | 0 | 1.14 | 0 | 1.63 | 0 | 0 | 2.29 | 0 |
| 4.45 | 0.34 | 0.46 | 0.77 | 0.44 | 1.08 | 1.04 | 0.91 | 0 | 0 | 0.42 | 0 | 0 | 2.29 | 0 | 0 | 0.06 | 3.70 | 0 | 0.41 | 1.41 | 0 | 0.97 | 0 | 1.30 | 0 | 0 | 2.07 | 0 |
| 4.55 | 0.35 | 0.41 | 0.80 | 0.46 | 0.87 | 0.97 | 1.04 | 0 | 0 | 1.29 | 0 | 0 | 2.15 | 0 | 0 | 0 | 5.36 | 0 | 1.57 | 1.72 | 0 | 0.80 | 0 | 1.20 | 0 | 0 | 1.00 | 0 |
| 4.65 | 0.48 | 0.60 | 1.07 | 0.86 | 0.74 | 1.02 | 1.17 | 0 | 0 | 1.61 | 0 | 0 | 1.11 | 0 | 0 | 0 | 4.93 | 0 | 2.63 | 1.57 | 0 | 0.58 | 0 | 0.73 | 0 | 0 | 0.42 | 0 |
| 4.75 | 0.76 | 1.28 | 1.20 | 1.36 | 0.85 | 1.13 | 1.10 | 0 | 0 | 1.96 | 0 | 0 | 0.48 | 0 | 0 | 0 | 3.63 | 0 | 2.43 | 1.36 | 0 | 0.37 | 0 | 0.30 | 0 | 0 | 0.12 | 0 |
| 4.85 | 1.02 | 2.20 | 1.30 | 1.93 | 1.27 | 1.75 | 1.07 | 0 | 0 | 1.04 | 0 | 0 | 0.31 | 0 | 0 | 0 | 1.97 | 0 | 1.40 | 0.95 | 0 | 0.17 | 0 | 0.04 | 0.02 | 0 | 0.02 | 0 |
| 4.95 | 1.35 | 2.48 | 1.67 | 2.37 | 1.11 | 2.10 | 0.99 | 0 | 0 | 0.34 | 0 | 0 | 0.37 | 0 | 0 | 0 | 0.44 | 0 | 0.52 | 1.04 | 0 | 0.29 | 0 | 0.07 | 0.05 | 0 | 0.02 | 0 |
| 5.05 | 1.63 | 2.33 | 2.71 | 2.10 | 0.84 | 1.60 | 0.95 | 0 | 0 | 0.13 | 0 | 0 | 0.94 | 0 | 0 | 0 | 0.08 | 0.03 | 0.12 | 0.74 | 0 | 0.50 | 0 | 0.26 | 0.13 | 0 | 0.06 | 0 |
| 5.15 | 1.62 | 1.87 | 3.27 | 1.61 | 0.76 | 0.85 | 1.24 | 0 | 0 | 0.09 | 0 | 0 | 1.60 | 0 | 0 | 0 | 0 | 0.11 | 0.02 | 0.91 | 0 | 0.81 | 0 | 0.61 | 0.64 | 0 | 0.23 | 0 |
| 5.25 | 1.38 | 1.15 | 2.45 | 1.14 | 0.84 | 0.58 | 1.55 | 0 | 0 | 0.21 | 0 | 0 | 1.61 | 0 | 0 | 0 | 0 | 0.41 | 0.04 | 1.45 | 0 | 1.17 | 0 | 0.78 | 1.50 | 0.10 | 0.53 | 0 |
| 5.35 | 1.17 | 0.53 | 1.06 | 0.88 | 0.92 | 0.76 | 1.80 | 0 | 0 | 0.84 | 0 | 0 | 1.61 | 0.04 | 0 | 0 | 0 | 0.92 | 0.18 | 1.79 | 0 | 1.34 | 0 | 0.69 | 2.06 | 1.05 | 0.87 | 0 |
| 5.45 | 1.09 | 0.37 | 0.51 | 0.94 | 0.96 | 1.10 | 1.78 | 0 | 0 | 1.97 | 0 | 0 | 0.96 | 0.17 | 0 | 0 | 0 | 1.26 | 0.45 | 1.91 | 0 | 1.17 | 0 | 0.71 | 3.12 | 2.84 | 1.40 | 0 |
| 5.55 | 1.15 | 0.42 | 0.74 | 1.13 | 1.19 | 1.27 | 1.58 | 0 | 0 | 2.72 | 0 | 0.01 | 0.59 | 0.77 | 0.02 | 0 | 0.03 | 1.87 | 0.82 | 1.17 | 0.03 | 1.18 | 0 | 1.47 | 2.68 | 3.11 | 1.40 | 0 |
| 5.65 | 1.34 | 0.41 | 0.90 | 1.05 | 1.44 | 0.98 | 1.36 | 0 | 0.09 | 2.58 | 0 | 0.03 | 0.20 | 1.94 | 0.12 | 0 | 0.17 | 2.64 | 0.79 | 0.81 | 0.09 | 1.15 | 0 | 1.86 | 2.30 | 2.54 | 1.45 | 0 |
| 5.75 | 1.51 | 0.56 | 0.72 | 0.66 | 1.78 | 0.80 | 1.15 | 0 | 0.46 | 2.42 | 0 | 0.30 | 0.07 | 2.51 | 0.45 | 0.22 | 0.49 | 3.95 | 1.33 | 0.91 | 0.23 | 1.39 | 0 | 1.72 | 1.62 | 1.68 | 0.87 | 0 |
| 5.85 | 1.39 | 0.76 | 0.42 | 0.50 | 1.69 | 0.67 | 1.00 | 0 | 1.43 | 2.90 | 0 | 0.74 | 0 | 4.01 | 1.55 | 1.09 | 1.20 | 4.41 | 2.64 | 1.15 | 0.56 | 1.63 | 0 | 1.90 | 0.58 | 0.95 | 0.42 | 0 |
| 5.95 | 1.08 | 0.81 | 0.22 | 0.59 | 1.31 | 0.88 | 0.75 | 0 | 2.05 | 3.05 | 0.03 | 1.07 | 0.02 | 3.82 | 2.82 | 1.36 | 1.92 | 4.39 | 3.12 | 1.11 | 1.14 | 1.71 | 0 | 1.80 | 0.16 | 1.76 | 0.24 | 0 |

At 650 K:

| r (Å) | O–O | O–Na | O–K | O–Ca | O–Cu | O–Ta | O–Tl | Na–Na | Na–K | Na–Ca | Na–Cu | Na–Ta | Na–Tl | K–K | K–Ca | K–Cu | K–Ta | K–Tl | Ca–Ca | Ca–Cu | Ca–Ta | Ca–Tl | Cu–Cu | Cu–Ta | Cu–Tl | Ta–Ta | Ta–Tl | Tl–Tl |
| --- | --- | --- | --- | --- | --- | --- | --- | --- | --- | --- | --- | --- | --- | --- | --- | --- | --- | --- | --- | --- | --- | --- | --- | --- | --- | --- | --- | --- |
| 1.65 | 0 | 0 | 0 | 0 | 0.05 | 0 | 0 | 0 | 0 | 0 | 0 | 0 | 0 | 0 | 0 | 0 | 0 | 0 | 0 | 0 | 0 | 0 | 0 | 0 | 0 | 0 | 0 | 0 |
| 1.75 | 0 | 0 | 0 | 0 | 1.61 | 0.35 | 0 | 0 | 0 | 0 | 0 | 0 | 0 | 0 | 0 | 0 | 0 | 0 | 0 | 0 | 0 | 0 | 0 | 0 | 0 | 0 | 0 | 0 |
| 1.85 | 0 | 0 | 0 | 0 | 5.44 | 5.48 | 0 | 0 | 0 | 0 | 0 | 0 | 0 | 0 | 0 | 0 | 0 | 0 | 0 | 0 | 0 | 0 | 0 | 0 | 0 | 0 | 0 | 0 |
| 1.95 | 0 | 0.01 | 0 | 0 | 3.16 | 9.09 | 0 | 0 | 0 | 0 | 0 | 0 | 0 | 0 | 0 | 0 | 0 | 0 | 0 | 0 | 0 | 0 | 0 | 0 | 0 | 0 | 0 | 0 |
| 2.05 | 0 | 0.30 | 0 | 0.11 | 0.58 | 6.93 | 0 | 0 | 0 | 0 | 0 | 0 | 0 | 0 | 0 | 0 | 0 | 0 | 0 | 0 | 0 | 0 | 0 | 0 | 0 | 0 | 0 | 0 |
| 2.15 | 0 | 1.47 | 0 | 1.45 | 0.27 | 3.82 | 0.01 | 0 | 0 | 0 | 0 | 0 | 0 | 0 | 0 | 0 | 0 | 0 | 0 | 0 | 0 | 0 | 0 | 0 | 0 | 0 | 0 | 0 |
| 2.25 | 0.01 | 3.23 | 0.03 | 4.65 | 0.45 | 1.81 | 0.04 | 0 | 0 | 0 | 0 | 0 | 0 | 0 | 0 | 0 | 0 | 0 | 0 | 0 | 0 | 0 | 0 | 0 | 0 | 0 | 0 | 0 |
| 2.35 | 0.12 | 4.27 | 0.24 | 6.13 | 0.52 | 0.62 | 0.23 | 0 | 0 | 0 | 0 | 0 | 0 | 0 | 0 | 0 | 0 | 0 | 0 | 0 | 0 | 0 | 0 | 0 | 0 | 0 | 0 | 0 |
| 2.45 | 0.40 | 3.62 | 1.11 | 4.32 | 0.58 | 0.16 | 0.64 | 0 | 0 | 0 | 0.38 | 0 | 0 | 0 | 0 | 0 | 0 | 0 | 0 | 0 | 0 | 0 | 0 | 0 | 0.19 | 0 | 0 | 0 |
| 2.55 | 0.90 | 2.67 | 3.09 | 2.40 | 0.51 | 0.03 | 1.07 | 0 | 0 | 0 | 0.17 | 0 | 0 | 0 | 0 | 0 | 0 | 0 | 0 | 0 | 0 | 0 | 0 | 0 | 0.70 | 0 | 0 | 0 |
| 2.65 | 1.82 | 2.05 | 4.66 | 1.18 | 0.44 | 0.01 | 1.59 | 0 | 0 | 0 | 2.61 | 0 | 0 | 0 | 0 | 0 | 0 | 0 | 0 | 0 | 0 | 0 | 0 | 0.03 | 2.85 | 0 | 0 | 0 |
| 2.75 | 2.56 | 0.98 | 4.19 | 0.67 | 0.39 | 0 | 1.95 | 0 | 0.30 | 0 | 5.11 | 0 | 0 | 0 | 0 | 0 | 0 | 0 | 0 | 0 | 0 | 0 | 0 | 0.40 | 4.46 | 0 | 0 | 0 |
| 2.85 | 2.42 | 0.49 | 2.94 | 0.58 | 0.29 | 0 | 2.03 | 0 | 0.49 | 0 | 8.87 | 0 | 0.07 | 0 | 0.04 | 0.42 | 0 | 0 | 0 | 0 | 0.01 | 0 | 0 | 1.46 | 7.92 | 0 | 0 | 0.78 |
| 2.95 | 2.41 | 0.29 | 1.83 | 0.50 | 0.38 | 0 | 1.85 | 0 | 1.05 | 0.02 | 10.98 | 0.02 | 0.33 | 0 | 0.22 | 0.46 | 0 | 0 | 0 | 0.02 | 0.26 | 0.01 | 0 | 2.22 | 7.51 | 0 | 0 | 2.11 |
| 3.05 | 2.31 | 0.19 | 1.12 | 0.52 | 0.49 | 0 | 1.75 | 0 | 2.64 | 0.04 | 9.79 | 0.37 | 0.92 | 0 | 1.01 | 1.29 | 0 | 0 | 0 | 0.08 | 1.51 | 0.01 | 0 | 2.60 | 7.34 | 0.01 | 0.07 | 5.25 |
| 3.15 | 1.87 | 0.35 | 1.03 | 0.47 | 0.76 | 0 | 1.55 | 0 | 3.82 | 0.21 | 6.85 | 1.42 | 1.85 | 0 | 2.74 | 3.35 | 0.02 | 0 | 0 | 0.06 | 3.28 | 0.07 | 0 | 1.01 | 6.38 | 0.13 | 0.29 | 6.02 |
| 3.25 | 1.50 | 0.36 | 0.71 | 0.36 | 0.98 | 0.01 | 1.36 | 0 | 6.79 | 0.58 | 3.60 | 4.01 | 2.54 | 0 | 5.41 | 3.70 | 0.04 | 0 | 0.04 | 0.16 | 4.33 | 0.42 | 0 | 0.56 | 4.31 | 1.17 | 1.02 | 6.00 |
| 3.35 | 1.17 | 0.42 | 0.49 | 0.30 | 1.07 | 0.04 | 1.18 | 0 | 6.56 | 1.36 | 1.23 | 5.68 | 3.53 | 0 | 7.49 | 4.10 | 0.44 | 0 | 0.29 | 0.48 | 5.47 | 0.77 | 0 | 0.33 | 2.93 | 2.68 | 2.01 | 5.59 |
| 3.45 | 0.96 | 0.50 | 0.29 | 0.27 | 1.07 | 0.17 | 0.92 | 0 | 6.85 | 2.30 | 0.59 | 4.97 | 3.04 | 0 | 7.78 | 3.48 | 1.76 | 0 | 1.15 | 1.13 | 5.07 | 1.69 | 0 | 0.13 | 1.98 | 2.01 | 3.01 | 3.34 |
| 3.55 | 0.81 | 0.66 | 0.19 | 0.39 | 0.83 | 0.37 | 0.89 | 0 | 4.39 | 3.14 | 0.37 | 3.13 | 3.33 | 0 | 5.88 | 2.59 | 3.26 | 0 | 2.53 | 1.55 | 3.86 | 2.47 | 0 | 0.80 | 1.19 | 0.65 | 3.30 | 2.92 |
| 3.65 | 0.66 | 0.74 | 0.17 | 0.60 | 0.99 | 0.66 | 0.80 | 0 | 3.94 | 2.93 | 0 | 2.10 | 1.90 | 0 | 3.75 | 1.21 | 4.38 | 0 | 3.19 | 1.65 | 2.93 | 2.31 | 0 | 2.02 | 0.78 | 0.11 | 3.25 | 2.46 |
| 3.75 | 0.64 | 0.87 | 0.30 | 0.87 | 1.05 | 0.92 | 0.75 | 0 | 2.08 | 2.54 | 0.08 | 2.49 | 1.18 | 0 | 2.33 | 1.10 | 3.31 | 0 | 3.10 | 1.05 | 2.53 | 2.11 | 0 | 2.56 | 0.21 | 0.75 | 2.58 | 2.04 |
| 3.85 | 0.76 | 0.84 | 0.58 | 1.00 | 1.12 | 1.02 | 0.70 | 0 | 0.81 | 2.07 | 0 | 2.24 | 0.85 | 0 | 1.07 | 1.74 | 2.30 | 0 | 2.25 | 1.22 | 1.95 | 1.35 | 0 | 1.14 | 0.24 | 2.86 | 1.98 | 1.55 |
| 3.95 | 0.98 | 1.00 | 0.85 | 1.02 | 1.20 | 0.94 | 0.68 | 0 | 0.30 | 1.26 | 0.07 | 2.08 | 0.74 | 0 | 0.56 | 2.72 | 1.08 | 0 | 1.40 | 0.77 | 1.45 | 1.20 | 0 | 1.26 | 0.07 | 3.91 | 1.73 | 1.06 |
| 4.05 | 0.88 | 0.86 | 1.02 | 0.93 | 1.05 | 0.92 | 0.64 | 0 | 0.07 | 0.61 | 0.14 | 1.03 | 0.59 | 0 | 0.24 | 2.53 | 0.26 | 0 | 0.60 | 1.18 | 0.72 | 1.01 | 0 | 1.64 | 0.10 | 1.86 | 1.47 | 0.67 |
| 4.15 | 0.58 | 1.01 | 1.04 | 0.85 | 1.00 | 1.10 | 0.64 | 0 | 0 | 0.20 | 0 | 0.62 | 0.87 | 0 | 0.06 | 2.80 | 0.22 | 0 | 0.16 | 1.11 | 0.26 | 1.04 | 0 | 1.85 | 0.07 | 0.44 | 1.85 | 0.23 |
| 4.25 | 0.39 | 0.86 | 0.98 | 0.76 | 1.18 | 1.38 | 0.75 | 0 | 0 | 0.15 | 0.06 | 0.20 | 1.52 | 0 | 0.03 | 1.50 | 0.57 | 0 | 0.10 | 1.08 | 0.06 | 1.10 | 0 | 2.02 | 0.03 | 0.02 | 1.82 | 0.22 |
| 4.35 | 0.34 | 0.64 | 0.91 | 0.60 | 1.29 | 1.35 | 0.80 | 0 | 0 | 0.22 | 0.18 | 0.04 | 1.85 | 0 | 0.01 | 1.01 | 1.53 | 0 | 0.21 | 1.04 | 0.02 | 1.01 | 0 | 1.51 | 0.03 | 0 | 1.79 | 0.06 |
| 4.45 | 0.35 | 0.54 | 0.83 | 0.49 | 1.19 | 1.21 | 0.93 | 0 | 0 | 0.55 | 0 | 0.01 | 1.83 | 0 | 0 | 0.38 | 2.88 | 0 | 0.71 | 1.19 | 0 | 0.94 | 0 | 1.35 | 0 | 0 | 1.51 | 0.09 |
| 4.55 | 0.39 | 0.62 | 0.91 | 0.56 | 1.12 | 1.05 | 1.03 | 0 | 0 | 0.90 | 0 | 0 | 1.98 | 0 | 0 | 0.19 | 4.16 | 0 | 1.42 | 1.39 | 0 | 0.77 | 0 | 0.87 | 0 | 0 | 1.16 | 0.06 |
| 4.65 | 0.52 | 0.82 | 0.98 | 0.89 | 0.94 | 1.09 | 1.07 | 0 | 0 | 1.09 | 0 | 0 | 1.22 | 0 | 0 | 0.03 | 4.67 | 0 | 1.95 | 1.43 | 0 | 0.68 | 0 | 0.59 | 0.03 | 0 | 0.83 | 0 |
| 4.75 | 0.71 | 1.32 | 1.15 | 1.31 | 0.86 | 1.20 | 1.03 | 0 | 0 | 1.18 | 0 | 0 | 0.71 | 0 | 0 | 0 | 3.75 | 0 | 1.73 | 1.07 | 0 | 0.51 | 0 | 0.31 | 0.10 | 0 | 0.39 | 0 |
| 4.85 | 0.97 | 1.87 | 1.33 | 1.83 | 1.10 | 1.54 | 1.04 | 0 | 0 | 1.33 | 0 | 0 | 1.00 | 0 | 0 | 0 | 2.28 | 0 | 1.52 | 1.22 | 0 | 0.44 | 0 | 0.15 | 0.19 | 0 | 0.26 | 0 |
| 4.95 | 1.26 | 2.13 | 1.93 | 2.09 | 0.99 | 1.80 | 1.05 | 0 | 0 | 0.81 | 0 | 0 | 0.98 | 0 | 0 | 0 | 0.96 | 0.05 | 0.94 | 1.10 | 0 | 0.48 | 0 | 0.12 | 0.38 | 0 | 0.17 | 0 |
| 5.05 | 1.49 | 2.03 | 2.40 | 1.98 | 0.90 | 1.60 | 1.18 | 0 | 0 | 0.46 | 0 | 0 | 0.99 | 0 | 0 | 0 | 0.40 | 0.11 | 0.41 | 0.99 | 0 | 0.62 | 0 | 0.28 | 0.52 | 0 | 0.25 | 0 |
| 5.15 | 1.55 | 1.74 | 2.62 | 1.62 | 0.87 | 1.09 | 1.23 | 0 | 0 | 0.28 | 0 | 0 | 1.26 | 0.02 | 0 | 0 | 0.10 | 0.22 | 0.23 | 1.26 | 0 | 0.73 | 0 | 0.43 | 0.89 | 0.05 | 0.38 | 0 |
| 5.25 | 1.41 | 1.35 | 2.32 | 1.27 | 0.89 | 0.77 | 1.46 | 0 | 0.02 | 0.56 | 0 | 0 | 1.21 | 0 | 0 | 0 | 0.01 | 0.47 | 0.18 | 1.51 | 0 | 0.90 | 0 | 0.52 | 1.44 | 0.26 | 0.52 | 0 |
| 5.35 | 1.25 | 0.88 | 1.50 | 1.04 | 0.93 | 0.76 | 1.55 | 0 | 0 | 1.02 | 0 | 0 | 1.12 | 0.18 | 0 | 0 | 0 | 0.90 | 0.22 | 1.53 | 0 | 0.98 | 0 | 0.72 | 1.53 | 0.98 | 0.85 | 0 |
| 5.45 | 1.15 | 0.62 | 0.92 | 0.98 | 1.02 | 0.97 | 1.59 | 0 | 0 | 1.46 | 0 | 0 | 0.91 | 0.56 | 0.01 | 0 | 0 | 1.38 | 0.46 | 1.44 | 0.01 | 1.10 | 0 | 0.77 | 2.05 | 2.19 | 0.98 | 0 |
| 5.55 | 1.18 | 0.51 | 0.79 | 1.02 | 1.23 | 1.13 | 1.48 | 0 | 0.13 | 1.97 | 0 | 0.01 | 0.65 | 0.89 | 0.06 | 0.02 | 0.07 | 1.91 | 0.63 | 1.20 | 0.05 | 1.19 | 0 | 1.11 | 1.70 | 2.90 | 1.07 | 0 |
| 5.65 | 1.31 | 0.47 | 0.75 | 0.97 | 1.37 | 1.09 | 1.43 | 0 | 0.23 | 2.36 | 0 | 0.09 | 0.36 | 1.87 | 0.25 | 0.11 | 0.24 | 2.75 | 0.93 | 1.03 | 0.10 | 1.36 | 0 | 1.55 | 1.82 | 2.49 | 1.02 | 0 |
| 5.75 | 1.37 | 0.60 | 0.69 | 0.80 | 1.52 | 0.92 | 1.24 | 0 | 0.64 | 2.68 | 0.10 | 0.34 | 0.19 | 2.62 | 0.71 | 0.24 | 0.46 | 3.30 | 1.42 | 1.07 | 0.24 | 1.50 | 0 | 1.69 | 1.55 | 1.99 | 0.89 | 0 |
| 5.85 | 1.30 | 0.73 | 0.53 | 0.67 | 1.59 | 0.78 | 1.10 | 0 | 1.19 | 2.93 | 0.17 | 0.59 | 0.03 | 2.70 | 1.43 | 0.84 | 1.01 | 3.64 | 2.14 | 1.32 | 0.55 | 1.50 | 0 | 1.81 | 1.02 | 1.41 | 0.64 | 0 |
| 5.95 | 1.15 | 0.91 | 0.33 | 0.64 | 1.27 | 0.82 | 0.87 | 0 | 1.43 | 2.75 | 0.62 | 0.90 | 0.11 | 3.49 | 2.13 | 0.96 | 1.58 | 3.81 | 2.48 | 1.26 | 1.03 | 1.67 | 0.26 | 1.79 | 0.71 | 1.65 | 0.56 | 0.03 |

At 975 K:

| r (Å) | O–O | O–Na | O–K | O–Ca | O–Cu | O–Ta | O–Tl | Na–Na | Na–K | Na–Ca | Na–Cu | Na–Ta | Na–Tl | K–K | K–Ca | K–Cu | K–Ta | K–Tl | Ca–Ca | Ca–Cu | Ca–Ta | Ca–Tl | Cu–Cu | Cu–Ta | Cu–Tl | Ta–Ta | Ta–Tl | Tl–Tl |
| --- | --- | --- | --- | --- | --- | --- | --- | --- | --- | --- | --- | --- | --- | --- | --- | --- | --- | --- | --- | --- | --- | --- | --- | --- | --- | --- | --- | --- |
| 1.65 | 0 | 0 | 0 | 0 | 0.02 | 0.01 | 0 | 0 | 0 | 0 | 0 | 0 | 0 | 0 | 0 | 0 | 0 | 0 | 0 | 0 | 0 | 0 | 0 | 0 | 0 | 0 | 0 | 0 |
| 1.75 | 0 | 0 | 0 | 0 | 0.98 | 0.80 | 0 | 0 | 0 | 0 | 0 | 0 | 0 | 0 | 0 | 0 | 0 | 0 | 0 | 0 | 0 | 0 | 0 | 0 | 0 | 0 | 0 | 0 |
| 1.85 | 0 | 0 | 0 | 0 | 2.88 | 6.03 | 0 | 0 | 0 | 0 | 0 | 0 | 0 | 0 | 0 | 0 | 0 | 0 | 0 | 0 | 0 | 0 | 0 | 0 | 0 | 0 | 0 | 0 |
| 1.95 | 0 | 0.10 | 0 | 0.02 | 2.80 | 8.27 | 0 | 0 | 0 | 0 | 0 | 0 | 0 | 0 | 0 | 0 | 0 | 0 | 0 | 0 | 0 | 0 | 0 | 0 | 0 | 0 | 0 | 0 |
| 2.05 | 0 | 0.59 | 0 | 0.34 | 1.81 | 6.05 | 0.01 | 0 | 0 | 0 | 0 | 0 | 0 | 0 | 0 | 0 | 0 | 0 | 0 | 0 | 0 | 0 | 0 | 0 | 0 | 0 | 0 | 0 |
| 2.15 | 0 | 1.81 | 0 | 1.88 | 1.44 | 3.68 | 0.04 | 0 | 0 | 0 | 0 | 0 | 0 | 0 | 0 | 0 | 0 | 0 | 0 | 0 | 0 | 0 | 0 | 0 | 0 | 0 | 0 | 0 |
| 2.25 | 0.02 | 3.14 | 0.09 | 4.39 | 0.85 | 1.94 | 0.18 | 0 | 0 | 0 | 0 | 0 | 0 | 0 | 0 | 0 | 0 | 0 | 0 | 0 | 0 | 0 | 0 | 0 | 0 | 0 | 0 | 0 |
| 2.35 | 0.12 | 3.48 | 0.50 | 5.24 | 0.82 | 0.91 | 0.44 | 0 | 0 | 0 | 0 | 0 | 0 | 0 | 0 | 0 | 0 | 0 | 0 | 0 | 0 | 0 | 0 | 0 | 0.21 | 0 | 0 | 0 |
| 2.45 | 0.41 | 3.38 | 1.63 | 4.07 | 0.80 | 0.39 | 0.86 | 0 | 0 | 0 | 0.58 | 0 | 0 | 0 | 0 | 0 | 0 | 0 | 0 | 0 | 0 | 0 | 0 | 0 | 0.19 | 0 | 0 | 0 |
| 2.55 | 0.96 | 2.54 | 3.23 | 2.58 | 0.94 | 0.18 | 1.25 | 0 | 0 | 0 | 1.24 | 0 | 0 | 0 | 0 | 0 | 0 | 0 | 0 | 0 | 0 | 0 | 0 | 0.03 | 1.60 | 0 | 0 | 0 |
| 2.65 | 1.81 | 1.84 | 3.79 | 1.47 | 0.74 | 0.05 | 1.46 | 0 | 0.16 | 0 | 1.15 | 0 | 0 | 0 | 0 | 0.25 | 0 | 0 | 0 | 0.03 | 0 | 0 | 0 | 0.16 | 2.95 | 0 | 0 | 0 |
| 2.75 | 2.38 | 1.15 | 3.67 | 0.87 | 0.79 | 0.03 | 1.69 | 0 | 0.38 | 0 | 2.76 | 0 | 0.08 | 0 | 0 | 0.69 | 0 | 0 | 0 | 0.05 | 0 | 0 | 0 | 0.58 | 4.38 | 0 | 0 | 0.38 |
| 2.85 | 2.43 | 0.77 | 2.89 | 0.66 | 0.84 | 0.01 | 1.77 | 0 | 0.79 | 0.02 | 2.86 | 0.02 | 0.42 | 0 | 0.04 | 0.64 | 0 | 0 | 0 | 0.02 | 0.02 | 0 | 0 | 1.14 | 4.93 | 0 | 0 | 0.92 |
| 2.95 | 2.31 | 0.47 | 1.81 | 0.56 | 0.87 | 0 | 1.80 | 0 | 1.73 | 0.09 | 3.87 | 0.13 | 1.12 | 0 | 0.33 | 1.52 | 0 | 0 | 0 | 0.13 | 0.34 | 0.03 | 0 | 1.49 | 4.99 | 0 | 0 | 2.33 |
| 3.05 | 2.17 | 0.36 | 1.36 | 0.50 | 0.75 | 0 | 1.60 | 0 | 2.23 | 0.06 | 3.39 | 0.69 | 1.81 | 0 | 1.14 | 1.63 | 0.01 | 0 | 0 | 0.12 | 1.43 | 0.05 | 0 | 1.59 | 5.23 | 0.01 | 0.09 | 4.03 |
| 3.15 | 1.90 | 0.30 | 0.92 | 0.43 | 0.77 | 0 | 1.46 | 0 | 4.32 | 0.47 | 3.73 | 1.69 | 2.28 | 0 | 2.89 | 2.10 | 0.05 | 0 | 0.03 | 0.60 | 3.02 | 0.23 | 0 | 1.88 | 3.70 | 0.15 | 0.45 | 4.91 |
| 3.25 | 1.56 | 0.39 | 0.72 | 0.37 | 0.86 | 0.02 | 1.30 | 0 | 4.99 | 0.64 | 2.64 | 3.75 | 2.68 | 0 | 5.26 | 3.53 | 0.28 | 0 | 0.10 | 0.62 | 4.32 | 0.63 | 0 | 1.58 | 3.35 | 0.99 | 1.02 | 4.45 |
| 3.35 | 1.21 | 0.47 | 0.56 | 0.34 | 0.86 | 0.06 | 1.21 | 0 | 6.21 | 0.87 | 2.16 | 5.09 | 3.30 | 0 | 6.41 | 3.52 | 0.76 | 0 | 0.56 | 0.97 | 5.45 | 0.99 | 0 | 2.00 | 1.96 | 1.99 | 1.81 | 6.14 |
| 3.45 | 1.03 | 0.58 | 0.39 | 0.35 | 0.85 | 0.18 | 1.00 | 0 | 5.71 | 2.14 | 1.67 | 4.75 | 2.69 | 0 | 7.12 | 3.41 | 2.00 | 0 | 1.27 | 1.61 | 4.81 | 1.62 | 0 | 1.92 | 2.68 | 1.85 | 2.47 | 4.92 |
| 3.55 | 0.84 | 0.64 | 0.32 | 0.44 | 0.78 | 0.38 | 0.97 | 0 | 4.91 | 2.30 | 1.84 | 3.88 | 2.12 | 0 | 5.81 | 2.72 | 2.82 | 0 | 2.15 | 1.36 | 4.00 | 1.69 | 0 | 1.98 | 1.80 | 1.12 | 3.22 | 3.22 |
| 3.65 | 0.71 | 0.74 | 0.29 | 0.59 | 0.90 | 0.59 | 0.84 | 0 | 3.84 | 2.43 | 2.18 | 2.82 | 2.04 | 0 | 4.19 | 2.84 | 3.50 | 0 | 2.76 | 1.35 | 3.11 | 2.08 | 0 | 2.09 | 0.92 | 0.55 | 2.82 | 2.71 |
| 3.75 | 0.70 | 0.86 | 0.41 | 0.81 | 0.83 | 0.80 | 0.73 | 0 | 2.65 | 2.53 | 1.82 | 2.27 | 1.53 | 0 | 2.64 | 2.94 | 3.14 | 0 | 2.89 | 1.09 | 2.65 | 2.06 | 0 | 2.49 | 0.87 | 0.80 | 2.65 | 2.02 |
| 3.85 | 0.77 | 0.88 | 0.52 | 0.91 | 0.84 | 0.93 | 0.70 | 0 | 1.25 | 2.26 | 1.88 | 1.77 | 1.29 | 0 | 1.50 | 1.80 | 2.24 | 0 | 2.32 | 1.44 | 2.10 | 1.56 | 0 | 1.75 | 0.86 | 2.18 | 2.60 | 1.76 |
| 3.95 | 0.86 | 0.92 | 0.77 | 0.94 | 0.77 | 0.97 | 0.69 | 0 | 0.48 | 1.63 | 1.26 | 1.54 | 1.60 | 0 | 0.73 | 2.12 | 1.40 | 0 | 1.44 | 1.30 | 1.35 | 1.47 | 0 | 1.50 | 0.97 | 3.05 | 2.06 | 0.75 |
| 4.05 | 0.84 | 0.80 | 0.92 | 0.92 | 0.87 | 1.06 | 0.66 | 0 | 0.28 | 0.80 | 1.70 | 1.20 | 1.46 | 0 | 0.31 | 1.70 | 0.63 | 0.02 | 0.84 | 1.03 | 0.74 | 1.30 | 0 | 1.38 | 0.82 | 2.46 | 1.79 | 0.81 |
| 4.15 | 0.61 | 0.78 | 0.97 | 0.85 | 0.92 | 1.13 | 0.66 | 0 | 0.17 | 0.47 | 0.94 | 0.61 | 1.72 | 0 | 0.16 | 1.32 | 0.58 | 0.02 | 0.36 | 1.24 | 0.35 | 1.10 | 0 | 1.07 | 0.64 | 0.92 | 1.62 | 0.27 |
| 4.25 | 0.44 | 0.88 | 1.03 | 0.76 | 0.97 | 1.29 | 0.71 | 0 | 0.03 | 0.31 | 1.22 | 0.39 | 1.25 | 0 | 0.05 | 1.10 | 0.79 | 0.02 | 0.30 | 0.90 | 0.10 | 0.97 | 0 | 1.10 | 0.45 | 0.32 | 1.58 | 0.35 |
| 4.35 | 0.38 | 0.69 | 1.01 | 0.62 | 0.94 | 1.34 | 0.79 | 0 | 0 | 0.47 | 0.61 | 0.08 | 0.98 | 0 | 0.04 | 0.92 | 1.89 | 0 | 0.36 | 1.04 | 0.03 | 1.04 | 0 | 1.16 | 0.46 | 0.05 | 1.29 | 0.15 |
| 4.45 | 0.41 | 0.64 | 0.91 | 0.57 | 1.14 | 1.21 | 0.89 | 0 | 0 | 0.60 | 0.35 | 0.03 | 1.29 | 0 | 0 | 0.47 | 2.92 | 0.01 | 0.75 | 0.77 | 0.02 | 0.93 | 0 | 0.74 | 0.41 | 0.01 | 1.15 | 0.06 |
| 4.55 | 0.44 | 0.72 | 0.97 | 0.66 | 1.13 | 1.13 | 0.95 | 0 | 0 | 0.78 | 0.51 | 0.02 | 1.04 | 0 | 0.01 | 0.37 | 3.31 | 0.01 | 1.24 | 0.92 | 0 | 0.82 | 0 | 0.48 | 0.45 | 0 | 1.03 | 0.06 |
| 4.65 | 0.54 | 0.98 | 1.07 | 0.93 | 1.17 | 1.09 | 1.04 | 0 | 0 | 0.96 | 0 | 0.04 | 0.83 | 0 | 0 | 0.22 | 3.73 | 0.09 | 1.55 | 0.89 | 0 | 0.64 | 0 | 0.38 | 0.35 | 0 | 1.04 | 0 |
| 4.75 | 0.71 | 1.27 | 1.14 | 1.30 | 1.18 | 1.22 | 1.15 | 0 | 0 | 1.01 | 0.36 | 0 | 0.72 | 0 | 0 | 0.03 | 2.98 | 0.08 | 1.59 | 0.80 | 0 | 0.51 | 0 | 0.20 | 0.47 | 0 | 0.73 | 0 |
| 4.85 | 0.94 | 1.56 | 1.42 | 1.65 | 1.21 | 1.45 | 1.17 | 0 | 0 | 1.09 | 0.05 | 0 | 0.94 | 0 | 0 | 0.02 | 2.60 | 0.09 | 1.38 | 1.03 | 0 | 0.53 | 0 | 0.14 | 0.57 | 0 | 0.59 | 0 |
| 4.95 | 1.19 | 1.91 | 1.80 | 1.94 | 1.05 | 1.58 | 1.19 | 0 | 0 | 0.84 | 0.28 | 0 | 0.92 | 0 | 0 | 0.07 | 1.48 | 0.32 | 0.98 | 1.00 | 0 | 0.53 | 0 | 0.16 | 0.61 | 0 | 0.48 | 0 |
| 5.05 | 1.38 | 1.91 | 2.15 | 1.87 | 1.07 | 1.52 | 1.33 | 0 | 0.02 | 0.65 | 0.14 | 0 | 0.79 | 0.07 | 0 | 0.02 | 0.87 | 0.41 | 0.64 | 1.09 | 0 | 0.53 | 0 | 0.20 | 0.75 | 0.02 | 0.56 | 0 |
| 5.15 | 1.43 | 1.68 | 2.30 | 1.62 | 1.05 | 1.29 | 1.37 | 0 | 0 | 0.64 | 0.09 | 0 | 1.05 | 0 | 0 | 0 | 0.39 | 0.40 | 0.38 | 1.34 | 0 | 0.63 | 0 | 0.23 | 0.96 | 0.06 | 0.57 | 0 |
| 5.25 | 1.40 | 1.34 | 2.10 | 1.34 | 1.18 | 1.02 | 1.37 | 0 | 0 | 0.75 | 0.34 | 0 | 0.59 | 0.08 | 0 | 0 | 0.11 | 0.76 | 0.26 | 1.23 | 0 | 0.69 | 0 | 0.25 | 1.03 | 0.34 | 0.59 | 0 |
| 5.35 | 1.29 | 1.09 | 1.60 | 1.17 | 1.10 | 0.88 | 1.41 | 0 | 0.04 | 0.92 | 0.36 | 0 | 0.69 | 0.30 | 0.01 | 0.08 | 0.05 | 1.02 | 0.33 | 1.48 | 0 | 0.90 | 0.08 | 0.29 | 1.18 | 0.94 | 0.65 | 0 |
| 5.45 | 1.24 | 0.80 | 1.16 | 1.06 | 1.15 | 0.96 | 1.38 | 0 | 0.08 | 1.33 | 0.24 | 0.01 | 0.76 | 0.61 | 0.01 | 0.10 | 0.04 | 1.40 | 0.43 | 1.56 | 0.01 | 1.03 | 0 | 0.43 | 1.07 | 1.86 | 0.76 | 0 |
| 5.55 | 1.24 | 0.67 | 0.95 | 0.97 | 1.11 | 0.99 | 1.28 | 0 | 0.21 | 1.71 | 0.52 | 0.04 | 0.85 | 1.17 | 0.10 | 0.17 | 0.10 | 2.05 | 0.64 | 1.49 | 0.03 | 1.10 | 0 | 0.61 | 0.81 | 2.68 | 0.74 | 0 |
| 5.65 | 1.29 | 0.67 | 0.82 | 0.95 | 1.12 | 1.00 | 1.23 | 0 | 0.45 | 2.34 | 0.62 | 0.10 | 0.64 | 1.65 | 0.34 | 0.42 | 0.22 | 2.33 | 0.95 | 1.69 | 0.10 | 1.26 | 0.14 | 0.81 | 0.97 | 2.70 | 0.81 | 0.02 |
| 5.75 | 1.29 | 0.65 | 0.67 | 0.83 | 1.25 | 0.95 | 1.18 | 0 | 0.65 | 2.46 | 0.60 | 0.35 | 0.51 | 2.26 | 0.70 | 0.75 | 0.51 | 2.40 | 1.61 | 1.50 | 0.24 | 1.55 | 0.14 | 1.08 | 0.84 | 2.24 | 0.68 | 0 |
| 5.85 | 1.26 | 0.75 | 0.53 | 0.76 | 1.22 | 0.88 | 1.08 | 0 | 0.85 | 2.89 | 0.54 | 0.53 | 0.32 | 3.15 | 1.28 | 0.73 | 1.06 | 3.14 | 1.98 | 1.74 | 0.49 | 1.65 | 0.61 | 1.19 | 0.93 | 1.67 | 0.69 | 0.05 |
| 5.95 | 1.16 | 0.84 | 0.42 | 0.68 | 1.10 | 0.87 | 1.04 | 0 | 1.08 | 2.67 | 0.72 | 0.86 | 0.41 | 2.79 | 1.79 | 0.77 | 1.32 | 2.99 | 2.31 | 1.56 | 0.87 | 1.61 | 0.92 | 1.35 | 0.64 | 1.79 | 0.67 | 0.05 |

At 1300 K:

| r (Å) | O–O | O–Na | O–K | O–Ca | O–Cu | O–Ta | O–Tl | Na–Na | Na–K | Na–Ca | Na–Cu | Na–Ta | Na–Tl | K–K | K–Ca | K–Cu | K–Ta | K–Tl | Ca–Ca | Ca–Cu | Ca–Ta | Ca–Tl | Cu–Cu | Cu–Ta | Cu–Tl | Ta–Ta | Ta–Tl | Tl–Tl |
| --- | --- | --- | --- | --- | --- | --- | --- | --- | --- | --- | --- | --- | --- | --- | --- | --- | --- | --- | --- | --- | --- | --- | --- | --- | --- | --- | --- | --- |
| 1.65 | 0 | 0 | 0 | 0 | 0.05 | 0.03 | 0 | 0 | 0 | 0 | 0 | 0 | 0 | 0 | 0 | 0 | 0 | 0 | 0 | 0 | 0 | 0 | 0 | 0 | 0 | 0 | 0 | 0 |
| 1.75 | 0 | 0 | 0 | 0 | 0.81 | 1.20 | 0 | 0 | 0 | 0 | 0 | 0 | 0 | 0 | 0 | 0 | 0 | 0 | 0 | 0 | 0 | 0 | 0 | 0 | 0 | 0 | 0 | 0 |
| 1.85 | 0 | 0.03 | 0 | 0 | 2.17 | 6.30 | 0 | 0 | 0 | 0 | 0 | 0 | 0 | 0 | 0 | 0 | 0 | 0 | 0 | 0 | 0 | 0 | 0 | 0 | 0 | 0 | 0 | 0 |
| 1.95 | 0 | 0.23 | 0 | 0.05 | 2.91 | 7.69 | 0 | 0 | 0 | 0 | 0 | 0 | 0 | 0 | 0 | 0 | 0 | 0 | 0 | 0 | 0 | 0 | 0 | 0 | 0 | 0 | 0 | 0 |
| 2.05 | 0 | 0.91 | 0 | 0.52 | 2.04 | 5.62 | 0.03 | 0 | 0 | 0 | 0 | 0 | 0 | 0 | 0 | 0 | 0 | 0 | 0 | 0 | 0 | 0 | 0 | 0 | 0 | 0 | 0 | 0 |
| 2.15 | 0 | 1.77 | 0.04 | 2.17 | 1.50 | 3.61 | 0.10 | 0 | 0 | 0 | 0 | 0 | 0 | 0 | 0 | 0 | 0 | 0 | 0 | 0 | 0 | 0 | 0 | 0 | 0 | 0 | 0 | 0 |
| 2.25 | 0.03 | 2.79 | 0.21 | 3.94 | 1.05 | 2.01 | 0.24 | 0 | 0 | 0 | 0 | 0 | 0 | 0 | 0 | 0 | 0 | 0 | 0 | 0 | 0 | 0 | 0 | 0 | 0 | 0 | 0 | 0 |
| 2.35 | 0.16 | 2.78 | 0.83 | 4.54 | 0.98 | 1.09 | 0.59 | 0 | 0 | 0 | 0.21 | 0 | 0 | 0 | 0 | 0 | 0 | 0 | 0 | 0 | 0 | 0 | 0 | 0 | 0 | 0 | 0 | 0 |
| 2.45 | 0.50 | 3.07 | 1.73 | 3.81 | 1.02 | 0.54 | 0.87 | 0 | 0 | 0 | 0 | 0 | 0 | 0 | 0 | 0.10 | 0 | 0 | 0 | 0 | 0 | 0 | 0 | 0 | 0.49 | 0 | 0 | 0 |
| 2.55 | 1.08 | 2.39 | 2.91 | 2.64 | 0.83 | 0.27 | 1.26 | 0 | 0 | 0 | 1.09 | 0 | 0 | 0 | 0 | 0.46 | 0 | 0 | 0 | 0 | 0 | 0 | 0 | 0.12 | 1.81 | 0 | 0 | 0 |
| 2.65 | 1.74 | 1.80 | 3.26 | 1.82 | 0.86 | 0.13 | 1.57 | 0 | 0.17 | 0 | 1.35 | 0 | 0 | 0 | 0.01 | 0.50 | 0 | 0 | 0 | 0.06 | 0 | 0 | 0 | 0.19 | 3.77 | 0 | 0 | 0 |
| 2.75 | 2.25 | 1.42 | 3.22 | 1.13 | 0.96 | 0.07 | 1.55 | 0 | 0.55 | 0.03 | 1.71 | 0 | 0.24 | 0 | 0.10 | 0.78 | 0 | 0 | 0 | 0.16 | 0 | 0 | 0 | 0.57 | 3.12 | 0 | 0 | 0.39 |
| 2.85 | 2.29 | 1.03 | 2.67 | 0.82 | 0.84 | 0.04 | 1.57 | 0 | 1.44 | 0.05 | 1.74 | 0.05 | 0.44 | 0 | 0.23 | 1.09 | 0 | 0 | 0 | 0.17 | 0.10 | 0.02 | 0 | 1.14 | 4.45 | 0 | 0 | 1.16 |
| 2.95 | 2.28 | 0.74 | 2.02 | 0.67 | 0.86 | 0.02 | 1.50 | 0 | 1.77 | 0.04 | 2.59 | 0.29 | 1.01 | 0 | 0.63 | 1.49 | 0 | 0 | 0 | 0.16 | 0.51 | 0.08 | 0 | 1.74 | 4.00 | 0 | 0.10 | 2.64 |
| 3.05 | 2.03 | 0.63 | 1.51 | 0.51 | 0.83 | 0.01 | 1.58 | 0 | 2.48 | 0.23 | 1.51 | 1.01 | 1.96 | 0 | 1.54 | 2.22 | 0.03 | 0 | 0.03 | 0.34 | 1.46 | 0.23 | 0 | 1.99 | 3.44 | 0.03 | 0.20 | 3.36 |
| 3.15 | 1.86 | 0.46 | 1.10 | 0.44 | 0.97 | 0.01 | 1.46 | 0 | 5.05 | 0.45 | 3.21 | 1.84 | 1.90 | 0 | 2.76 | 2.62 | 0.12 | 0 | 0.05 | 0.38 | 2.62 | 0.49 | 0 | 1.71 | 2.31 | 0.19 | 0.44 | 4.51 |
| 3.25 | 1.57 | 0.44 | 0.83 | 0.41 | 0.87 | 0.02 | 1.38 | 0 | 5.09 | 0.71 | 1.24 | 2.99 | 2.69 | 0 | 4.36 | 3.46 | 0.43 | 0 | 0.22 | 0.95 | 3.98 | 0.70 | 0 | 1.88 | 2.96 | 0.80 | 1.00 | 4.14 |
| 3.35 | 1.26 | 0.44 | 0.61 | 0.37 | 0.78 | 0.08 | 1.20 | 0 | 4.49 | 0.98 | 1.78 | 4.03 | 2.26 | 0 | 5.23 | 2.58 | 1.15 | 0 | 0.63 | 1.00 | 4.89 | 1.16 | 0 | 2.07 | 3.00 | 1.57 | 1.64 | 4.74 |
| 3.45 | 1.07 | 0.60 | 0.46 | 0.40 | 0.81 | 0.18 | 1.07 | 0 | 5.41 | 1.72 | 2.18 | 4.60 | 2.77 | 0 | 5.90 | 3.23 | 1.84 | 0 | 1.24 | 1.21 | 4.78 | 1.30 | 0 | 2.32 | 2.14 | 1.69 | 2.13 | 4.46 |
| 3.55 | 0.86 | 0.53 | 0.42 | 0.49 | 0.85 | 0.35 | 0.94 | 0 | 5.02 | 2.11 | 2.15 | 4.22 | 2.53 | 0 | 5.60 | 2.29 | 2.68 | 0 | 2.09 | 1.65 | 4.20 | 1.83 | 0 | 2.61 | 1.27 | 1.36 | 2.70 | 4.31 |
| 3.65 | 0.78 | 0.78 | 0.46 | 0.61 | 0.82 | 0.52 | 0.92 | 0 | 3.33 | 2.23 | 1.79 | 2.75 | 1.64 | 0 | 4.79 | 2.75 | 2.95 | 0 | 2.38 | 1.21 | 3.58 | 1.76 | 0 | 2.35 | 1.82 | 0.77 | 3.23 | 2.79 |
| 3.75 | 0.72 | 0.81 | 0.47 | 0.74 | 0.80 | 0.71 | 0.78 | 0 | 2.10 | 2.35 | 1.68 | 2.65 | 2.06 | 0 | 3.15 | 2.18 | 2.83 | 0 | 2.44 | 1.36 | 2.75 | 1.94 | 0 | 2.24 | 1.30 | 0.99 | 2.77 | 2.61 |
| 3.85 | 0.79 | 0.83 | 0.53 | 0.84 | 0.91 | 0.83 | 0.71 | 0 | 1.91 | 2.08 | 2.48 | 2.27 | 2.06 | 0 | 1.77 | 2.07 | 2.16 | 0 | 2.04 | 1.47 | 2.06 | 1.48 | 0 | 1.65 | 1.00 | 1.80 | 2.52 | 1.44 |
| 3.95 | 0.84 | 0.79 | 0.77 | 0.88 | 0.74 | 0.98 | 0.68 | 0 | 0.98 | 1.46 | 2.20 | 1.47 | 1.97 | 0 | 1.13 | 1.94 | 1.37 | 0 | 1.51 | 1.25 | 1.47 | 1.58 | 0 | 1.58 | 0.71 | 2.57 | 2.33 | 1.32 |
| 4.05 | 0.81 | 0.77 | 0.81 | 0.86 | 0.82 | 1.05 | 0.67 | 0 | 0.54 | 1.09 | 2.37 | 1.16 | 1.94 | 0 | 0.81 | 1.69 | 1.08 | 0 | 1.13 | 0.96 | 0.86 | 1.27 | 0 | 1.19 | 1.05 | 2.30 | 1.71 | 0.72 |
| 4.15 | 0.65 | 0.81 | 0.94 | 0.81 | 0.83 | 1.12 | 0.64 | 0 | 0.28 | 0.70 | 1.79 | 0.72 | 1.06 | 0 | 0.33 | 1.33 | 0.99 | 0.02 | 0.65 | 1.08 | 0.48 | 1.18 | 0 | 1.03 | 0.72 | 1.45 | 1.74 | 0.55 |
| 4.25 | 0.52 | 0.67 | 0.98 | 0.74 | 0.94 | 1.27 | 0.77 | 0 | 0.13 | 0.63 | 1.37 | 0.43 | 1.54 | 0 | 0.16 | 1.17 | 1.18 | 0 | 0.58 | 0.91 | 0.23 | 1.18 | 0 | 0.91 | 1.01 | 0.59 | 1.49 | 0.39 |
| 4.35 | 0.45 | 0.74 | 1.01 | 0.66 | 1.00 | 1.28 | 0.78 | 0 | 0.03 | 0.61 | 0.99 | 0.15 | 1.13 | 0 | 0.08 | 0.91 | 1.81 | 0.02 | 0.56 | 0.91 | 0.09 | 0.98 | 0 | 0.76 | 0.97 | 0.21 | 1.26 | 0.28 |
| 4.45 | 0.44 | 0.80 | 0.95 | 0.65 | 1.09 | 1.20 | 0.86 | 0 | 0 | 0.56 | 0.42 | 0.14 | 0.99 | 0 | 0.03 | 0.57 | 2.49 | 0.06 | 0.76 | 1.06 | 0.02 | 0.73 | 0 | 0.62 | 0.75 | 0.09 | 1.10 | 0.18 |
| 4.55 | 0.48 | 0.82 | 1.04 | 0.76 | 1.06 | 1.20 | 0.93 | 0 | 0.03 | 0.57 | 0.40 | 0.09 | 0.69 | 0 | 0.02 | 0.63 | 3.06 | 0.10 | 1.06 | 0.99 | 0 | 0.81 | 0 | 0.56 | 0.49 | 0.01 | 1.03 | 0.03 |
| 4.65 | 0.58 | 0.98 | 1.05 | 0.95 | 1.15 | 1.19 | 1.00 | 0 | 0 | 0.75 | 0.49 | 0.03 | 0.79 | 0 | 0.01 | 0.25 | 2.92 | 0.10 | 1.29 | 0.94 | 0 | 0.66 | 0 | 0.27 | 0.77 | 0.01 | 0.86 | 0.06 |
| 4.75 | 0.71 | 1.20 | 1.15 | 1.25 | 1.23 | 1.28 | 1.16 | 0 | 0.03 | 0.85 | 0.58 | 0.01 | 0.71 | 0.03 | 0 | 0.21 | 2.91 | 0.24 | 1.26 | 0.94 | 0 | 0.64 | 0 | 0.32 | 0.65 | 0 | 0.80 | 0 |
| 4.85 | 0.91 | 1.53 | 1.38 | 1.52 | 1.12 | 1.37 | 1.20 | 0 | 0 | 1.00 | 0.50 | 0.01 | 0.68 | 0.03 | 0 | 0.13 | 2.36 | 0.24 | 1.23 | 0.73 | 0 | 0.56 | 0 | 0.14 | 0.75 | 0 | 0.69 | 0.03 |
| 4.95 | 1.07 | 1.60 | 1.69 | 1.74 | 1.12 | 1.49 | 1.30 | 0 | 0 | 1.09 | 0.34 | 0 | 0.67 | 0.02 | 0 | 0.07 | 1.86 | 0.39 | 0.98 | 1.04 | 0 | 0.55 | 0 | 0.11 | 0.65 | 0.01 | 0.72 | 0.02 |
| 5.05 | 1.26 | 1.65 | 1.83 | 1.73 | 1.18 | 1.44 | 1.33 | 0 | 0 | 0.83 | 0.42 | 0.01 | 0.60 | 0.07 | 0 | 0.07 | 1.17 | 0.39 | 0.79 | 1.06 | 0 | 0.53 | 0 | 0.12 | 0.79 | 0.03 | 0.72 | 0.02 |
| 5.15 | 1.35 | 1.71 | 2.06 | 1.60 | 1.13 | 1.32 | 1.34 | 0 | 0.04 | 0.90 | 0.71 | 0 | 0.76 | 0.22 | 0.01 | 0.02 | 0.75 | 0.68 | 0.62 | 1.25 | 0 | 0.56 | 0 | 0.13 | 0.82 | 0.10 | 0.69 | 0 |
| 5.25 | 1.38 | 1.44 | 1.96 | 1.44 | 1.23 | 1.08 | 1.33 | 0 | 0.02 | 0.92 | 0.43 | 0 | 1.03 | 0.28 | 0.01 | 0.04 | 0.42 | 0.78 | 0.51 | 1.23 | 0 | 0.69 | 0.08 | 0.24 | 0.86 | 0.41 | 0.66 | 0 |
| 5.35 | 1.35 | 1.21 | 1.69 | 1.22 | 1.06 | 0.94 | 1.37 | 0 | 0.02 | 1.19 | 0.37 | 0.02 | 0.70 | 0.43 | 0.03 | 0.04 | 0.16 | 1.05 | 0.39 | 1.44 | 0 | 0.85 | 0.25 | 0.14 | 0.76 | 0.99 | 0.58 | 0 |
| 5.45 | 1.29 | 0.94 | 1.43 | 1.11 | 1.02 | 0.94 | 1.29 | 0 | 0.08 | 1.47 | 0.32 | 0.01 | 0.69 | 0.66 | 0.10 | 0.22 | 0.12 | 1.50 | 0.61 | 1.54 | 0.01 | 0.96 | 0.16 | 0.31 | 0.64 | 1.59 | 0.62 | 0 |
| 5.55 | 1.23 | 0.84 | 1.09 | 1.02 | 1.12 | 0.96 | 1.27 | 0 | 0.27 | 1.54 | 0.69 | 0.08 | 0.52 | 1.15 | 0.26 | 0.27 | 0.16 | 1.70 | 0.66 | 1.61 | 0.02 | 1.11 | 0.08 | 0.47 | 0.88 | 2.36 | 0.63 | 0.02 |
| 5.65 | 1.25 | 0.79 | 0.94 | 0.93 | 1.12 | 1.00 | 1.19 | 0 | 0.48 | 1.89 | 0.78 | 0.12 | 0.52 | 1.42 | 0.28 | 0.57 | 0.24 | 1.94 | 1.03 | 1.47 | 0.10 | 1.25 | 0.37 | 0.60 | 0.65 | 2.46 | 0.69 | 0.04 |
| 5.75 | 1.25 | 0.80 | 0.73 | 0.89 | 1.12 | 0.97 | 1.14 | 0 | 0.62 | 2.19 | 0.32 | 0.26 | 0.63 | 2.34 | 0.68 | 0.66 | 0.44 | 2.32 | 1.49 | 1.88 | 0.19 | 1.52 | 0.21 | 0.83 | 0.68 | 2.32 | 0.60 | 0 |
| 5.85 | 1.21 | 0.79 | 0.60 | 0.83 | 0.99 | 0.97 | 1.12 | 0 | 0.79 | 2.51 | 0.69 | 0.56 | 0.59 | 2.11 | 1.20 | 0.69 | 0.74 | 2.66 | 1.69 | 1.72 | 0.42 | 1.60 | 0.34 | 1.07 | 0.86 | 1.97 | 0.58 | 0.05 |
| 5.95 | 1.14 | 0.84 | 0.46 | 0.75 | 1.03 | 0.89 | 1.05 | 0 | 0.97 | 2.38 | 0.94 | 0.80 | 0.55 | 2.22 | 1.49 | 1.00 | 1.01 | 3.20 | 1.81 | 1.62 | 0.70 | 1.62 | 0.80 | 1.24 | 0.52 | 1.92 | 0.61 | 0.18 |

At 1650 K:

| r (Å) | O–O | O–Na | O–K | O–Ca | O–Cu | O–Ta | O–Tl | Na–Na | Na–K | Na–Ca | Na–Cu | Na–Ta | Na–Tl | K–K | K–Ca | K–Cu | K–Ta | K–Tl | Ca–Ca | Ca–Cu | Ca–Ta | Ca–Tl | Cu–Cu | Cu–Ta | Cu–Tl | Ta–Ta | Ta–Tl | Tl–Tl |
| --- | --- | --- | --- | --- | --- | --- | --- | --- | --- | --- | --- | --- | --- | --- | --- | --- | --- | --- | --- | --- | --- | --- | --- | --- | --- | --- | --- | --- |
| 1.65 | 0 | 0 | 0 | 0 | 0.05 | 0.08 | 0 | 0 | 0 | 0 | 0 | 0 | 0 | 0 | 0 | 0 | 0 | 0 | 0 | 0 | 0 | 0 | 0 | 0 | 0 | 0 | 0 | 0 |
| 1.75 | 0 | 0 | 0 | 0 | 0.74 | 1.55 | 0 | 0 | 0 | 0 | 0 | 0 | 0 | 0 | 0 | 0 | 0 | 0 | 0 | 0 | 0 | 0 | 0 | 0 | 0 | 0 | 0 | 0 |
| 1.85 | 0 | 0.07 | 0 | 0 | 2.33 | 6.40 | 0 | 0 | 0 | 0 | 0 | 0 | 0 | 0 | 0 | 0 | 0 | 0 | 0 | 0 | 0 | 0 | 0 | 0 | 0 | 0 | 0 | 0 |
| 1.95 | 0 | 0.27 | 0 | 0.10 | 2.54 | 7.42 | 0.01 | 0 | 0 | 0 | 0 | 0 | 0 | 0 | 0 | 0 | 0 | 0 | 0 | 0 | 0 | 0 | 0 | 0 | 0 | 0 | 0 | 0 |
| 2.05 | 0 | 1.15 | 0.01 | 0.73 | 2.12 | 5.48 | 0.04 | 0 | 0 | 0 | 0 | 0 | 0 | 0 | 0 | 0 | 0 | 0 | 0 | 0 | 0 | 0 | 0 | 0 | 0 | 0 | 0 | 0 |
| 2.15 | 0.01 | 2.09 | 0.04 | 2.21 | 1.57 | 3.34 | 0.10 | 0 | 0 | 0 | 0 | 0 | 0 | 0 | 0 | 0 | 0 | 0 | 0 | 0 | 0 | 0 | 0 | 0 | 0 | 0 | 0 | 0 |
| 2.25 | 0.04 | 2.56 | 0.34 | 3.73 | 1.28 | 2.02 | 0.36 | 0 | 0 | 0 | 0 | 0 | 0 | 0 | 0 | 0 | 0 | 0 | 0 | 0 | 0 | 0 | 0 | 0 | 0.12 | 0 | 0 | 0 |
| 2.35 | 0.21 | 2.57 | 0.88 | 4.16 | 1.26 | 1.26 | 0.69 | 0 | 0 | 0 | 0 | 0 | 0 | 0 | 0 | 0 | 0 | 0 | 0 | 0 | 0 | 0 | 0 | 0 | 0.11 | 0 | 0 | 0 |
| 2.45 | 0.54 | 2.42 | 1.74 | 3.61 | 0.99 | 0.60 | 0.98 | 0 | 0.20 | 0 | 0.20 | 0 | 0 | 0 | 0 | 0 | 0 | 0 | 0 | 0 | 0 | 0 | 0 | 0.03 | 0.99 | 0 | 0 | 0 |
| 2.55 | 1.09 | 2.21 | 2.62 | 2.67 | 0.91 | 0.33 | 1.29 | 0 | 0.18 | 0 | 0.54 | 0 | 0 | 0 | 0 | 0.19 | 0 | 0 | 0 | 0 | 0 | 0 | 0 | 0.12 | 1.29 | 0 | 0 | 0 |
| 2.65 | 1.75 | 1.79 | 3.14 | 1.86 | 0.88 | 0.20 | 1.46 | 0 | 0.25 | 0 | 0.85 | 0 | 0.43 | 0 | 0.01 | 0.25 | 0 | 0 | 0 | 0.06 | 0 | 0 | 0 | 0.45 | 2.90 | 0 | 0 | 0.59 |
| 2.75 | 2.11 | 1.38 | 3.02 | 1.32 | 0.80 | 0.10 | 1.50 | 0 | 1.11 | 0.03 | 0.79 | 0.05 | 0.32 | 0 | 0.12 | 1.04 | 0 | 0 | 0 | 0.11 | 0.01 | 0 | 0 | 0.88 | 3.10 | 0 | 0 | 0.63 |
| 2.85 | 2.30 | 1.12 | 2.54 | 0.88 | 0.78 | 0.06 | 1.52 | 0 | 1.76 | 0.05 | 1.61 | 0.15 | 0.96 | 0 | 0.23 | 1.55 | 0 | 0 | 0.01 | 0.17 | 0.11 | 0.04 | 0 | 0.88 | 4.04 | 0 | 0 | 1.18 |
| 2.95 | 2.20 | 0.84 | 2.10 | 0.72 | 0.80 | 0.05 | 1.49 | 0 | 2.48 | 0.14 | 1.51 | 0.48 | 1.38 | 0 | 0.56 | 1.79 | 0.01 | 0 | 0.02 | 0.58 | 0.51 | 0.09 | 0 | 1.10 | 4.27 | 0 | 0.05 | 2.76 |
| 3.05 | 2.04 | 0.66 | 1.59 | 0.55 | 0.82 | 0.02 | 1.45 | 0 | 3.02 | 0.19 | 1.67 | 1.16 | 1.68 | 0 | 1.55 | 2.32 | 0.08 | 0 | 0.04 | 0.26 | 1.41 | 0.20 | 0 | 1.93 | 3.29 | 0.03 | 0.21 | 4.24 |
| 3.15 | 1.76 | 0.55 | 1.10 | 0.53 | 0.89 | 0.03 | 1.34 | 0 | 2.72 | 0.46 | 2.54 | 1.87 | 1.87 | 0 | 2.49 | 3.55 | 0.15 | 0 | 0.09 | 0.89 | 2.67 | 0.43 | 0 | 2.10 | 2.97 | 0.26 | 0.57 | 4.58 |
| 3.25 | 1.51 | 0.59 | 0.91 | 0.44 | 0.79 | 0.03 | 1.27 | 0 | 4.66 | 0.60 | 1.81 | 2.87 | 1.93 | 0 | 4.05 | 2.16 | 0.47 | 0 | 0.28 | 0.79 | 3.95 | 0.73 | 0 | 2.20 | 2.62 | 0.76 | 0.98 | 4.70 |
| 3.35 | 1.26 | 0.56 | 0.69 | 0.43 | 1.00 | 0.08 | 1.23 | 0 | 4.22 | 0.93 | 1.40 | 3.60 | 2.13 | 0 | 5.20 | 3.69 | 1.11 | 0 | 0.64 | 0.94 | 4.55 | 1.16 | 0 | 2.60 | 2.19 | 1.49 | 1.69 | 3.64 |
| 3.45 | 1.07 | 0.63 | 0.58 | 0.46 | 0.74 | 0.18 | 1.09 | 0 | 5.28 | 1.31 | 1.60 | 4.29 | 3.23 | 0 | 5.43 | 3.43 | 1.63 | 0 | 1.15 | 1.01 | 4.81 | 1.47 | 0 | 2.59 | 2.37 | 1.54 | 2.02 | 4.09 |
| 3.55 | 0.92 | 0.69 | 0.48 | 0.54 | 0.85 | 0.31 | 1.00 | 0 | 3.57 | 1.90 | 2.18 | 3.61 | 2.91 | 0 | 5.49 | 2.58 | 2.05 | 0 | 1.75 | 1.09 | 4.10 | 1.65 | 0 | 2.14 | 1.99 | 1.25 | 2.68 | 3.44 |
| 3.65 | 0.81 | 0.64 | 0.45 | 0.63 | 0.94 | 0.49 | 0.85 | 0 | 4.14 | 1.93 | 2.08 | 3.35 | 2.25 | 0 | 4.44 | 2.25 | 2.67 | 0 | 2.17 | 1.41 | 3.50 | 1.76 | 0 | 2.20 | 1.53 | 0.87 | 2.69 | 2.52 |
| 3.75 | 0.79 | 0.75 | 0.50 | 0.71 | 0.78 | 0.64 | 0.77 | 0 | 2.81 | 2.12 | 2.39 | 2.68 | 2.18 | 0 | 3.40 | 2.05 | 2.79 | 0 | 2.28 | 1.37 | 2.89 | 1.59 | 0 | 1.98 | 1.24 | 0.98 | 2.64 | 1.75 |
| 3.85 | 0.83 | 0.82 | 0.59 | 0.78 | 0.80 | 0.84 | 0.76 | 0 | 1.78 | 1.97 | 2.03 | 2.17 | 1.98 | 0 | 2.27 | 1.78 | 2.36 | 0 | 2.03 | 1.19 | 2.19 | 1.67 | 0 | 1.77 | 1.41 | 1.62 | 2.43 | 1.82 |
| 3.95 | 0.87 | 0.81 | 0.70 | 0.78 | 0.86 | 0.91 | 0.72 | 0 | 1.43 | 1.72 | 2.77 | 1.49 | 1.30 | 0 | 1.42 | 1.39 | 1.76 | 0 | 1.71 | 1.21 | 1.56 | 1.43 | 0 | 1.49 | 0.73 | 2.40 | 2.23 | 1.12 |
| 4.05 | 0.81 | 0.79 | 0.76 | 0.84 | 0.76 | 1.04 | 0.72 | 0 | 0.62 | 1.36 | 1.84 | 1.25 | 1.36 | 0 | 0.95 | 1.62 | 1.34 | 0 | 1.27 | 1.11 | 1.00 | 1.36 | 0 | 1.29 | 0.70 | 2.26 | 2.01 | 1.02 |
| 4.15 | 0.68 | 0.79 | 0.85 | 0.77 | 0.96 | 1.16 | 0.79 | 0 | 0.56 | 1.03 | 1.61 | 0.92 | 1.50 | 0 | 0.50 | 1.46 | 1.16 | 0.03 | 0.79 | 1.01 | 0.54 | 1.21 | 0 | 0.94 | 0.73 | 1.59 | 1.73 | 0.77 |
| 4.25 | 0.54 | 0.75 | 0.95 | 0.76 | 0.84 | 1.23 | 0.74 | 0 | 0.13 | 0.84 | 1.46 | 0.55 | 1.16 | 0 | 0.30 | 0.83 | 1.38 | 0.03 | 0.68 | 1.06 | 0.32 | 1.07 | 0 | 0.82 | 0.86 | 0.74 | 1.56 | 0.47 |
| 4.35 | 0.48 | 0.75 | 1.04 | 0.68 | 1.08 | 1.22 | 0.85 | 0 | 0.06 | 0.75 | 1.14 | 0.32 | 1.11 | 0 | 0.12 | 0.92 | 1.87 | 0.08 | 0.71 | 0.91 | 0.15 | 0.96 | 0 | 0.83 | 0.51 | 0.41 | 1.41 | 0.48 |
| 4.45 | 0.47 | 0.89 | 1.01 | 0.69 | 1.09 | 1.26 | 0.83 | 0 | 0.12 | 0.63 | 1.34 | 0.18 | 1.21 | 0 | 0.10 | 0.64 | 2.55 | 0.11 | 0.85 | 0.94 | 0.05 | 0.94 | 0 | 0.56 | 0.57 | 0.18 | 1.15 | 0.30 |
| 4.55 | 0.52 | 0.85 | 1.06 | 0.79 | 1.11 | 1.22 | 0.91 | 0 | 0.09 | 0.72 | 1.11 | 0.07 | 0.70 | 0 | 0.03 | 0.47 | 2.86 | 0.14 | 0.94 | 1.00 | 0.02 | 0.77 | 0 | 0.50 | 0.93 | 0.06 | 1.03 | 0.23 |
| 4.65 | 0.58 | 1.02 | 1.14 | 0.97 | 1.16 | 1.23 | 1.03 | 0 | 0 | 0.67 | 0.84 | 0.05 | 1.03 | 0 | 0.02 | 0.36 | 2.50 | 0.07 | 1.12 | 1.02 | 0.02 | 0.74 | 0 | 0.42 | 0.67 | 0.04 | 0.97 | 0.08 |
| 4.75 | 0.72 | 1.12 | 1.24 | 1.24 | 1.12 | 1.24 | 1.09 | 0 | 0 | 0.86 | 0.53 | 0.02 | 0.88 | 0 | 0 | 0.37 | 2.48 | 0.11 | 1.23 | 0.88 | 0.01 | 0.70 | 0 | 0.28 | 0.67 | 0 | 0.85 | 0.13 |
| 4.85 | 0.84 | 1.32 | 1.39 | 1.49 | 1.07 | 1.32 | 1.16 | 0 | 0 | 0.88 | 0.82 | 0 | 0.69 | 0.03 | 0 | 0.10 | 2.45 | 0.22 | 1.23 | 0.88 | 0 | 0.61 | 0 | 0.17 | 0.66 | 0.01 | 0.76 | 0.10 |
| 4.95 | 1.00 | 1.55 | 1.63 | 1.63 | 1.10 | 1.39 | 1.29 | 0 | 0.02 | 0.87 | 0.34 | 0.04 | 0.91 | 0 | 0 | 0.20 | 1.96 | 0.44 | 0.97 | 1.00 | 0 | 0.53 | 0.10 | 0.24 | 0.66 | 0.01 | 0.69 | 0.02 |
| 5.05 | 1.18 | 1.65 | 1.83 | 1.63 | 1.06 | 1.40 | 1.26 | 0 | 0 | 0.79 | 0.52 | 0.01 | 0.77 | 0.07 | 0.01 | 0.12 | 1.31 | 0.51 | 0.85 | 1.07 | 0 | 0.69 | 0 | 0.15 | 0.78 | 0.06 | 0.65 | 0 |
| 5.15 | 1.30 | 1.48 | 1.87 | 1.55 | 1.15 | 1.31 | 1.27 | 0 | 0 | 0.92 | 0.36 | 0.02 | 0.63 | 0.11 | 0.02 | 0.18 | 0.95 | 0.56 | 0.62 | 1.36 | 0 | 0.60 | 0 | 0.11 | 1.02 | 0.16 | 0.68 | 0.07 |
| 5.25 | 1.35 | 1.36 | 1.79 | 1.43 | 1.10 | 1.17 | 1.34 | 0 | 0.07 | 0.93 | 0.56 | 0.01 | 0.57 | 0.30 | 0.02 | 0.09 | 0.53 | 0.95 | 0.60 | 1.44 | 0 | 0.73 | 0.09 | 0.17 | 1.00 | 0.35 | 0.68 | 0.02 |
| 5.35 | 1.33 | 1.24 | 1.70 | 1.27 | 1.15 | 1.04 | 1.33 | 0 | 0.04 | 1.16 | 0.42 | 0 | 0.67 | 0.46 | 0.07 | 0.17 | 0.28 | 1.15 | 0.51 | 1.36 | 0 | 0.70 | 0.08 | 0.36 | 1.03 | 0.83 | 0.69 | 0 |
| 5.45 | 1.32 | 1.15 | 1.39 | 1.13 | 1.08 | 1.01 | 1.31 | 0 | 0.10 | 1.47 | 0.61 | 0.03 | 0.67 | 0.83 | 0.09 | 0.14 | 0.23 | 1.26 | 0.56 | 1.50 | 0.02 | 0.87 | 0.33 | 0.30 | 0.83 | 1.41 | 0.60 | 0.02 |
| 5.55 | 1.30 | 0.97 | 1.15 | 1.06 | 1.08 | 0.97 | 1.30 | 0 | 0.37 | 1.49 | 0.62 | 0.07 | 0.80 | 1.01 | 0.20 | 0.47 | 0.24 | 1.62 | 0.76 | 1.42 | 0.03 | 0.96 | 0.08 | 0.35 | 0.49 | 2.04 | 0.61 | 0.04 |
| 5.65 | 1.27 | 0.87 | 1.00 | 0.98 | 1.13 | 1.00 | 1.18 | 0 | 0.34 | 1.94 | 0.71 | 0.16 | 0.62 | 1.62 | 0.35 | 0.37 | 0.28 | 1.94 | 0.93 | 1.72 | 0.09 | 1.25 | 0.53 | 0.55 | 0.86 | 2.37 | 0.67 | 0.02 |
| 5.75 | 1.25 | 0.75 | 0.80 | 0.91 | 1.03 | 0.98 | 1.21 | 0 | 0.51 | 2.16 | 0.40 | 0.33 | 0.60 | 1.72 | 0.62 | 0.71 | 0.51 | 1.91 | 1.38 | 1.62 | 0.21 | 1.38 | 0.36 | 0.78 | 0.84 | 2.32 | 0.67 | 0.07 |
| 5.85 | 1.17 | 0.80 | 0.65 | 0.85 | 1.04 | 0.97 | 1.10 | 0 | 0.66 | 2.04 | 0.88 | 0.43 | 0.49 | 2.51 | 0.96 | 0.70 | 0.77 | 2.62 | 1.56 | 1.57 | 0.36 | 1.45 | 0.84 | 0.92 | 0.75 | 2.12 | 0.66 | 0.19 |
| 5.95 | 1.11 | 0.80 | 0.56 | 0.78 | 0.98 | 0.90 | 1.04 | 0 | 0.98 | 2.48 | 0.88 | 0.80 | 0.59 | 2.10 | 1.28 | 0.88 | 0.89 | 2.63 | 1.71 | 1.60 | 0.62 | 1.64 | 0.54 | 1.16 | 0.58 | 1.94 | 0.78 | 0.32 |

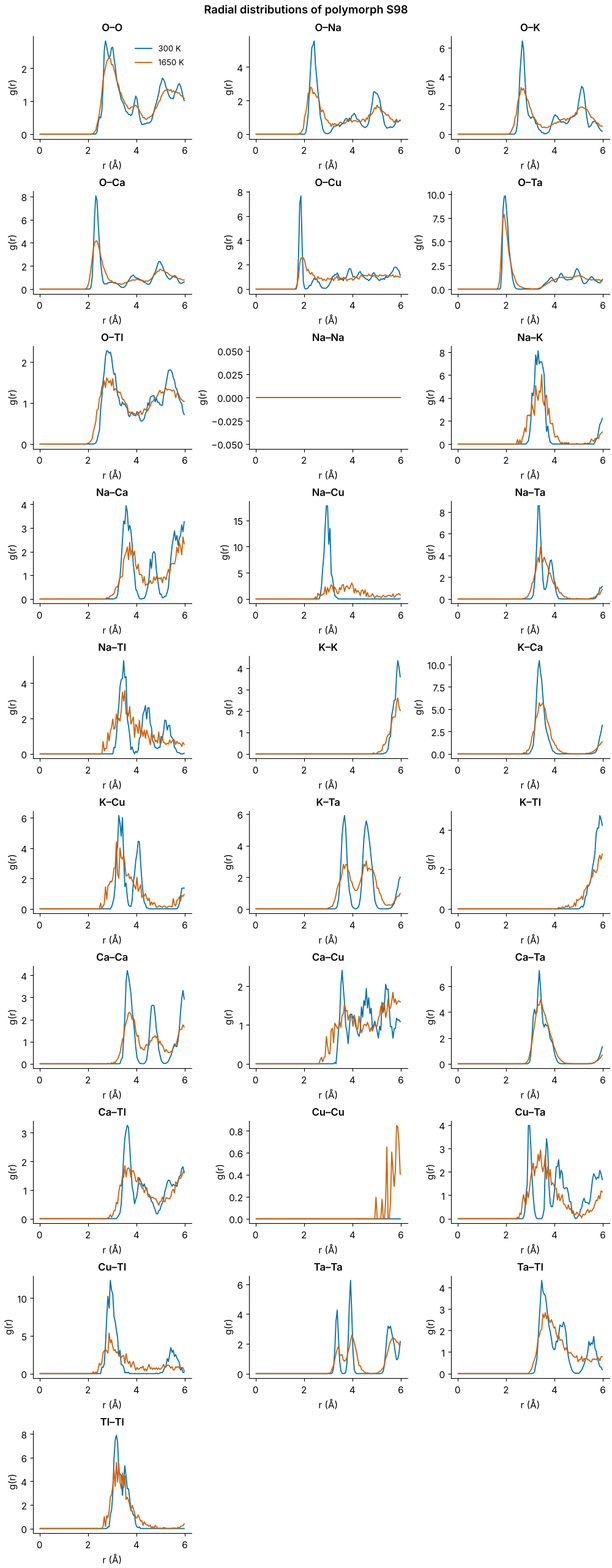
The radial distribution of each pair of elements in polymorph S98, at 300 and 1650 K.

The number of neighbours is the integral of 4πr²ρ g(r) out to the minimum after the first peak, on the finer steps. A peak under 0.8 doesn't count, and a pair is left out unless g(r), smoothed, then falls to under 1 and under 0.6 of the peak within the range gathered.

| T (K) | Pair | Peak (Å) | Height | Minimum (Å) | Of the second round the first | Of the first round the second |
| --- | --- | --- | --- | --- | --- | --- |
| 300 | O–O | 2.73 | 2.8 | 3.75 | 9.81 | 9.81 |
| 650 | O–O | 2.78 | 2.6 | 4.40 | 13.28 | 13.28 |
| 975 | O–O | 2.78 | 2.5 | 4.40 | 13.21 | 13.21 |
| 1300 | O–O | 2.78 | 2.3 | 4.45 | 13.34 | 13.34 |
| 1650 | O–O | 2.88 | 2.3 | 4.45 | 13.23 | 13.23 |
| 300 | O–Na | 2.43 | 5.6 | 3.00 | 0.25 | 6.01 |
| 650 | O–Na | 2.38 | 4.3 | 3.05 | 0.25 | 6.05 |
| 975 | O–Na | 2.38 | 3.9 | 3.15 | 0.26 | 6.22 |
| 1300 | O–Na | 2.43 | 3.1 | 3.30 | 0.27 | 6.60 |
| 1650 | O–Na | 2.27 | 2.8 | 3.15 | 0.25 | 5.99 |
| 300 | O–K | 2.68 | 6.5 | 3.65 | 0.75 | 9.00 |
| 650 | O–K | 2.68 | 5.0 | 3.60 | 0.75 | 8.97 |
| 975 | O–K | 2.68 | 4.0 | 3.65 | 0.75 | 8.99 |
| 1300 | O–K | 2.68 | 3.3 | 3.55 | 0.72 | 8.66 |
| 1650 | O–K | 2.62 | 3.2 | 3.65 | 0.74 | 8.85 |
| 300 | O–Ca | 2.33 | 8.1 | 3.45 | 1.92 | 7.67 |
| 650 | O–Ca | 2.33 | 6.5 | 3.45 | 1.91 | 7.66 |
| 975 | O–Ca | 2.33 | 5.4 | 3.40 | 1.89 | 7.56 |
| 1300 | O–Ca | 2.33 | 4.6 | 3.40 | 1.89 | 7.56 |
| 1650 | O–Ca | 2.33 | 4.2 | 3.40 | 1.89 | 7.55 |
| 300 | O–Cu | 1.88 | 7.6 | 2.15 | 0.08 | 2.00 |
| 650 | O–Cu | 1.88 | 5.6 | 2.85 | 0.13 | 3.05 |
| 975 | O–Cu | 1.88 | 3.4 | 3.15 | 0.20 | 4.88 |
| 1300 | O–Cu | 1.93 | 3.0 | 3.45 | 0.27 | 6.42 |
| 1650 | O–Cu | 1.98 | 2.6 | 2.90 | 0.17 | 4.00 |
| 300 | O–Ta | 1.98 | 9.8 | 2.70 | 1.50 | 6.00 |
| 650 | O–Ta | 1.93 | 9.4 | 2.90 | 1.50 | 6.00 |
| 975 | O–Ta | 1.93 | 8.7 | 3.05 | 1.50 | 6.00 |
| 1300 | O–Ta | 1.93 | 8.1 | 3.10 | 1.50 | 6.00 |
| 1650 | O–Ta | 1.93 | 7.9 | 3.15 | 1.50 | 5.99 |
| 300 | O–Tl | 2.78 | 2.3 | 4.25 | 0.98 | 11.79 |
| 650 | O–Tl | 2.83 | 2.1 | 4.10 | 0.89 | 10.69 |
| 975 | O–Tl | 2.98 | 1.8 | 4.10 | 0.88 | 10.55 |
| 1300 | O–Tl | 3.03 | 1.6 | 4.10 | 0.87 | 10.39 |
| 1650 | O–Tl | 2.78 | 1.6 | 4.00 | 0.80 | 9.59 |
| 300 | Na–K | 3.33 | 8.1 | 4.05 | 2.00 | 1.00 |
| 650 | Na–K | 3.28 | 7.3 | 4.20 | 2.00 | 1.00 |
| 975 | Na–K | 3.33 | 6.4 | 4.40 | 2.00 | 1.00 |
| 1300 | Na–K | 3.33 | 6.0 | 4.90 | 2.00 | 1.00 |
| 1650 | Na–K | 3.48 | 6.1 | 4.75 | 2.00 | 1.00 |
| 300 | Na–Ca | 3.58 | 3.9 | 4.25 | 3.00 | 0.50 |
| 650 | Na–Ca | 3.58 | 3.3 | 4.25 | 3.00 | 0.50 |
| 975 | Na–Ca | 3.62 | 2.9 | 4.30 | 2.99 | 0.50 |
| 1300 | Na–Ca | 3.73 | 2.5 | 4.45 | 3.14 | 0.52 |
| 1650 | Na–Ca | 3.73 | 2.4 | 4.50 | 3.23 | 0.54 |
| 300 | Na–Cu | 2.93 | 17.8 | 3.55 | 1.00 | 1.00 |
| 650 | Na–Cu | 2.93 | 11.8 | 4.55 | 1.00 | 1.00 |
| 975 | Na–Cu | 3.03 | 4.6 | 4.90 | 1.01 | 1.01 |
| 650 | Na–Ta | 3.38 | 5.9 | 4.60 | 5.00 | 0.83 |
| 975 | Na–Ta | 3.33 | 5.2 | 4.85 | 5.00 | 0.83 |
| 1300 | Na–Ta | 3.43 | 5.0 | 5.20 | 5.00 | 0.83 |
| 1650 | Na–Ta | 3.43 | 4.8 | 5.35 | 5.01 | 0.83 |
| 300 | Na–Tl | 3.48 | 5.3 | 4.00 | 1.00 | 0.50 |
| 650 | Na–Tl | 3.33 | 3.5 | 4.00 | 1.05 | 0.52 |
| 1300 | Na–Tl | 3.48 | 3.3 | 5.65 | 2.58 | 1.29 |
| 300 | K–Ca | 3.38 | 10.4 | 4.25 | 6.00 | 2.00 |
| 650 | K–Ca | 3.38 | 8.0 | 4.50 | 6.00 | 2.00 |
| 975 | K–Ca | 3.43 | 7.2 | 4.70 | 6.00 | 2.00 |
| 1300 | K–Ca | 3.48 | 6.1 | 4.90 | 6.00 | 2.00 |
| 1650 | K–Ca | 3.53 | 5.7 | 4.95 | 6.00 | 2.00 |
| 300 | K–Cu | 3.28 | 6.1 | 3.75 | 0.50 | 1.01 |
| 975 | K–Cu | 3.23 | 4.1 | 5.20 | 1.00 | 2.00 |
| 1300 | K–Cu | 3.28 | 4.1 | 5.25 | 1.00 | 2.00 |
| 1650 | K–Cu | 3.33 | 4.0 | 5.30 | 1.00 | 2.00 |
| 300 | K–Ta | 3.68 | 5.9 | 4.15 | 3.00 | 1.00 |
| 650 | K–Ta | 3.68 | 4.7 | 4.15 | 3.00 | 1.00 |
| 975 | K–Ta | 3.68 | 3.6 | 4.15 | 3.00 | 1.00 |
| 300 | Ca–Ca | 3.62 | 4.2 | 4.25 | 2.67 | 2.67 |
| 650 | Ca–Ca | 3.78 | 3.2 | 4.25 | 2.67 | 2.67 |
| 975 | Ca–Ca | 3.73 | 3.0 | 4.25 | 2.67 | 2.67 |
| 1300 | Ca–Ca | 3.68 | 2.5 | 4.30 | 2.69 | 2.69 |
| 1650 | Ca–Ca | 3.73 | 2.3 | 4.30 | 2.65 | 2.65 |
| 300 | Ca–Cu | 3.58 | 2.4 | 3.85 | 0.18 | 1.09 |
| 650 | Ca–Cu | 3.62 | 1.7 | 4.00 | 0.24 | 1.41 |
| 975 | Ca–Cu | 3.48 | 1.8 | 4.75 | 0.59 | 3.53 |
| 1300 | Ca–Cu | 3.58 | 1.7 | 4.85 | 0.64 | 3.85 |
| 300 | Ca–Ta | 3.38 | 7.2 | 4.45 | 5.33 | 5.33 |
| 650 | Ca–Ta | 3.43 | 5.7 | 4.55 | 5.33 | 5.33 |
| 975 | Ca–Ta | 3.38 | 5.7 | 4.65 | 5.33 | 5.33 |
| 1300 | Ca–Ta | 3.33 | 5.0 | 4.80 | 5.33 | 5.33 |
| 1650 | Ca–Ta | 3.43 | 4.9 | 5.15 | 5.33 | 5.33 |
| 300 | Ca–Tl | 3.62 | 3.3 | 3.95 | 0.68 | 2.04 |
| 650 | Ca–Tl | 3.58 | 2.5 | 4.90 | 1.34 | 4.03 |
| 975 | Ca–Tl | 3.68 | 2.3 | 5.00 | 1.41 | 4.24 |
| 1300 | Ca–Tl | 3.78 | 2.0 | 5.05 | 1.43 | 4.29 |
| 1650 | Ca–Tl | 3.53 | 1.9 | 4.95 | 1.36 | 4.08 |
| 300 | Cu–Ta | 2.93 | 4.0 | 3.40 | 1.00 | 0.17 |
| 650 | Cu–Ta | 3.03 | 2.8 | 3.45 | 1.02 | 0.17 |
| 975 | Cu–Ta | 3.73 | 2.7 | 4.90 | 4.96 | 0.83 |
| 1300 | Cu–Ta | 3.58 | 2.7 | 5.00 | 4.99 | 0.83 |
| 1650 | Cu–Ta | 3.43 | 2.9 | 5.15 | 5.02 | 0.84 |
| 300 | Cu–Tl | 2.93 | 12.4 | 3.85 | 2.00 | 1.00 |
| 650 | Cu–Tl | 2.98 | 8.4 | 4.50 | 2.00 | 1.00 |
| 975 | Cu–Tl | 2.98 | 5.6 | 4.60 | 1.98 | 0.99 |
| 1300 | Cu–Tl | 2.83 | 5.6 | 4.60 | 1.93 | 0.97 |
| 1650 | Cu–Tl | 2.88 | 5.4 | 4.40 | 1.73 | 0.86 |
| 300 | Ta–Ta | 3.38 | 4.3 | 3.65 | 1.00 | 1.00 |
| 650 | Ta–Ta | 3.38 | 2.8 | 3.65 | 1.00 | 1.00 |
| 975 | Ta–Ta | 3.38 | 2.0 | 3.70 | 1.01 | 1.01 |
| 1300 | Ta–Ta | 3.38 | 1.9 | 3.70 | 0.96 | 0.96 |
| 650 | Ta–Tl | 3.48 | 3.5 | 5.00 | 2.02 | 6.05 |
| 975 | Ta–Tl | 3.53 | 3.5 | 4.95 | 2.00 | 6.00 |
| 1650 | Ta–Tl | 3.62 | 2.8 | 5.50 | 2.36 | 7.08 |
| 300 | Tl–Tl | 3.18 | 7.9 | 4.30 | 2.00 | 2.00 |
| 650 | Tl–Tl | 3.23 | 6.7 | 4.70 | 2.00 | 2.00 |
| 975 | Tl–Tl | 3.38 | 6.7 | 4.75 | 2.00 | 2.00 |
| 1300 | Tl–Tl | 3.33 | 5.3 | 5.25 | 2.00 | 2.00 |
| 1650 | Tl–Tl | 3.18 | 5.6 | 5.40 | 2.01 | 2.01 |

### Vibrational spectra

Each element's spectrum is the power of the Fourier transform of its velocities, in overlapping windows of 4 ps, with the frequencies corrected for the time step. For comparison the 1008 harmonic modes of the same box were found at 0 K by finite displacements, up to 25.9 THz, and none is imaginary beyond 0.3i THz. The difference between the two is from expansion and anharmonic motion.

The spectrum of O in 1/THz, smoothed by a Gaussian of σ = 0.30 THz, up to 29.8 THz and without the empty rows:

| THz | Harmonic | 300 K | 650 K | 975 K | 1300 K | 1650 K |
| --- | --- | --- | --- | --- | --- | --- |
| 0.25 | 0.001 | 0.000 | 0.000 | 0.000 | 0.000 | 0.000 |
| 0.75 | 0.001 | 0.001 | 0.001 | 0.001 | 0.001 | 0.002 |
| 1.25 | 0.002 | 0.003 | 0.004 | 0.004 | 0.005 | 0.006 |
| 1.75 | 0.007 | 0.007 | 0.008 | 0.009 | 0.010 | 0.012 |
| 2.25 | 0.013 | 0.013 | 0.012 | 0.014 | 0.017 | 0.018 |
| 2.75 | 0.016 | 0.015 | 0.016 | 0.019 | 0.020 | 0.022 |
| 3.25 | 0.015 | 0.015 | 0.017 | 0.020 | 0.021 | 0.023 |
| 3.75 | 0.019 | 0.019 | 0.019 | 0.022 | 0.024 | 0.026 |
| 4.25 | 0.020 | 0.023 | 0.023 | 0.025 | 0.028 | 0.032 |
| 4.75 | 0.028 | 0.029 | 0.031 | 0.032 | 0.037 | 0.040 |
| 5.25 | 0.039 | 0.039 | 0.043 | 0.044 | 0.049 | 0.049 |
| 5.75 | 0.051 | 0.053 | 0.053 | 0.052 | 0.052 | 0.053 |
| 6.25 | 0.051 | 0.054 | 0.054 | 0.051 | 0.053 | 0.055 |
| 6.75 | 0.047 | 0.050 | 0.052 | 0.053 | 0.055 | 0.059 |
| 7.25 | 0.048 | 0.053 | 0.055 | 0.057 | 0.059 | 0.060 |
| 7.75 | 0.053 | 0.056 | 0.058 | 0.058 | 0.061 | 0.062 |
| 8.25 | 0.052 | 0.054 | 0.056 | 0.058 | 0.063 | 0.064 |
| 8.75 | 0.048 | 0.051 | 0.057 | 0.063 | 0.066 | 0.065 |
| 9.25 | 0.049 | 0.063 | 0.068 | 0.070 | 0.067 | 0.065 |
| 9.75 | 0.078 | 0.083 | 0.076 | 0.070 | 0.066 | 0.064 |
| 10.25 | 0.089 | 0.079 | 0.072 | 0.069 | 0.065 | 0.064 |
| 10.75 | 0.083 | 0.074 | 0.069 | 0.067 | 0.065 | 0.065 |
| 11.25 | 0.070 | 0.068 | 0.066 | 0.066 | 0.068 | 0.065 |
| 11.75 | 0.067 | 0.064 | 0.064 | 0.065 | 0.065 | 0.065 |
| 12.25 | 0.059 | 0.060 | 0.061 | 0.062 | 0.063 | 0.063 |
| 12.75 | 0.058 | 0.061 | 0.060 | 0.060 | 0.064 | 0.062 |
| 13.25 | 0.054 | 0.058 | 0.058 | 0.062 | 0.065 | 0.063 |
| 13.75 | 0.052 | 0.059 | 0.061 | 0.062 | 0.064 | 0.060 |
| 14.25 | 0.066 | 0.065 | 0.063 | 0.058 | 0.056 | 0.056 |
| 14.75 | 0.069 | 0.061 | 0.056 | 0.051 | 0.050 | 0.049 |
| 15.25 | 0.053 | 0.053 | 0.051 | 0.049 | 0.047 | 0.045 |
| 15.75 | 0.049 | 0.052 | 0.051 | 0.048 | 0.043 | 0.043 |
| 16.25 | 0.051 | 0.047 | 0.050 | 0.047 | 0.042 | 0.041 |
| 16.75 | 0.044 | 0.045 | 0.049 | 0.046 | 0.042 | 0.038 |
| 17.25 | 0.047 | 0.050 | 0.047 | 0.043 | 0.041 | 0.038 |
| 17.75 | 0.054 | 0.051 | 0.044 | 0.041 | 0.039 | 0.038 |
| 18.25 | 0.059 | 0.045 | 0.039 | 0.039 | 0.037 | 0.036 |
| 18.75 | 0.043 | 0.037 | 0.035 | 0.036 | 0.034 | 0.032 |
| 19.25 | 0.027 | 0.028 | 0.031 | 0.031 | 0.030 | 0.029 |
| 19.75 | 0.024 | 0.026 | 0.028 | 0.028 | 0.026 | 0.027 |
| 20.25 | 0.028 | 0.023 | 0.024 | 0.025 | 0.022 | 0.023 |
| 20.75 | 0.021 | 0.020 | 0.021 | 0.021 | 0.020 | 0.021 |
| 21.25 | 0.021 | 0.017 | 0.017 | 0.017 | 0.018 | 0.020 |
| 21.75 | 0.009 | 0.012 | 0.015 | 0.016 | 0.019 | 0.020 |
| 22.25 | 0.007 | 0.014 | 0.019 | 0.020 | 0.021 | 0.022 |
| 22.75 | 0.021 | 0.023 | 0.025 | 0.026 | 0.025 | 0.024 |
| 23.25 | 0.035 | 0.034 | 0.031 | 0.031 | 0.026 | 0.024 |
| 23.75 | 0.046 | 0.035 | 0.028 | 0.027 | 0.022 | 0.020 |
| 24.25 | 0.025 | 0.019 | 0.019 | 0.018 | 0.016 | 0.015 |
| 24.75 | 0.003 | 0.010 | 0.013 | 0.011 | 0.011 | 0.011 |
| 25.25 | 0.004 | 0.012 | 0.009 | 0.007 | 0.007 | 0.008 |
| 25.75 | 0.017 | 0.008 | 0.005 | 0.005 | 0.005 | 0.006 |
| 26.25 | 0.005 | 0.003 | 0.003 | 0.003 | 0.004 | 0.004 |
| 26.75 | 0.000 | 0.001 | 0.002 | 0.003 | 0.003 | 0.003 |
| 27.25 | 0.000 | 0.001 | 0.002 | 0.002 | 0.002 | 0.002 |
| 27.75 | 0.000 | 0.001 | 0.001 | 0.002 | 0.002 | 0.002 |
| 28.25 | 0.000 | 0.001 | 0.001 | 0.001 | 0.002 | 0.002 |
| 28.75 | 0.000 | 0.000 | 0.001 | 0.001 | 0.001 | 0.002 |
| 29.25 | 0.000 | 0.000 | 0.001 | 0.001 | 0.001 | 0.001 |
| 29.75 | 0.000 | 0.000 | 0.001 | 0.001 | 0.001 | 0.001 |

The spectrum of Na in 1/THz, smoothed by a Gaussian of σ = 0.30 THz, up to 29.8 THz and without the empty rows:

| THz | Harmonic | 300 K | 650 K | 975 K | 1300 K | 1650 K |
| --- | --- | --- | --- | --- | --- | --- |
| 0.25 | 0.001 | 0.000 | 0.000 | 0.001 | 0.001 | 0.001 |
| 0.75 | 0.001 | 0.001 | 0.002 | 0.003 | 0.004 | 0.006 |
| 1.25 | 0.005 | 0.006 | 0.009 | 0.009 | 0.013 | 0.016 |
| 1.75 | 0.010 | 0.010 | 0.016 | 0.017 | 0.024 | 0.024 |
| 2.25 | 0.021 | 0.022 | 0.025 | 0.028 | 0.034 | 0.040 |
| 2.75 | 0.034 | 0.030 | 0.032 | 0.041 | 0.053 | 0.068 |
| 3.25 | 0.037 | 0.041 | 0.044 | 0.064 | 0.083 | 0.105 |
| 3.75 | 0.061 | 0.069 | 0.071 | 0.101 | 0.134 | 0.141 |
| 4.25 | 0.084 | 0.094 | 0.103 | 0.139 | 0.163 | 0.175 |
| 4.75 | 0.169 | 0.148 | 0.173 | 0.168 | 0.193 | 0.202 |
| 5.25 | 0.260 | 0.220 | 0.244 | 0.204 | 0.212 | 0.207 |
| 5.75 | 0.220 | 0.229 | 0.246 | 0.224 | 0.201 | 0.198 |
| 6.25 | 0.192 | 0.216 | 0.248 | 0.228 | 0.203 | 0.182 |
| 6.75 | 0.257 | 0.264 | 0.254 | 0.217 | 0.200 | 0.159 |
| 7.25 | 0.203 | 0.242 | 0.207 | 0.182 | 0.143 | 0.123 |
| 7.75 | 0.176 | 0.174 | 0.121 | 0.115 | 0.088 | 0.089 |
| 8.25 | 0.117 | 0.090 | 0.057 | 0.064 | 0.059 | 0.061 |
| 8.75 | 0.066 | 0.043 | 0.034 | 0.042 | 0.039 | 0.043 |
| 9.25 | 0.027 | 0.025 | 0.024 | 0.031 | 0.029 | 0.032 |
| 9.75 | 0.018 | 0.017 | 0.017 | 0.024 | 0.023 | 0.023 |
| 10.25 | 0.009 | 0.010 | 0.012 | 0.017 | 0.017 | 0.017 |
| 10.75 | 0.005 | 0.007 | 0.009 | 0.013 | 0.013 | 0.013 |
| 11.25 | 0.004 | 0.006 | 0.007 | 0.010 | 0.011 | 0.011 |
| 11.75 | 0.003 | 0.005 | 0.006 | 0.009 | 0.008 | 0.009 |
| 12.25 | 0.003 | 0.005 | 0.005 | 0.007 | 0.007 | 0.007 |
| 12.75 | 0.002 | 0.004 | 0.004 | 0.006 | 0.006 | 0.007 |
| 13.25 | 0.002 | 0.003 | 0.004 | 0.005 | 0.005 | 0.006 |
| 13.75 | 0.001 | 0.003 | 0.004 | 0.005 | 0.005 | 0.005 |
| 14.25 | 0.001 | 0.002 | 0.003 | 0.004 | 0.004 | 0.004 |
| 14.75 | 0.001 | 0.002 | 0.003 | 0.003 | 0.003 | 0.004 |
| 15.25 | 0.001 | 0.002 | 0.002 | 0.003 | 0.003 | 0.003 |
| 15.75 | 0.000 | 0.001 | 0.002 | 0.002 | 0.002 | 0.003 |
| 16.25 | 0.000 | 0.001 | 0.001 | 0.002 | 0.002 | 0.002 |
| 16.75 | 0.000 | 0.001 | 0.001 | 0.002 | 0.002 | 0.002 |
| 17.25 | 0.000 | 0.001 | 0.001 | 0.001 | 0.002 | 0.002 |
| 17.75 | 0.000 | 0.001 | 0.001 | 0.001 | 0.001 | 0.002 |
| 18.25 | 0.000 | 0.001 | 0.001 | 0.001 | 0.001 | 0.001 |
| 18.75 | 0.000 | 0.000 | 0.001 | 0.001 | 0.001 | 0.001 |
| 19.25 | 0.000 | 0.000 | 0.001 | 0.001 | 0.001 | 0.001 |
| 19.75 | 0.000 | 0.000 | 0.001 | 0.001 | 0.001 | 0.001 |
| 20.25 | 0.000 | 0.000 | 0.001 | 0.001 | 0.001 | 0.001 |
| 20.75 | 0.000 | 0.000 | 0.001 | 0.001 | 0.001 | 0.001 |
| 21.25 | 0.000 | 0.000 | 0.000 | 0.001 | 0.001 | 0.001 |
| 21.75 | 0.000 | 0.000 | 0.000 | 0.000 | 0.000 | 0.001 |
| 22.25 | 0.000 | 0.000 | 0.000 | 0.000 | 0.000 | 0.001 |
| 22.75 | 0.000 | 0.000 | 0.000 | 0.000 | 0.000 | 0.001 |
| 23.25 | 0.000 | 0.000 | 0.000 | 0.000 | 0.000 | 0.001 |

The spectrum of K in 1/THz, smoothed by a Gaussian of σ = 0.30 THz, up to 29.8 THz and without the empty rows:

| THz | Harmonic | 300 K | 650 K | 975 K | 1300 K | 1650 K |
| --- | --- | --- | --- | --- | --- | --- |
| 0.25 | 0.002 | 0.000 | 0.000 | 0.001 | 0.001 | 0.001 |
| 0.75 | 0.001 | 0.001 | 0.002 | 0.003 | 0.004 | 0.006 |
| 1.25 | 0.005 | 0.006 | 0.009 | 0.010 | 0.015 | 0.018 |
| 1.75 | 0.012 | 0.013 | 0.018 | 0.020 | 0.027 | 0.029 |
| 2.25 | 0.020 | 0.022 | 0.025 | 0.036 | 0.041 | 0.048 |
| 2.75 | 0.035 | 0.040 | 0.048 | 0.065 | 0.070 | 0.089 |
| 3.25 | 0.085 | 0.106 | 0.105 | 0.113 | 0.130 | 0.141 |
| 3.75 | 0.189 | 0.203 | 0.188 | 0.195 | 0.209 | 0.201 |
| 4.25 | 0.267 | 0.284 | 0.259 | 0.264 | 0.242 | 0.231 |
| 4.75 | 0.309 | 0.297 | 0.284 | 0.252 | 0.249 | 0.240 |
| 5.25 | 0.239 | 0.248 | 0.243 | 0.235 | 0.249 | 0.242 |
| 5.75 | 0.220 | 0.236 | 0.239 | 0.231 | 0.220 | 0.213 |
| 6.25 | 0.217 | 0.202 | 0.205 | 0.183 | 0.165 | 0.167 |
| 6.75 | 0.155 | 0.132 | 0.134 | 0.141 | 0.125 | 0.131 |
| 7.25 | 0.114 | 0.089 | 0.107 | 0.108 | 0.098 | 0.088 |
| 7.75 | 0.066 | 0.054 | 0.061 | 0.057 | 0.055 | 0.048 |
| 8.25 | 0.027 | 0.027 | 0.025 | 0.026 | 0.028 | 0.028 |
| 8.75 | 0.011 | 0.011 | 0.012 | 0.015 | 0.016 | 0.018 |
| 9.25 | 0.005 | 0.006 | 0.008 | 0.010 | 0.011 | 0.013 |
| 9.75 | 0.004 | 0.004 | 0.005 | 0.007 | 0.008 | 0.009 |
| 10.25 | 0.003 | 0.003 | 0.004 | 0.005 | 0.006 | 0.006 |
| 10.75 | 0.002 | 0.002 | 0.003 | 0.004 | 0.004 | 0.005 |
| 11.25 | 0.002 | 0.002 | 0.002 | 0.003 | 0.004 | 0.004 |
| 11.75 | 0.001 | 0.002 | 0.002 | 0.002 | 0.003 | 0.003 |
| 12.25 | 0.001 | 0.001 | 0.001 | 0.002 | 0.003 | 0.003 |
| 12.75 | 0.001 | 0.001 | 0.001 | 0.002 | 0.002 | 0.002 |
| 13.25 | 0.000 | 0.001 | 0.001 | 0.002 | 0.002 | 0.002 |
| 13.75 | 0.001 | 0.001 | 0.001 | 0.001 | 0.002 | 0.002 |
| 14.25 | 0.001 | 0.001 | 0.001 | 0.001 | 0.001 | 0.002 |
| 14.75 | 0.001 | 0.001 | 0.001 | 0.001 | 0.001 | 0.001 |
| 15.25 | 0.001 | 0.001 | 0.001 | 0.001 | 0.001 | 0.001 |
| 15.75 | 0.000 | 0.000 | 0.001 | 0.001 | 0.001 | 0.001 |
| 16.25 | 0.000 | 0.000 | 0.000 | 0.001 | 0.001 | 0.001 |
| 16.75 | 0.000 | 0.000 | 0.000 | 0.000 | 0.001 | 0.001 |
| 17.25 | 0.000 | 0.000 | 0.000 | 0.000 | 0.001 | 0.001 |
| 17.75 | 0.000 | 0.000 | 0.000 | 0.000 | 0.000 | 0.001 |

The spectrum of Ca in 1/THz, smoothed by a Gaussian of σ = 0.30 THz, up to 29.8 THz and without the empty rows:

| THz | Harmonic | 300 K | 650 K | 975 K | 1300 K | 1650 K |
| --- | --- | --- | --- | --- | --- | --- |
| 0.25 | 0.002 | 0.000 | 0.000 | 0.000 | 0.001 | 0.001 |
| 0.75 | 0.001 | 0.001 | 0.002 | 0.002 | 0.003 | 0.005 |
| 1.25 | 0.006 | 0.007 | 0.010 | 0.011 | 0.014 | 0.016 |
| 1.75 | 0.017 | 0.018 | 0.022 | 0.023 | 0.027 | 0.029 |
| 2.25 | 0.030 | 0.031 | 0.030 | 0.038 | 0.044 | 0.046 |
| 2.75 | 0.042 | 0.042 | 0.047 | 0.056 | 0.059 | 0.062 |
| 3.25 | 0.054 | 0.056 | 0.066 | 0.070 | 0.074 | 0.079 |
| 3.75 | 0.082 | 0.087 | 0.086 | 0.090 | 0.097 | 0.097 |
| 4.25 | 0.095 | 0.104 | 0.100 | 0.107 | 0.112 | 0.112 |
| 4.75 | 0.107 | 0.104 | 0.112 | 0.113 | 0.125 | 0.133 |
| 5.25 | 0.112 | 0.117 | 0.127 | 0.133 | 0.145 | 0.156 |
| 5.75 | 0.137 | 0.144 | 0.145 | 0.146 | 0.152 | 0.162 |
| 6.25 | 0.136 | 0.144 | 0.151 | 0.150 | 0.157 | 0.159 |
| 6.75 | 0.143 | 0.142 | 0.150 | 0.157 | 0.159 | 0.158 |
| 7.25 | 0.148 | 0.154 | 0.164 | 0.162 | 0.163 | 0.152 |
| 7.75 | 0.165 | 0.180 | 0.174 | 0.156 | 0.144 | 0.133 |
| 8.25 | 0.184 | 0.170 | 0.149 | 0.131 | 0.115 | 0.108 |
| 8.75 | 0.135 | 0.117 | 0.105 | 0.105 | 0.088 | 0.084 |
| 9.25 | 0.076 | 0.082 | 0.082 | 0.082 | 0.068 | 0.062 |
| 9.75 | 0.078 | 0.078 | 0.068 | 0.061 | 0.050 | 0.046 |
| 10.25 | 0.074 | 0.059 | 0.048 | 0.043 | 0.036 | 0.034 |
| 10.75 | 0.056 | 0.040 | 0.033 | 0.029 | 0.027 | 0.026 |
| 11.25 | 0.028 | 0.025 | 0.023 | 0.021 | 0.022 | 0.021 |
| 11.75 | 0.017 | 0.017 | 0.017 | 0.017 | 0.018 | 0.017 |
| 12.25 | 0.013 | 0.013 | 0.013 | 0.014 | 0.015 | 0.014 |
| 12.75 | 0.010 | 0.011 | 0.012 | 0.012 | 0.012 | 0.012 |
| 13.25 | 0.008 | 0.009 | 0.009 | 0.010 | 0.011 | 0.011 |
| 13.75 | 0.007 | 0.008 | 0.008 | 0.009 | 0.009 | 0.009 |
| 14.25 | 0.007 | 0.007 | 0.007 | 0.007 | 0.007 | 0.008 |
| 14.75 | 0.006 | 0.005 | 0.006 | 0.005 | 0.006 | 0.006 |
| 15.25 | 0.002 | 0.003 | 0.004 | 0.005 | 0.005 | 0.005 |
| 15.75 | 0.001 | 0.002 | 0.004 | 0.004 | 0.004 | 0.005 |
| 16.25 | 0.002 | 0.002 | 0.003 | 0.004 | 0.004 | 0.004 |
| 16.75 | 0.002 | 0.002 | 0.003 | 0.003 | 0.003 | 0.003 |
| 17.25 | 0.002 | 0.002 | 0.002 | 0.003 | 0.003 | 0.003 |
| 17.75 | 0.002 | 0.002 | 0.002 | 0.002 | 0.002 | 0.003 |
| 18.25 | 0.001 | 0.001 | 0.002 | 0.002 | 0.002 | 0.002 |
| 18.75 | 0.001 | 0.001 | 0.001 | 0.002 | 0.002 | 0.002 |
| 19.25 | 0.001 | 0.001 | 0.001 | 0.002 | 0.002 | 0.002 |
| 19.75 | 0.001 | 0.001 | 0.002 | 0.002 | 0.002 | 0.002 |
| 20.25 | 0.001 | 0.001 | 0.001 | 0.002 | 0.001 | 0.002 |
| 20.75 | 0.001 | 0.001 | 0.001 | 0.001 | 0.001 | 0.001 |
| 21.25 | 0.001 | 0.001 | 0.001 | 0.001 | 0.001 | 0.001 |
| 21.75 | 0.000 | 0.001 | 0.001 | 0.001 | 0.001 | 0.001 |
| 22.25 | 0.000 | 0.001 | 0.001 | 0.001 | 0.001 | 0.001 |
| 22.75 | 0.001 | 0.001 | 0.001 | 0.001 | 0.001 | 0.001 |
| 23.25 | 0.001 | 0.001 | 0.001 | 0.001 | 0.001 | 0.001 |
| 23.75 | 0.001 | 0.001 | 0.001 | 0.001 | 0.001 | 0.001 |
| 24.25 | 0.001 | 0.000 | 0.001 | 0.001 | 0.001 | 0.001 |

The spectrum of Cu in 1/THz, smoothed by a Gaussian of σ = 0.30 THz, up to 29.8 THz and without the empty rows:

| THz | Harmonic | 300 K | 650 K | 975 K | 1300 K | 1650 K |
| --- | --- | --- | --- | --- | --- | --- |
| 0.25 | 0.006 | 0.002 | 0.009 | 0.041 | 0.047 | 0.052 |
| 0.75 | 0.019 | 0.018 | 0.032 | 0.128 | 0.156 | 0.157 |
| 1.25 | 0.035 | 0.044 | 0.072 | 0.203 | 0.268 | 0.267 |
| 1.75 | 0.059 | 0.090 | 0.133 | 0.240 | 0.292 | 0.285 |
| 2.25 | 0.157 | 0.215 | 0.219 | 0.255 | 0.271 | 0.252 |
| 2.75 | 0.258 | 0.257 | 0.269 | 0.247 | 0.217 | 0.202 |
| 3.25 | 0.348 | 0.298 | 0.292 | 0.184 | 0.148 | 0.149 |
| 3.75 | 0.309 | 0.237 | 0.174 | 0.123 | 0.115 | 0.117 |
| 4.25 | 0.111 | 0.117 | 0.094 | 0.087 | 0.090 | 0.097 |
| 4.75 | 0.065 | 0.070 | 0.074 | 0.066 | 0.068 | 0.077 |
| 5.25 | 0.068 | 0.065 | 0.075 | 0.061 | 0.057 | 0.063 |
| 5.75 | 0.063 | 0.068 | 0.073 | 0.061 | 0.045 | 0.048 |
| 6.25 | 0.043 | 0.051 | 0.065 | 0.049 | 0.034 | 0.037 |
| 6.75 | 0.038 | 0.051 | 0.068 | 0.046 | 0.027 | 0.030 |
| 7.25 | 0.053 | 0.075 | 0.074 | 0.037 | 0.022 | 0.022 |
| 7.75 | 0.073 | 0.077 | 0.053 | 0.024 | 0.019 | 0.018 |
| 8.25 | 0.058 | 0.048 | 0.030 | 0.016 | 0.015 | 0.013 |
| 8.75 | 0.035 | 0.026 | 0.018 | 0.013 | 0.012 | 0.011 |
| 9.25 | 0.019 | 0.016 | 0.016 | 0.012 | 0.010 | 0.009 |
| 9.75 | 0.019 | 0.015 | 0.015 | 0.010 | 0.008 | 0.008 |
| 10.25 | 0.014 | 0.012 | 0.013 | 0.008 | 0.006 | 0.007 |
| 10.75 | 0.014 | 0.011 | 0.010 | 0.006 | 0.005 | 0.005 |
| 11.25 | 0.009 | 0.007 | 0.006 | 0.005 | 0.004 | 0.005 |
| 11.75 | 0.003 | 0.004 | 0.004 | 0.004 | 0.004 | 0.005 |
| 12.25 | 0.002 | 0.003 | 0.003 | 0.004 | 0.004 | 0.005 |
| 12.75 | 0.002 | 0.003 | 0.003 | 0.004 | 0.004 | 0.005 |
| 13.25 | 0.002 | 0.002 | 0.003 | 0.004 | 0.004 | 0.005 |
| 13.75 | 0.001 | 0.002 | 0.003 | 0.004 | 0.004 | 0.004 |
| 14.25 | 0.001 | 0.002 | 0.004 | 0.004 | 0.004 | 0.004 |
| 14.75 | 0.002 | 0.004 | 0.005 | 0.005 | 0.004 | 0.004 |
| 15.25 | 0.006 | 0.005 | 0.006 | 0.005 | 0.004 | 0.004 |
| 15.75 | 0.004 | 0.004 | 0.006 | 0.005 | 0.004 | 0.003 |
| 16.25 | 0.003 | 0.005 | 0.010 | 0.005 | 0.003 | 0.003 |
| 16.75 | 0.003 | 0.011 | 0.016 | 0.005 | 0.003 | 0.003 |
| 17.25 | 0.009 | 0.026 | 0.014 | 0.005 | 0.002 | 0.002 |
| 17.75 | 0.030 | 0.024 | 0.007 | 0.003 | 0.002 | 0.002 |
| 18.25 | 0.029 | 0.008 | 0.004 | 0.002 | 0.002 | 0.002 |
| 18.75 | 0.005 | 0.003 | 0.003 | 0.002 | 0.001 | 0.001 |
| 19.25 | 0.002 | 0.002 | 0.002 | 0.001 | 0.001 | 0.001 |
| 19.75 | 0.001 | 0.001 | 0.002 | 0.001 | 0.001 | 0.001 |
| 20.25 | 0.001 | 0.001 | 0.002 | 0.001 | 0.001 | 0.001 |
| 20.75 | 0.001 | 0.001 | 0.002 | 0.001 | 0.001 | 0.001 |
| 21.25 | 0.002 | 0.001 | 0.001 | 0.001 | 0.001 | 0.001 |
| 21.75 | 0.001 | 0.001 | 0.001 | 0.001 | 0.001 | 0.001 |
| 22.25 | 0.000 | 0.001 | 0.001 | 0.001 | 0.000 | 0.001 |
| 22.75 | 0.001 | 0.001 | 0.001 | 0.001 | 0.000 | 0.001 |
| 23.25 | 0.000 | 0.000 | 0.001 | 0.001 | 0.000 | 0.001 |
| 23.75 | 0.000 | 0.000 | 0.001 | 0.001 | 0.000 | 0.001 |
| 24.25 | 0.000 | 0.001 | 0.002 | 0.001 | 0.000 | 0.000 |
| 24.75 | 0.000 | 0.002 | 0.002 | 0.001 | 0.000 | 0.000 |
| 25.25 | 0.002 | 0.005 | 0.002 | 0.001 | 0.000 | 0.000 |
| 25.75 | 0.010 | 0.003 | 0.001 | 0.000 | 0.000 | 0.000 |
| 26.25 | 0.003 | 0.001 | 0.001 | 0.000 | 0.000 | 0.000 |
| 26.75 | 0.000 | 0.000 | 0.001 | 0.000 | 0.000 | 0.000 |

The spectrum of Ta in 1/THz, smoothed by a Gaussian of σ = 0.30 THz, up to 29.8 THz and without the empty rows:

| THz | Harmonic | 300 K | 650 K | 975 K | 1300 K | 1650 K |
| --- | --- | --- | --- | --- | --- | --- |
| 0.25 | 0.010 | 0.001 | 0.001 | 0.002 | 0.004 | 0.003 |
| 0.75 | 0.007 | 0.007 | 0.008 | 0.011 | 0.015 | 0.021 |
| 1.25 | 0.034 | 0.036 | 0.048 | 0.052 | 0.064 | 0.074 |
| 1.75 | 0.092 | 0.094 | 0.109 | 0.109 | 0.129 | 0.141 |
| 2.25 | 0.172 | 0.176 | 0.166 | 0.186 | 0.216 | 0.228 |
| 2.75 | 0.218 | 0.217 | 0.230 | 0.260 | 0.261 | 0.263 |
| 3.25 | 0.207 | 0.209 | 0.231 | 0.255 | 0.235 | 0.233 |
| 3.75 | 0.211 | 0.212 | 0.199 | 0.217 | 0.204 | 0.187 |
| 4.25 | 0.176 | 0.194 | 0.175 | 0.171 | 0.159 | 0.139 |
| 4.75 | 0.160 | 0.161 | 0.149 | 0.115 | 0.104 | 0.095 |
| 5.25 | 0.112 | 0.104 | 0.101 | 0.077 | 0.073 | 0.070 |
| 5.75 | 0.077 | 0.073 | 0.068 | 0.058 | 0.056 | 0.057 |
| 6.25 | 0.055 | 0.055 | 0.052 | 0.048 | 0.047 | 0.049 |
| 6.75 | 0.043 | 0.045 | 0.046 | 0.045 | 0.042 | 0.044 |
| 7.25 | 0.039 | 0.044 | 0.046 | 0.042 | 0.040 | 0.040 |
| 7.75 | 0.045 | 0.047 | 0.046 | 0.038 | 0.036 | 0.035 |
| 8.25 | 0.047 | 0.043 | 0.039 | 0.033 | 0.031 | 0.030 |
| 8.75 | 0.037 | 0.032 | 0.029 | 0.028 | 0.026 | 0.027 |
| 9.25 | 0.022 | 0.023 | 0.025 | 0.024 | 0.023 | 0.024 |
| 9.75 | 0.022 | 0.022 | 0.022 | 0.021 | 0.020 | 0.021 |
| 10.25 | 0.020 | 0.018 | 0.019 | 0.019 | 0.019 | 0.019 |
| 10.75 | 0.018 | 0.017 | 0.018 | 0.018 | 0.018 | 0.018 |
| 11.25 | 0.017 | 0.017 | 0.017 | 0.017 | 0.017 | 0.016 |
| 11.75 | 0.016 | 0.016 | 0.015 | 0.014 | 0.014 | 0.014 |
| 12.25 | 0.012 | 0.013 | 0.012 | 0.011 | 0.012 | 0.012 |
| 12.75 | 0.010 | 0.011 | 0.010 | 0.009 | 0.010 | 0.010 |
| 13.25 | 0.008 | 0.008 | 0.008 | 0.008 | 0.009 | 0.009 |
| 13.75 | 0.006 | 0.007 | 0.007 | 0.007 | 0.008 | 0.008 |
| 14.25 | 0.006 | 0.006 | 0.007 | 0.006 | 0.007 | 0.007 |
| 14.75 | 0.005 | 0.005 | 0.005 | 0.005 | 0.006 | 0.006 |
| 15.25 | 0.003 | 0.005 | 0.005 | 0.005 | 0.005 | 0.006 |
| 15.75 | 0.005 | 0.005 | 0.006 | 0.005 | 0.005 | 0.006 |
| 16.25 | 0.006 | 0.005 | 0.006 | 0.006 | 0.006 | 0.006 |
| 16.75 | 0.005 | 0.005 | 0.006 | 0.006 | 0.006 | 0.006 |
| 17.25 | 0.006 | 0.005 | 0.006 | 0.006 | 0.006 | 0.006 |
| 17.75 | 0.006 | 0.006 | 0.006 | 0.006 | 0.007 | 0.007 |
| 18.25 | 0.007 | 0.006 | 0.006 | 0.007 | 0.007 | 0.007 |
| 18.75 | 0.007 | 0.006 | 0.006 | 0.007 | 0.007 | 0.007 |
| 19.25 | 0.006 | 0.006 | 0.006 | 0.006 | 0.006 | 0.006 |
| 19.75 | 0.005 | 0.006 | 0.006 | 0.006 | 0.005 | 0.006 |
| 20.25 | 0.007 | 0.005 | 0.005 | 0.005 | 0.005 | 0.005 |
| 20.75 | 0.005 | 0.005 | 0.004 | 0.005 | 0.004 | 0.004 |
| 21.25 | 0.005 | 0.003 | 0.003 | 0.003 | 0.003 | 0.004 |
| 21.75 | 0.002 | 0.002 | 0.002 | 0.003 | 0.003 | 0.003 |
| 22.25 | 0.001 | 0.002 | 0.002 | 0.003 | 0.003 | 0.003 |
| 22.75 | 0.002 | 0.002 | 0.002 | 0.003 | 0.003 | 0.003 |
| 23.25 | 0.003 | 0.003 | 0.003 | 0.003 | 0.003 | 0.003 |
| 23.75 | 0.003 | 0.003 | 0.002 | 0.003 | 0.002 | 0.002 |
| 24.25 | 0.002 | 0.001 | 0.002 | 0.002 | 0.002 | 0.002 |
| 24.75 | 0.000 | 0.001 | 0.001 | 0.001 | 0.001 | 0.001 |
| 25.25 | 0.000 | 0.001 | 0.001 | 0.001 | 0.001 | 0.001 |
| 25.75 | 0.001 | 0.001 | 0.001 | 0.001 | 0.001 | 0.001 |
| 26.25 | 0.000 | 0.000 | 0.000 | 0.000 | 0.001 | 0.001 |

The spectrum of Tl in 1/THz, smoothed by a Gaussian of σ = 0.30 THz, up to 29.8 THz and without the empty rows:

| THz | Harmonic | 300 K | 650 K | 975 K | 1300 K | 1650 K |
| --- | --- | --- | --- | --- | --- | --- |
| 0.25 | 0.078 | 0.063 | 0.076 | 0.112 | 0.197 | 0.131 |
| 0.75 | 0.353 | 0.322 | 0.323 | 0.257 | 0.251 | 0.294 |
| 1.25 | 0.675 | 0.674 | 0.663 | 0.633 | 0.561 | 0.602 |
| 1.75 | 0.504 | 0.522 | 0.507 | 0.534 | 0.470 | 0.473 |
| 2.25 | 0.233 | 0.239 | 0.221 | 0.205 | 0.191 | 0.202 |
| 2.75 | 0.053 | 0.072 | 0.078 | 0.082 | 0.081 | 0.093 |
| 3.25 | 0.033 | 0.036 | 0.043 | 0.043 | 0.042 | 0.049 |
| 3.75 | 0.021 | 0.022 | 0.024 | 0.024 | 0.024 | 0.027 |
| 4.25 | 0.007 | 0.011 | 0.014 | 0.015 | 0.016 | 0.017 |
| 4.75 | 0.005 | 0.007 | 0.009 | 0.010 | 0.011 | 0.012 |
| 5.25 | 0.004 | 0.005 | 0.006 | 0.007 | 0.008 | 0.009 |
| 5.75 | 0.003 | 0.004 | 0.005 | 0.005 | 0.006 | 0.007 |
| 6.25 | 0.002 | 0.003 | 0.004 | 0.004 | 0.005 | 0.005 |
| 6.75 | 0.002 | 0.003 | 0.003 | 0.004 | 0.004 | 0.004 |
| 7.25 | 0.002 | 0.003 | 0.003 | 0.003 | 0.003 | 0.003 |
| 7.75 | 0.002 | 0.002 | 0.003 | 0.002 | 0.002 | 0.003 |
| 8.25 | 0.002 | 0.002 | 0.002 | 0.002 | 0.002 | 0.002 |
| 8.75 | 0.001 | 0.001 | 0.001 | 0.001 | 0.001 | 0.002 |
| 9.25 | 0.001 | 0.001 | 0.001 | 0.001 | 0.001 | 0.001 |
| 9.75 | 0.001 | 0.001 | 0.001 | 0.001 | 0.001 | 0.001 |
| 10.25 | 0.001 | 0.001 | 0.001 | 0.001 | 0.001 | 0.001 |
| 10.75 | 0.000 | 0.000 | 0.000 | 0.000 | 0.001 | 0.001 |
| 11.25 | 0.000 | 0.000 | 0.000 | 0.000 | 0.000 | 0.001 |

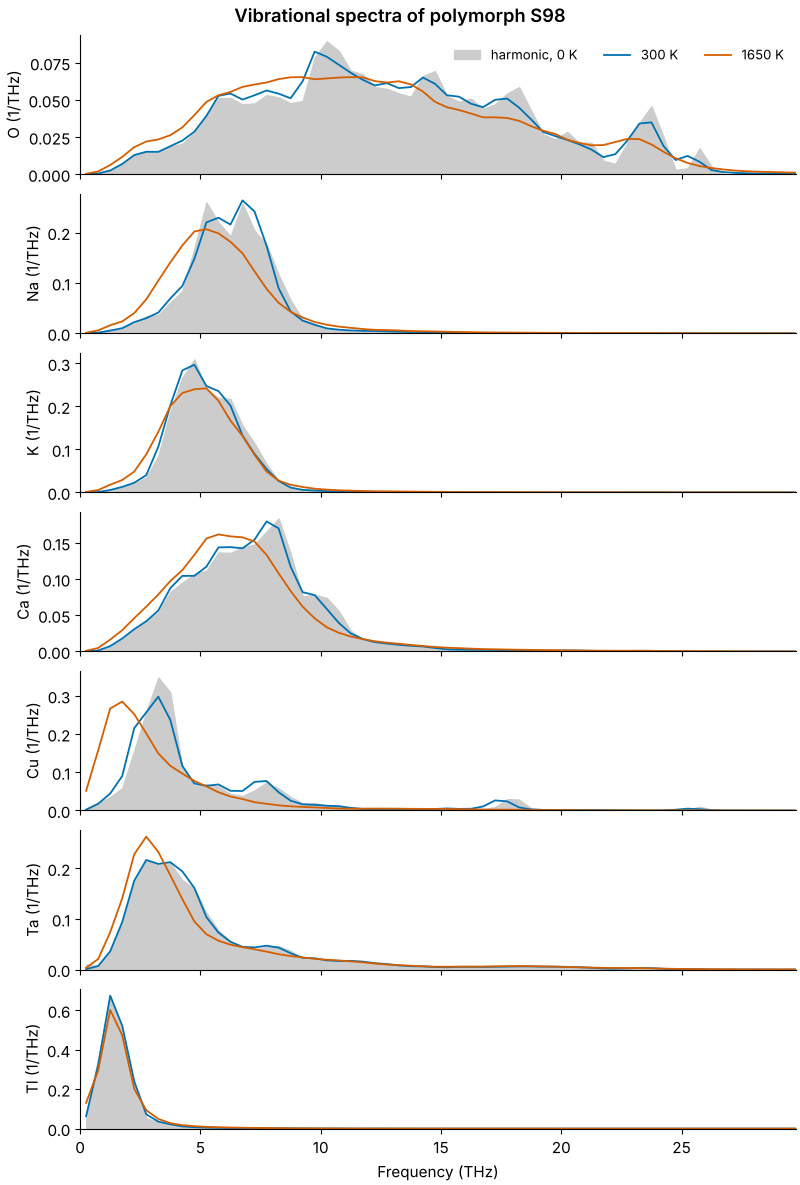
Each element's vibrational spectrum in polymorph S98, from its velocities at 300 and 1650 K, over the harmonic spectrum of the same box at 0 K (grey). Each curve has an area of 1.

Each element's mean frequency is the first moment of its spectrum before smoothing, from 0.2 THz to a quarter above the highest harmonic mode. Broad tails count in it, so it can rise while the peaks fall. The table has it in THz, with the error from the scatter between parts of the run, and its change from the harmonic one.

| Element | Harmonic | 300 K | 650 K | 975 K | 1300 K | 1650 K |
| --- | --- | --- | --- | --- | --- | --- |
| O | 12.98 | 12.84 ± 0.08 (−1.1%) | 12.76 ± 0.06 (−1.6%) | 12.65 ± 0.05 (−2.5%) | 12.42 ± 0.02 (−4.3%) | 12.31 ± 0.02 (−5.2%) |
| Na | 6.27 | 6.31 ± 0.04 (+0.7%) | 6.18 ± 0.02 (−1.4%) | 6.18 ± 0.04 (−1.5%) | 5.96 ± 0.04 (−4.9%) | 5.89 ± 0.01 (−6.1%) |
| K | 5.31 | 5.23 ± 0.02 (−1.5%) | 5.28 ± 0.02 (−0.6%) | 5.26 ± 0.05 (−1.0%) | 5.20 ± 0.05 (−2.1%) | 5.16 ± 0.04 (−2.8%) |
| Ca | 7.14 | 7.07 ± 0.03 (−1.0%) | 6.99 ± 0.02 (−2.1%) | 6.90 ± 0.03 (−3.4%) | 6.75 ± 0.03 (−5.4%) | 6.66 ± 0.01 (−6.7%) |
| Cu | 5.16 | 5.09 ± 0.04 (−1.4%) | 4.77 ± 0.10 (−7.5%) | 3.69 ± 0.13 (−28.4%) | 3.28 ± 0.12 (−36.3%) | 3.35 ± 0.08 (−35.1%) |
| Ta | 5.32 | 5.35 ± 0.06 (+0.5%) | 5.31 ± 0.05 (−0.2%) | 5.18 ± 0.02 (−2.7%) | 5.11 ± 0.06 (−4.0%) | 5.10 ± 0.01 (−4.2%) |
| Tl | 1.55 | 1.62 ± 0.02 (+4.2%) | 1.64 ± 0.03 (+5.7%) | 1.68 ± 0.01 (+8.2%) | 1.67 ± 0.02 (+7.9%) | 1.70 ± 0.02 (+9.3%) |

## The melt of K2NaCa6Ta6Tl2CuO24

Classical molecular dynamics of the melt in a learned interatomic potential, with diffusion from mean squared displacements and viscosity from the Green–Kubo relation. A melt has no memory of a polymorph, so this holds for the composition. The box holds 336 atoms for 82 ps, so the melt cannot part into two liquids or lose a gas as a real one might, and diffusion in so small a box is somewhat too slow. The nuclei are classical, and the potential has no explicit electrons.

A box of 336 atoms was melted at 2520 K and drawn out into a cube. Copies were run at 1.05, 1.2 and 1.35 times 1790 K, from which a slab of polymorph S98 showed signs of melting beside its melt in the runs on the crystal. The melting point may lie well below that. Each settled for 12 ps and was measured for 20 ps at zero pressure, and then ran for 50 ps at its mean volume with a weak thermostat. The time step was 2 fs.

A run is left out if it swelled to over 2.5 times the volume of the crystal at rest, as when something boils off, or if its volume drifted steadily by over 6% from the first three tenths of the measured stretch to the last three. So is any run hotter than one that swelled.

| T (K) | Volume over the crystal's | Drift (%) | Kept |
| --- | --- | --- | --- |
| 1880 | 1.39 ± 0.02 | -1.3 | yes |
| 2150 | 1.48 ± 0.02 | 0.0 | yes |
| 2420 | 1.50 ± 0.01 | -1.1 | yes |

### Density and heat capacity

The enthalpy is measured from the crystal at rest, whose volume is 13.46 Å³ per atom. Errors are from five blocks, and are doubled, since a melt's blocks are correlated. The density is 1.66054 × 54.372/V, where 54.372 is the mean atomic mass.

| T set (K) | T found (K) | Enthalpy (meV/atom) | V (Å³/atom) | Density (g/cm³) |
| --- | --- | --- | --- | --- |
| 1880 | 1882 | 673.1 ± 3.3 | 18.73 ± 0.27 | 4.820 ± 0.070 |
| 2150 | 2151 | 773.3 ± 10.9 | 19.87 ± 0.21 | 4.543 ± 0.047 |
| 2420 | 2440 | 865.4 ± 28.0 | 20.18 ± 0.20 | 4.474 ± 0.044 |

A melt that is still settling, or boiling, shows a drift. These are successive tenths of each measured stretch, as the enthalpy and V.

| Tenth | 1880 K | 2150 K | 2420 K |
| --- | --- | --- | --- |
| 1 | 685.9, 19.33 | 775.7, 19.68 | 878.2, 19.83 |
| 2 | 661.1, 18.83 | 792.8, 19.70 | 908.8, 20.14 |
| 3 | 669.9, 18.80 | 774.4, 20.20 | 903.1, 20.60 |
| 4 | 668.3, 18.65 | 769.3, 19.77 | 867.6, 20.27 |
| 5 | 670.7, 18.21 | 743.7, 19.60 | 859.2, 20.61 |
| 6 | 668.8, 18.31 | 766.6, 19.85 | 856.2, 20.21 |
| 7 | 671.3, 18.99 | 798.4, 20.32 | 801.5, 20.21 |
| 8 | 679.9, 18.74 | 771.4, 20.14 | 828.1, 19.84 |
| 9 | 666.4, 18.61 | 775.5, 19.77 | 887.4, 19.85 |
| 10 | 689.0, 18.87 | 765.2, 19.69 | 863.9, 20.23 |

A straight line's slope is Σ (T − T̄) y / Σ (T − T̄)², with the temperatures found, and its error is from the points' errors or their scatter, whichever is larger. With y = ln V the expansion is 20.60/155749 = 132 ± 48 × 10⁻⁶/K, and with y the enthalpy the heat capacity is 53620/155749 = 0.3443 meV/K per atom, or 4.00 ± 0.59 k.

### Structure

g(r) is the density of one element's atoms at a distance r from another's, over their mean density. It was gathered in steps of 0.05 Å, and is printed in steps of 0.1 Å from the first that isn't empty.

At 1880 K:

| r (Å) | O–O | O–Na | O–K | O–Ca | O–Cu | O–Ta | O–Tl | Na–Na | Na–K | Na–Ca | Na–Cu | Na–Ta | Na–Tl | K–K | K–Ca | K–Cu | K–Ta | K–Tl | Ca–Ca | Ca–Cu | Ca–Ta | Ca–Tl | Cu–Cu | Cu–Ta | Cu–Tl | Ta–Ta | Ta–Tl | Tl–Tl |
| --- | --- | --- | --- | --- | --- | --- | --- | --- | --- | --- | --- | --- | --- | --- | --- | --- | --- | --- | --- | --- | --- | --- | --- | --- | --- | --- | --- | --- |
| 1.55 | 0 | 0 | 0 | 0 | 0.03 | 0 | 0 | 0 | 0 | 0 | 0 | 0 | 0 | 0 | 0 | 0 | 0 | 0 | 0 | 0 | 0 | 0 | 0 | 0 | 0 | 0 | 0 | 0 |
| 1.65 | 0 | 0 | 0 | 0 | 0.59 | 0.27 | 0 | 0 | 0 | 0 | 0 | 0 | 0 | 0 | 0 | 0 | 0 | 0 | 0 | 0 | 0 | 0 | 0 | 0 | 0 | 0 | 0 | 0 |
| 1.75 | 0 | 0 | 0 | 0 | 2.72 | 4.40 | 0 | 0 | 0 | 0 | 0 | 0 | 0 | 0 | 0 | 0 | 0 | 0 | 0 | 0 | 0 | 0 | 0 | 0 | 0 | 0 | 0 | 0 |
| 1.85 | 0 | 0.19 | 0 | 0.03 | 4.18 | 11.07 | 0 | 0 | 0 | 0 | 0 | 0 | 0 | 0 | 0 | 0 | 0 | 0 | 0 | 0 | 0 | 0 | 0 | 0 | 0 | 0 | 0 | 0 |
| 1.95 | 0 | 0.52 | 0 | 0.37 | 3.37 | 8.71 | 0.04 | 0 | 0 | 0 | 0 | 0 | 0 | 0 | 0 | 0 | 0 | 0 | 0 | 0 | 0 | 0 | 0 | 0 | 0 | 0 | 0 | 0 |
| 2.05 | 0 | 1.45 | 0.02 | 1.49 | 2.21 | 4.25 | 0.28 | 0 | 0 | 0 | 0.15 | 0 | 0 | 0 | 0 | 0 | 0 | 0 | 0 | 0 | 0 | 0 | 0.29 | 0 | 0 | 0 | 0 | 0 |
| 2.15 | 0.01 | 1.95 | 0.13 | 3.08 | 1.38 | 2.16 | 0.67 | 0 | 0 | 0 | 0 | 0 | 0 | 0 | 0 | 0 | 0 | 0 | 0 | 0 | 0 | 0 | 0.28 | 0 | 0 | 0 | 0 | 0 |
| 2.25 | 0.05 | 2.19 | 0.42 | 4.16 | 0.77 | 1.08 | 0.99 | 0.24 | 0 | 0 | 0 | 0 | 0 | 0 | 0 | 0 | 0 | 0 | 0 | 0 | 0 | 0 | 1.23 | 0 | 0 | 0 | 0 | 0 |
| 2.35 | 0.21 | 2.02 | 0.92 | 3.81 | 0.68 | 0.60 | 1.29 | 0 | 0 | 0 | 0.22 | 0 | 0.06 | 0 | 0 | 0 | 0 | 0 | 0 | 0.02 | 0 | 0 | 3.17 | 0 | 0.17 | 0 | 0 | 0 |
| 2.45 | 0.55 | 1.99 | 1.32 | 3.20 | 0.60 | 0.39 | 1.35 | 0.20 | 0.05 | 0.05 | 0.94 | 0 | 0 | 0 | 0 | 0.10 | 0 | 0 | 0 | 0.11 | 0 | 0 | 3.96 | 0.15 | 0.89 | 0 | 0 | 0 |
| 2.55 | 0.98 | 1.56 | 1.61 | 2.42 | 0.48 | 0.23 | 1.41 | 0.20 | 0.10 | 0.05 | 0.67 | 0.06 | 0.15 | 0 | 0 | 0.10 | 0 | 0 | 0 | 0.21 | 0 | 0 | 3.65 | 0.38 | 0.92 | 0 | 0 | 0 |
| 2.65 | 1.50 | 1.50 | 1.77 | 1.79 | 0.47 | 0.17 | 1.20 | 0.18 | 0.27 | 0.03 | 0.98 | 0.13 | 0.26 | 0.09 | 0.01 | 0.27 | 0.01 | 0.04 | 0.01 | 0.36 | 0 | 0 | 2.51 | 0.92 | 1.60 | 0 | 0.01 | 0 |
| 2.75 | 1.93 | 1.08 | 1.65 | 1.30 | 0.50 | 0.16 | 1.26 | 0.49 | 0.29 | 0.12 | 1.07 | 0.36 | 0.54 | 0.33 | 0.03 | 0.62 | 0.01 | 0.06 | 0.01 | 0.68 | 0.05 | 0.01 | 4.32 | 1.05 | 1.90 | 0.01 | 0.01 | 0.25 |
| 2.85 | 2.15 | 1.13 | 1.55 | 0.96 | 0.61 | 0.14 | 1.04 | 0.46 | 0.62 | 0.23 | 0.91 | 0.61 | 0.77 | 0.15 | 0.06 | 0.77 | 0.02 | 0.21 | 0.10 | 0.78 | 0.16 | 0.14 | 3.21 | 1.51 | 2.43 | 0.09 | 0.08 | 0.27 |
| 2.95 | 2.14 | 0.97 | 1.43 | 0.82 | 0.64 | 0.13 | 0.99 | 0.29 | 0.68 | 0.44 | 1.30 | 1.24 | 0.97 | 0.36 | 0.13 | 0.96 | 0.13 | 0.40 | 0.20 | 1.12 | 0.61 | 0.17 | 2.43 | 2.14 | 2.40 | 0.33 | 0.23 | 0.64 |
| 3.05 | 2.00 | 0.78 | 1.24 | 0.66 | 0.66 | 0.14 | 0.97 | 0.40 | 0.84 | 0.66 | 1.21 | 1.56 | 1.11 | 0.61 | 0.20 | 0.81 | 0.32 | 0.79 | 0.41 | 1.29 | 1.24 | 0.31 | 2.01 | 2.14 | 2.62 | 0.77 | 0.30 | 1.10 |
| 3.15 | 1.75 | 0.72 | 1.13 | 0.57 | 0.67 | 0.17 | 1.00 | 0.38 | 1.26 | 0.72 | 1.64 | 2.07 | 1.36 | 0.41 | 0.30 | 1.26 | 0.57 | 1.18 | 0.71 | 1.36 | 2.14 | 0.55 | 2.02 | 2.29 | 2.74 | 1.11 | 0.72 | 1.30 |
| 3.25 | 1.45 | 0.81 | 0.99 | 0.55 | 0.70 | 0.19 | 0.88 | 0.95 | 1.57 | 0.95 | 1.13 | 2.23 | 1.57 | 1.04 | 0.48 | 1.93 | 1.09 | 1.21 | 0.97 | 1.45 | 2.97 | 0.80 | 1.66 | 2.27 | 2.04 | 1.32 | 0.96 | 1.66 |
| 3.35 | 1.26 | 0.71 | 0.91 | 0.54 | 0.78 | 0.24 | 0.87 | 0.22 | 1.62 | 1.33 | 1.00 | 2.16 | 1.62 | 0.84 | 0.72 | 1.64 | 1.32 | 1.67 | 1.61 | 1.52 | 3.28 | 0.99 | 1.67 | 2.21 | 2.26 | 1.30 | 1.39 | 1.59 |
| 3.45 | 1.09 | 0.71 | 0.84 | 0.55 | 0.76 | 0.27 | 0.86 | 1.16 | 1.92 | 1.28 | 1.58 | 2.21 | 1.63 | 1.26 | 0.93 | 1.55 | 1.81 | 1.39 | 1.90 | 1.39 | 3.39 | 1.03 | 1.26 | 2.00 | 1.66 | 1.08 | 1.69 | 1.51 |
| 3.55 | 1.00 | 0.66 | 0.82 | 0.57 | 0.82 | 0.35 | 0.83 | 1.19 | 1.71 | 1.23 | 1.24 | 2.34 | 1.34 | 1.29 | 0.97 | 1.59 | 2.13 | 1.48 | 2.08 | 1.32 | 3.17 | 1.13 | 1.69 | 1.88 | 2.13 | 1.05 | 1.78 | 2.14 |
| 3.65 | 0.94 | 0.77 | 0.76 | 0.59 | 0.85 | 0.47 | 0.76 | 0.56 | 1.69 | 1.16 | 1.17 | 2.19 | 1.88 | 1.10 | 1.18 | 1.32 | 2.12 | 1.63 | 2.06 | 1.24 | 2.98 | 1.27 | 1.24 | 1.69 | 1.81 | 0.93 | 1.80 | 1.90 |
| 3.75 | 0.95 | 0.76 | 0.83 | 0.66 | 0.97 | 0.56 | 0.82 | 0.89 | 1.31 | 1.58 | 0.93 | 2.07 | 2.03 | 1.49 | 1.21 | 1.52 | 2.27 | 1.84 | 2.18 | 1.08 | 2.86 | 1.24 | 0.80 | 1.26 | 1.60 | 0.94 | 1.91 | 1.74 |
| 3.85 | 0.91 | 0.75 | 0.78 | 0.71 | 1.07 | 0.64 | 0.84 | 0.51 | 1.99 | 1.20 | 0.97 | 2.09 | 1.44 | 1.44 | 1.32 | 1.44 | 2.23 | 1.56 | 1.94 | 1.12 | 2.63 | 1.27 | 0.85 | 0.99 | 1.75 | 0.80 | 1.70 | 1.75 |
| 3.95 | 0.90 | 0.80 | 0.77 | 0.79 | 1.11 | 0.77 | 0.86 | 0.72 | 1.50 | 1.26 | 1.00 | 1.57 | 1.41 | 1.49 | 1.27 | 1.10 | 1.97 | 1.73 | 1.95 | 0.92 | 2.26 | 1.25 | 1.04 | 0.96 | 1.42 | 0.73 | 1.69 | 1.71 |
| 4.05 | 0.87 | 0.84 | 0.76 | 0.88 | 1.13 | 0.90 | 0.82 | 0.69 | 1.56 | 1.15 | 0.68 | 1.46 | 1.34 | 1.33 | 1.23 | 1.01 | 1.87 | 1.61 | 1.73 | 0.99 | 1.94 | 1.22 | 0.76 | 0.87 | 1.15 | 0.64 | 1.72 | 1.45 |
| 4.15 | 0.83 | 0.85 | 0.84 | 0.97 | 1.13 | 1.01 | 0.86 | 1.09 | 1.49 | 1.00 | 0.62 | 1.21 | 0.94 | 1.49 | 1.16 | 1.33 | 1.81 | 1.57 | 1.64 | 0.77 | 1.55 | 1.18 | 0.29 | 0.70 | 1.16 | 0.51 | 1.44 | 1.47 |
| 4.25 | 0.79 | 0.96 | 0.81 | 1.06 | 1.20 | 1.12 | 0.93 | 0.69 | 1.52 | 0.98 | 0.73 | 1.17 | 1.02 | 1.26 | 1.08 | 1.21 | 1.58 | 1.51 | 1.39 | 0.86 | 1.17 | 1.14 | 0.90 | 0.69 | 0.95 | 0.43 | 1.50 | 1.15 |
| 4.35 | 0.79 | 1.02 | 0.83 | 1.14 | 1.22 | 1.20 | 0.91 | 0.72 | 1.75 | 0.87 | 1.22 | 1.09 | 1.14 | 1.16 | 1.19 | 1.16 | 1.49 | 1.31 | 1.26 | 0.70 | 0.92 | 1.10 | 0.93 | 0.62 | 1.11 | 0.47 | 1.24 | 1.01 |
| 4.45 | 0.76 | 1.06 | 0.85 | 1.23 | 1.30 | 1.29 | 0.91 | 1.26 | 1.41 | 0.98 | 0.66 | 0.90 | 1.17 | 1.39 | 1.13 | 0.95 | 1.29 | 1.48 | 1.24 | 0.57 | 0.74 | 1.00 | 0.51 | 0.64 | 0.84 | 0.45 | 1.13 | 1.01 |
| 4.55 | 0.77 | 1.14 | 0.91 | 1.31 | 1.25 | 1.33 | 0.95 | 0.72 | 1.19 | 0.97 | 0.91 | 0.71 | 1.15 | 1.30 | 1.07 | 0.97 | 1.04 | 1.26 | 0.99 | 0.62 | 0.59 | 0.80 | 0.55 | 0.66 | 0.94 | 0.41 | 1.08 | 1.24 |
| 4.65 | 0.79 | 1.08 | 0.95 | 1.41 | 1.26 | 1.34 | 1.03 | 0.75 | 1.39 | 0.85 | 0.78 | 0.65 | 0.87 | 1.01 | 0.98 | 1.19 | 1.01 | 1.17 | 0.94 | 0.67 | 0.50 | 0.84 | 0.93 | 0.75 | 0.88 | 0.45 | 1.05 | 1.19 |
| 4.75 | 0.80 | 1.14 | 1.02 | 1.46 | 1.12 | 1.31 | 1.08 | 0.89 | 1.12 | 0.80 | 0.91 | 0.56 | 0.93 | 0.90 | 0.95 | 1.06 | 0.97 | 1.19 | 0.90 | 0.71 | 0.44 | 0.85 | 0.94 | 0.68 | 0.83 | 0.45 | 1.05 | 0.79 |
| 4.85 | 0.83 | 1.28 | 1.09 | 1.44 | 1.07 | 1.26 | 1.13 | 1.17 | 1.12 | 0.77 | 0.77 | 0.64 | 0.89 | 1.00 | 0.86 | 0.96 | 0.81 | 1.03 | 0.77 | 0.65 | 0.43 | 0.80 | 0.48 | 0.68 | 0.71 | 0.55 | 0.91 | 0.98 |
| 4.95 | 0.85 | 1.22 | 1.12 | 1.44 | 1.00 | 1.25 | 1.14 | 0.66 | 0.92 | 0.79 | 0.84 | 0.68 | 0.92 | 0.83 | 0.79 | 0.96 | 0.79 | 0.91 | 0.73 | 0.63 | 0.40 | 0.73 | 0.41 | 0.78 | 0.69 | 0.63 | 0.90 | 0.91 |
| 5.05 | 0.90 | 1.19 | 1.13 | 1.36 | 0.94 | 1.18 | 1.14 | 0.69 | 1.02 | 0.71 | 0.84 | 0.59 | 0.91 | 0.96 | 0.77 | 0.85 | 0.76 | 1.01 | 0.76 | 0.70 | 0.43 | 0.70 | 0.59 | 0.71 | 1.01 | 0.69 | 0.85 | 0.86 |
| 5.15 | 0.93 | 1.18 | 1.14 | 1.28 | 0.97 | 1.11 | 1.14 | 0.80 | 1.07 | 0.71 | 0.92 | 0.67 | 0.82 | 0.87 | 0.83 | 0.96 | 0.73 | 1.14 | 0.76 | 0.81 | 0.43 | 0.72 | 1.28 | 0.83 | 0.80 | 0.77 | 0.78 | 0.80 |
| 5.25 | 0.97 | 1.09 | 1.25 | 1.23 | 0.94 | 1.11 | 1.15 | 0.73 | 0.93 | 0.73 | 0.86 | 0.59 | 0.77 | 0.79 | 0.73 | 0.73 | 0.62 | 0.94 | 0.72 | 0.79 | 0.48 | 0.74 | 0.91 | 0.84 | 0.84 | 0.87 | 0.78 | 0.82 |
| 5.35 | 1.02 | 1.03 | 1.19 | 1.11 | 0.91 | 1.05 | 1.11 | 0.79 | 1.03 | 0.73 | 0.96 | 0.56 | 0.85 | 0.90 | 0.69 | 0.95 | 0.62 | 0.93 | 0.73 | 0.91 | 0.49 | 0.74 | 1.57 | 0.77 | 0.77 | 0.97 | 0.79 | 0.69 |
| 5.45 | 1.07 | 1.01 | 1.17 | 1.03 | 0.94 | 0.99 | 1.08 | 0.76 | 0.97 | 0.77 | 0.78 | 0.62 | 0.84 | 0.71 | 0.78 | 1.04 | 0.76 | 0.88 | 0.75 | 0.89 | 0.54 | 0.79 | 0.84 | 0.90 | 0.91 | 1.10 | 0.81 | 0.74 |
| 5.55 | 1.11 | 0.98 | 1.12 | 1.00 | 0.90 | 0.98 | 1.10 | 0.45 | 1.08 | 0.86 | 1.12 | 0.74 | 1.03 | 0.97 | 0.77 | 0.76 | 0.71 | 0.88 | 0.82 | 0.89 | 0.61 | 0.74 | 1.14 | 1.00 | 0.71 | 1.12 | 0.79 | 0.63 |
| 5.65 | 1.11 | 1.00 | 1.09 | 0.94 | 0.88 | 0.96 | 1.07 | 0.94 | 0.91 | 0.88 | 1.10 | 0.71 | 1.00 | 0.73 | 0.68 | 1.05 | 0.70 | 0.86 | 0.78 | 1.02 | 0.67 | 0.75 | 1.18 | 1.09 | 1.03 | 1.27 | 0.81 | 0.76 |
| 5.75 | 1.13 | 0.96 | 1.06 | 0.90 | 0.90 | 0.92 | 1.05 | 0.72 | 1.09 | 0.85 | 1.13 | 0.76 | 0.78 | 0.89 | 0.74 | 0.96 | 0.68 | 0.88 | 0.86 | 1.04 | 0.75 | 0.79 | 0.98 | 1.02 | 0.89 | 1.35 | 0.89 | 0.66 |
| 5.85 | 1.12 | 0.93 | 1.04 | 0.88 | 0.93 | 0.93 | 1.02 | 0.88 | 0.95 | 0.95 | 1.47 | 0.81 | 1.09 | 0.75 | 0.77 | 1.02 | 0.78 | 1.05 | 0.95 | 1.20 | 0.83 | 0.88 | 1.20 | 1.04 | 1.08 | 1.45 | 0.89 | 0.81 |
| 5.95 | 1.13 | 0.90 | 1.02 | 0.86 | 0.84 | 0.92 | 1.00 | 0.92 | 0.96 | 0.91 | 1.15 | 0.91 | 0.84 | 0.79 | 0.87 | 1.00 | 0.83 | 0.91 | 0.99 | 1.15 | 0.89 | 0.93 | 0.81 | 1.07 | 0.96 | 1.48 | 0.96 | 0.85 |

At 2150 K:

| r (Å) | O–O | O–Na | O–K | O–Ca | O–Cu | O–Ta | O–Tl | Na–Na | Na–K | Na–Ca | Na–Cu | Na–Ta | Na–Tl | K–K | K–Ca | K–Cu | K–Ta | K–Tl | Ca–Ca | Ca–Cu | Ca–Ta | Ca–Tl | Cu–Cu | Cu–Ta | Cu–Tl | Ta–Ta | Ta–Tl | Tl–Tl |
| --- | --- | --- | --- | --- | --- | --- | --- | --- | --- | --- | --- | --- | --- | --- | --- | --- | --- | --- | --- | --- | --- | --- | --- | --- | --- | --- | --- | --- |
| 1.55 | 0 | 0 | 0 | 0 | 0.04 | 0 | 0 | 0 | 0 | 0 | 0 | 0 | 0 | 0 | 0 | 0 | 0 | 0 | 0 | 0 | 0 | 0 | 0 | 0 | 0 | 0 | 0 | 0 |
| 1.65 | 0 | 0 | 0 | 0 | 0.78 | 0.44 | 0 | 0 | 0 | 0 | 0 | 0 | 0 | 0 | 0 | 0 | 0 | 0 | 0 | 0 | 0 | 0 | 0 | 0 | 0 | 0 | 0 | 0 |
| 1.75 | 0 | 0.02 | 0 | 0.01 | 2.97 | 5.23 | 0 | 0 | 0 | 0 | 0 | 0 | 0 | 0 | 0 | 0 | 0 | 0 | 0 | 0 | 0 | 0 | 0 | 0 | 0 | 0 | 0 | 0 |
| 1.85 | 0 | 0.14 | 0 | 0.06 | 3.87 | 11.48 | 0 | 0 | 0 | 0 | 0 | 0 | 0 | 0 | 0 | 0 | 0 | 0 | 0 | 0 | 0 | 0 | 0 | 0 | 0 | 0 | 0 | 0 |
| 1.95 | 0 | 0.77 | 0.01 | 0.57 | 3.72 | 8.87 | 0.09 | 0 | 0 | 0 | 0 | 0 | 0 | 0 | 0 | 0 | 0 | 0 | 0 | 0 | 0 | 0 | 0 | 0 | 0 | 0 | 0 | 0 |
| 2.05 | 0 | 1.37 | 0.04 | 1.83 | 2.22 | 4.16 | 0.30 | 0 | 0 | 0 | 0 | 0 | 0 | 0 | 0 | 0 | 0 | 0 | 0 | 0 | 0 | 0 | 0.63 | 0 | 0 | 0 | 0 | 0 |
| 2.15 | 0.02 | 2.10 | 0.11 | 3.26 | 1.46 | 1.93 | 0.76 | 0 | 0 | 0 | 0 | 0 | 0 | 0 | 0 | 0 | 0 | 0 | 0 | 0 | 0 | 0 | 0.29 | 0 | 0 | 0 | 0 | 0 |
| 2.25 | 0.08 | 2.31 | 0.47 | 3.94 | 0.87 | 0.99 | 1.11 | 0 | 0 | 0 | 0 | 0 | 0 | 0 | 0 | 0 | 0 | 0 | 0 | 0 | 0 | 0 | 0.52 | 0.02 | 0.06 | 0 | 0 | 0 |
| 2.35 | 0.22 | 2.14 | 0.98 | 3.67 | 0.66 | 0.55 | 1.35 | 0 | 0.18 | 0 | 0.36 | 0 | 0 | 0 | 0 | 0.12 | 0 | 0 | 0 | 0.02 | 0 | 0 | 1.94 | 0.08 | 0.30 | 0 | 0 | 0 |
| 2.45 | 0.48 | 1.95 | 1.38 | 2.99 | 0.58 | 0.36 | 1.39 | 0 | 0.22 | 0.04 | 0.77 | 0.02 | 0.05 | 0 | 0 | 0.11 | 0 | 0 | 0 | 0.22 | 0 | 0 | 4.18 | 0.20 | 0.16 | 0 | 0 | 0.05 |
| 2.55 | 0.97 | 1.57 | 1.58 | 2.33 | 0.53 | 0.24 | 1.34 | 0.41 | 0.10 | 0.10 | 0.71 | 0.03 | 0.05 | 0.05 | 0.01 | 0.25 | 0 | 0.05 | 0.01 | 0.42 | 0 | 0 | 3.26 | 0.53 | 0.72 | 0 | 0 | 0.05 |
| 2.65 | 1.42 | 1.26 | 1.73 | 1.75 | 0.55 | 0.20 | 1.15 | 0.74 | 0.33 | 0.09 | 1.13 | 0.16 | 0.24 | 0.19 | 0.01 | 0.38 | 0 | 0.02 | 0.02 | 0.39 | 0.01 | 0 | 2.63 | 0.95 | 0.85 | 0 | 0 | 0.23 |
| 2.75 | 1.83 | 1.28 | 1.60 | 1.34 | 0.56 | 0.14 | 1.25 | 0.70 | 0.35 | 0.22 | 1.32 | 0.42 | 0.35 | 0.13 | 0.02 | 0.66 | 0.01 | 0.13 | 0.03 | 0.89 | 0.07 | 0.04 | 2.29 | 1.52 | 1.76 | 0.01 | 0.04 | 0.22 |
| 2.85 | 2.05 | 1.05 | 1.51 | 1.05 | 0.60 | 0.17 | 1.09 | 0.49 | 0.54 | 0.26 | 0.99 | 0.56 | 0.45 | 0.25 | 0.09 | 1.06 | 0.05 | 0.29 | 0.10 | 1.19 | 0.27 | 0.10 | 1.15 | 1.89 | 1.48 | 0.11 | 0.12 | 0.53 |
| 2.95 | 2.18 | 0.88 | 1.32 | 0.85 | 0.64 | 0.13 | 0.91 | 1.07 | 0.72 | 0.37 | 1.44 | 1.13 | 0.65 | 0.57 | 0.17 | 1.10 | 0.15 | 0.32 | 0.21 | 1.26 | 0.70 | 0.16 | 1.22 | 1.93 | 1.56 | 0.25 | 0.18 | 1.19 |
| 3.05 | 2.05 | 0.81 | 1.28 | 0.72 | 0.66 | 0.17 | 0.94 | 0.86 | 0.89 | 0.66 | 1.79 | 1.45 | 1.18 | 0.57 | 0.24 | 1.06 | 0.40 | 0.77 | 0.47 | 1.44 | 1.30 | 0.34 | 2.44 | 2.10 | 1.63 | 0.59 | 0.41 | 1.57 |
| 3.15 | 1.82 | 0.76 | 1.09 | 0.65 | 0.69 | 0.19 | 0.83 | 0.67 | 1.17 | 0.85 | 1.13 | 1.72 | 1.33 | 0.97 | 0.36 | 1.70 | 0.73 | 0.74 | 0.62 | 1.47 | 2.15 | 0.42 | 2.40 | 2.00 | 1.57 | 0.96 | 0.73 | 1.37 |
| 3.25 | 1.52 | 0.69 | 1.03 | 0.61 | 0.72 | 0.22 | 0.85 | 1.13 | 1.79 | 1.07 | 1.57 | 2.02 | 1.50 | 0.88 | 0.47 | 1.63 | 0.99 | 1.09 | 1.01 | 1.62 | 2.74 | 0.69 | 1.76 | 2.15 | 1.60 | 1.08 | 1.11 | 1.79 |
| 3.35 | 1.31 | 0.73 | 0.93 | 0.61 | 0.81 | 0.24 | 0.79 | 1.54 | 1.15 | 1.03 | 2.19 | 2.51 | 1.72 | 0.86 | 0.71 | 1.48 | 1.37 | 1.11 | 1.30 | 1.72 | 3.16 | 0.88 | 1.54 | 1.86 | 1.46 | 1.14 | 1.39 | 1.66 |
| 3.45 | 1.16 | 0.77 | 0.94 | 0.57 | 0.79 | 0.33 | 0.77 | 1.23 | 1.48 | 1.50 | 1.28 | 2.33 | 2.29 | 1.12 | 0.81 | 1.56 | 1.71 | 1.53 | 1.59 | 1.65 | 3.23 | 0.99 | 2.01 | 2.09 | 1.28 | 0.98 | 1.63 | 1.70 |
| 3.55 | 1.04 | 0.67 | 0.83 | 0.60 | 0.80 | 0.39 | 0.77 | 1.15 | 1.37 | 1.17 | 1.53 | 2.26 | 1.64 | 1.37 | 0.95 | 1.92 | 1.82 | 1.65 | 1.85 | 1.68 | 3.15 | 1.02 | 1.06 | 1.79 | 1.56 | 0.90 | 1.78 | 2.30 |
| 3.65 | 0.96 | 0.74 | 0.80 | 0.65 | 0.96 | 0.45 | 0.82 | 0.90 | 1.42 | 1.24 | 1.30 | 2.21 | 1.84 | 1.42 | 0.96 | 1.35 | 2.11 | 1.52 | 1.89 | 1.33 | 3.13 | 1.08 | 1.39 | 1.67 | 1.25 | 0.95 | 1.88 | 2.09 |
| 3.75 | 0.94 | 0.70 | 0.75 | 0.68 | 1.01 | 0.58 | 0.76 | 0.57 | 1.49 | 1.27 | 1.94 | 2.15 | 1.39 | 1.27 | 1.18 | 1.29 | 2.23 | 1.47 | 2.05 | 1.33 | 2.91 | 1.18 | 1.41 | 1.21 | 1.16 | 0.95 | 1.83 | 2.01 |
| 3.85 | 0.91 | 0.83 | 0.72 | 0.74 | 1.07 | 0.65 | 0.75 | 1.08 | 1.46 | 1.13 | 0.81 | 1.97 | 1.63 | 1.33 | 1.21 | 1.37 | 2.04 | 1.60 | 1.90 | 1.29 | 2.68 | 1.21 | 0.45 | 1.03 | 1.08 | 0.93 | 1.70 | 1.70 |
| 3.95 | 0.91 | 0.79 | 0.74 | 0.79 | 1.01 | 0.75 | 0.83 | 1.79 | 1.47 | 1.12 | 1.40 | 1.76 | 1.75 | 1.11 | 1.12 | 1.56 | 1.92 | 1.58 | 1.79 | 1.19 | 2.34 | 1.10 | 0.51 | 0.89 | 1.38 | 0.75 | 1.74 | 1.62 |
| 4.05 | 0.87 | 0.91 | 0.78 | 0.88 | 1.10 | 0.85 | 0.82 | 1.38 | 1.38 | 1.09 | 0.81 | 1.57 | 1.26 | 1.05 | 1.18 | 1.52 | 2.01 | 1.75 | 1.76 | 0.90 | 1.96 | 0.92 | 1.14 | 0.78 | 1.17 | 0.64 | 1.70 | 1.58 |
| 4.15 | 0.85 | 0.91 | 0.78 | 0.95 | 1.04 | 0.96 | 0.83 | 0.77 | 1.41 | 1.21 | 0.54 | 1.15 | 1.12 | 1.41 | 1.22 | 1.02 | 1.78 | 1.61 | 1.59 | 0.87 | 1.60 | 1.07 | 0.85 | 0.71 | 0.94 | 0.48 | 1.43 | 1.64 |
| 4.25 | 0.82 | 0.88 | 0.79 | 1.04 | 1.15 | 1.09 | 0.82 | 0.80 | 1.36 | 0.99 | 0.96 | 1.16 | 1.23 | 1.10 | 1.18 | 1.54 | 1.61 | 1.60 | 1.48 | 0.85 | 1.24 | 1.00 | 0.51 | 0.62 | 0.72 | 0.50 | 1.44 | 1.76 |
| 4.35 | 0.79 | 0.92 | 0.85 | 1.13 | 1.21 | 1.20 | 0.85 | 0.98 | 1.04 | 1.06 | 0.84 | 0.89 | 1.28 | 1.04 | 1.08 | 1.18 | 1.48 | 1.33 | 1.36 | 0.83 | 0.97 | 0.94 | 0.35 | 0.74 | 1.00 | 0.49 | 1.25 | 1.30 |
| 4.45 | 0.79 | 1.09 | 0.88 | 1.21 | 1.22 | 1.28 | 0.90 | 1.40 | 1.34 | 0.89 | 0.77 | 0.95 | 1.31 | 1.53 | 1.06 | 0.99 | 1.34 | 1.33 | 1.23 | 0.71 | 0.80 | 0.95 | 1.07 | 0.72 | 0.70 | 0.48 | 1.04 | 1.41 |
| 4.55 | 0.77 | 1.09 | 0.93 | 1.34 | 1.27 | 1.31 | 0.99 | 0.90 | 1.32 | 0.85 | 0.90 | 0.64 | 1.11 | 1.36 | 0.99 | 1.20 | 1.14 | 1.26 | 1.11 | 0.60 | 0.70 | 0.80 | 0.77 | 0.54 | 0.72 | 0.46 | 1.00 | 1.53 |
| 4.65 | 0.80 | 1.19 | 0.92 | 1.40 | 1.26 | 1.33 | 1.00 | 0.98 | 1.34 | 0.82 | 0.46 | 0.65 | 1.01 | 1.01 | 0.97 | 0.85 | 1.05 | 1.21 | 1.03 | 0.87 | 0.55 | 0.81 | 0.67 | 0.59 | 0.85 | 0.52 | 0.87 | 1.26 |
| 4.75 | 0.79 | 1.19 | 1.03 | 1.43 | 1.22 | 1.34 | 1.02 | 1.24 | 1.03 | 0.78 | 0.82 | 0.65 | 0.97 | 1.12 | 0.95 | 0.87 | 0.94 | 1.11 | 0.92 | 0.67 | 0.51 | 0.89 | 0.83 | 0.57 | 0.90 | 0.59 | 0.77 | 1.15 |
| 4.85 | 0.83 | 1.14 | 1.06 | 1.44 | 1.13 | 1.27 | 1.09 | 0.73 | 1.13 | 0.99 | 0.88 | 0.70 | 1.04 | 1.00 | 0.97 | 0.70 | 0.81 | 1.04 | 0.89 | 0.81 | 0.49 | 0.70 | 0.68 | 0.66 | 0.83 | 0.67 | 0.79 | 1.03 |
| 4.95 | 0.86 | 1.24 | 1.09 | 1.40 | 1.12 | 1.26 | 1.12 | 0.98 | 1.08 | 0.74 | 0.84 | 0.58 | 0.95 | 0.83 | 0.89 | 0.87 | 0.77 | 1.18 | 0.82 | 0.82 | 0.50 | 0.73 | 0.76 | 0.82 | 0.87 | 0.65 | 0.79 | 1.15 |
| 5.05 | 0.91 | 1.25 | 1.14 | 1.38 | 1.00 | 1.19 | 1.06 | 0.63 | 0.95 | 0.78 | 0.70 | 0.61 | 1.19 | 0.90 | 0.82 | 0.90 | 0.71 | 0.99 | 0.82 | 0.78 | 0.46 | 0.69 | 0.89 | 0.77 | 0.93 | 0.79 | 0.81 | 1.04 |
| 5.15 | 0.93 | 1.15 | 1.15 | 1.29 | 1.03 | 1.12 | 1.04 | 0.70 | 0.88 | 0.76 | 0.83 | 0.61 | 0.83 | 0.85 | 0.83 | 0.99 | 0.69 | 1.01 | 0.80 | 0.84 | 0.45 | 0.78 | 0.75 | 0.78 | 0.64 | 0.86 | 0.71 | 0.90 |
| 5.25 | 0.97 | 1.13 | 1.20 | 1.23 | 1.00 | 1.11 | 1.08 | 0.67 | 1.00 | 0.81 | 0.82 | 0.65 | 1.05 | 0.90 | 0.78 | 1.07 | 0.68 | 1.01 | 0.78 | 0.75 | 0.49 | 0.76 | 0.87 | 0.92 | 0.72 | 0.94 | 0.75 | 1.19 |
| 5.35 | 1.03 | 1.01 | 1.18 | 1.16 | 0.90 | 1.06 | 1.14 | 0.88 | 0.98 | 0.77 | 0.84 | 0.64 | 0.78 | 0.93 | 0.72 | 0.72 | 0.71 | 1.07 | 0.80 | 0.82 | 0.51 | 0.71 | 1.07 | 0.98 | 0.86 | 0.95 | 0.70 | 0.89 |
| 5.45 | 1.06 | 1.01 | 1.16 | 1.06 | 0.95 | 1.04 | 1.06 | 0.85 | 0.93 | 0.89 | 1.09 | 0.64 | 0.91 | 0.85 | 0.79 | 1.05 | 0.67 | 0.91 | 0.82 | 0.92 | 0.56 | 0.77 | 1.07 | 1.01 | 0.79 | 1.09 | 0.71 | 0.82 |
| 5.55 | 1.09 | 1.01 | 1.13 | 0.98 | 0.93 | 1.03 | 1.04 | 0.73 | 1.06 | 0.74 | 1.16 | 0.67 | 1.03 | 0.92 | 0.75 | 0.99 | 0.70 | 0.97 | 0.87 | 0.79 | 0.61 | 0.73 | 0.95 | 0.96 | 0.83 | 1.20 | 0.69 | 0.97 |
| 5.65 | 1.10 | 0.97 | 1.10 | 0.96 | 0.91 | 1.00 | 0.98 | 0.50 | 0.91 | 0.88 | 1.04 | 0.75 | 0.86 | 0.86 | 0.81 | 0.99 | 0.65 | 1.00 | 0.87 | 1.04 | 0.66 | 0.79 | 0.92 | 1.19 | 0.99 | 1.26 | 0.75 | 1.09 |
| 5.75 | 1.12 | 0.89 | 1.03 | 0.93 | 0.94 | 0.97 | 1.04 | 0.68 | 0.75 | 0.85 | 0.86 | 0.84 | 0.93 | 0.77 | 0.77 | 1.03 | 0.76 | 0.95 | 0.91 | 1.07 | 0.74 | 0.82 | 0.88 | 1.16 | 0.98 | 1.33 | 0.77 | 0.79 |
| 5.85 | 1.12 | 0.89 | 1.00 | 0.90 | 0.96 | 0.95 | 0.98 | 1.47 | 1.06 | 1.03 | 1.03 | 0.84 | 1.07 | 0.83 | 0.81 | 1.26 | 0.78 | 0.89 | 0.97 | 1.00 | 0.82 | 0.78 | 1.12 | 1.04 | 1.01 | 1.36 | 0.82 | 1.05 |
| 5.95 | 1.14 | 0.89 | 1.00 | 0.88 | 0.90 | 0.92 | 1.00 | 0.79 | 1.03 | 0.90 | 1.13 | 0.90 | 0.82 | 0.85 | 0.81 | 1.27 | 0.81 | 1.01 | 1.02 | 1.18 | 0.91 | 0.87 | 0.79 | 1.24 | 0.93 | 1.48 | 0.88 | 0.99 |

At 2420 K:

| r (Å) | O–O | O–Na | O–K | O–Ca | O–Cu | O–Ta | O–Tl | Na–Na | Na–K | Na–Ca | Na–Cu | Na–Ta | Na–Tl | K–K | K–Ca | K–Cu | K–Ta | K–Tl | Ca–Ca | Ca–Cu | Ca–Ta | Ca–Tl | Cu–Cu | Cu–Ta | Cu–Tl | Ta–Ta | Ta–Tl | Tl–Tl |
| --- | --- | --- | --- | --- | --- | --- | --- | --- | --- | --- | --- | --- | --- | --- | --- | --- | --- | --- | --- | --- | --- | --- | --- | --- | --- | --- | --- | --- |
| 1.55 | 0 | 0 | 0 | 0 | 0.09 | 0.01 | 0 | 0 | 0 | 0 | 0 | 0 | 0 | 0 | 0 | 0 | 0 | 0 | 0 | 0 | 0 | 0 | 0 | 0 | 0 | 0 | 0 | 0 |
| 1.65 | 0 | 0 | 0 | 0 | 0.97 | 0.63 | 0 | 0 | 0 | 0 | 0 | 0 | 0 | 0 | 0 | 0 | 0 | 0 | 0 | 0 | 0 | 0 | 0 | 0 | 0 | 0 | 0 | 0 |
| 1.75 | 0 | 0.02 | 0 | 0.01 | 2.98 | 5.78 | 0 | 0 | 0 | 0 | 0 | 0 | 0 | 0 | 0 | 0 | 0 | 0 | 0 | 0 | 0 | 0 | 0 | 0 | 0 | 0 | 0 | 0 |
| 1.85 | 0 | 0.23 | 0 | 0.11 | 3.65 | 11.25 | 0.01 | 0 | 0 | 0 | 0 | 0 | 0 | 0 | 0 | 0 | 0 | 0 | 0 | 0 | 0 | 0 | 0 | 0 | 0 | 0 | 0 | 0 |
| 1.95 | 0 | 0.75 | 0.01 | 0.67 | 3.27 | 8.41 | 0.08 | 0 | 0 | 0 | 0 | 0 | 0 | 0 | 0 | 0 | 0 | 0 | 0 | 0 | 0 | 0 | 0 | 0 | 0 | 0 | 0 | 0 |
| 2.05 | 0 | 1.39 | 0.06 | 2.05 | 2.57 | 4.18 | 0.40 | 0 | 0 | 0 | 0 | 0 | 0 | 0 | 0 | 0 | 0 | 0 | 0 | 0 | 0 | 0 | 0.33 | 0 | 0 | 0 | 0 | 0 |
| 2.15 | 0.01 | 2.02 | 0.24 | 3.15 | 1.46 | 1.88 | 0.86 | 0 | 0 | 0 | 0 | 0 | 0 | 0 | 0 | 0 | 0 | 0 | 0 | 0 | 0 | 0 | 0.60 | 0 | 0 | 0 | 0 | 0 |
| 2.25 | 0.09 | 2.11 | 0.51 | 3.73 | 0.92 | 0.97 | 1.10 | 0 | 0 | 0 | 0.14 | 0 | 0.07 | 0 | 0 | 0.07 | 0 | 0 | 0 | 0 | 0 | 0 | 0.54 | 0 | 0.07 | 0 | 0 | 0 |
| 2.35 | 0.25 | 2.17 | 1.00 | 3.47 | 0.81 | 0.53 | 1.34 | 0 | 0 | 0.02 | 0.37 | 0 | 0 | 0 | 0 | 0.06 | 0 | 0 | 0 | 0.12 | 0 | 0 | 0.98 | 0.04 | 0.24 | 0 | 0 | 0 |
| 2.45 | 0.55 | 1.87 | 1.32 | 2.82 | 0.63 | 0.34 | 1.39 | 0.23 | 0 | 0.06 | 0.33 | 0.02 | 0 | 0.06 | 0.01 | 0.17 | 0 | 0 | 0 | 0.19 | 0 | 0 | 1.58 | 0.24 | 0.50 | 0 | 0 | 0 |
| 2.55 | 0.94 | 1.69 | 1.68 | 2.18 | 0.66 | 0.24 | 1.36 | 0.20 | 0 | 0.09 | 1.24 | 0.17 | 0.16 | 0.05 | 0.02 | 0.05 | 0 | 0 | 0 | 0.43 | 0 | 0 | 1.44 | 0.55 | 0.94 | 0 | 0 | 0.15 |
| 2.65 | 1.40 | 1.42 | 1.62 | 1.62 | 0.55 | 0.20 | 1.26 | 0.38 | 0.34 | 0.16 | 0.86 | 0.16 | 0.33 | 0.24 | 0.05 | 0.38 | 0.02 | 0.02 | 0.02 | 0.65 | 0.01 | 0.06 | 1.35 | 0.93 | 1.44 | 0 | 0 | 0.24 |
| 2.75 | 1.71 | 1.11 | 1.61 | 1.32 | 0.55 | 0.17 | 1.11 | 0.89 | 0.22 | 0.31 | 1.87 | 0.44 | 1.02 | 0.13 | 0.04 | 0.97 | 0.04 | 0.18 | 0.05 | 0.94 | 0.09 | 0.05 | 1.07 | 1.53 | 1.79 | 0.04 | 0.03 | 0.49 |
| 2.85 | 2.01 | 0.96 | 1.39 | 1.03 | 0.60 | 0.17 | 1.02 | 0.99 | 0.50 | 0.33 | 1.92 | 0.76 | 0.75 | 0.33 | 0.10 | 0.71 | 0.10 | 0.46 | 0.11 | 1.22 | 0.33 | 0.19 | 0.83 | 2.02 | 1.54 | 0.09 | 0.11 | 0.45 |
| 2.95 | 2.07 | 0.97 | 1.33 | 0.88 | 0.59 | 0.16 | 0.95 | 0.30 | 0.58 | 0.58 | 2.10 | 0.93 | 1.15 | 0.74 | 0.14 | 1.00 | 0.25 | 0.39 | 0.22 | 1.46 | 0.70 | 0.33 | 1.70 | 1.69 | 2.05 | 0.19 | 0.22 | 0.81 |
| 3.05 | 1.96 | 0.85 | 1.25 | 0.78 | 0.70 | 0.16 | 0.94 | 1.30 | 0.80 | 0.69 | 2.18 | 1.64 | 1.48 | 0.58 | 0.40 | 1.27 | 0.37 | 0.60 | 0.42 | 1.46 | 1.36 | 0.46 | 0.72 | 2.16 | 1.85 | 0.49 | 0.49 | 1.23 |
| 3.15 | 1.77 | 0.82 | 1.07 | 0.68 | 0.72 | 0.19 | 0.80 | 1.36 | 0.68 | 0.85 | 2.18 | 1.88 | 1.36 | 0.71 | 0.37 | 1.87 | 0.67 | 0.98 | 0.68 | 1.55 | 2.06 | 0.63 | 0.95 | 2.07 | 1.84 | 0.73 | 0.69 | 1.36 |
| 3.25 | 1.53 | 0.84 | 1.10 | 0.61 | 0.71 | 0.22 | 0.90 | 0.90 | 0.64 | 1.09 | 1.53 | 2.22 | 1.50 | 0.87 | 0.61 | 1.34 | 1.11 | 1.12 | 0.98 | 1.68 | 2.61 | 0.78 | 0.77 | 2.12 | 1.27 | 0.89 | 1.12 | 1.63 |
| 3.35 | 1.33 | 0.76 | 1.02 | 0.60 | 0.76 | 0.28 | 0.79 | 0.72 | 1.11 | 1.30 | 1.87 | 2.14 | 1.35 | 0.84 | 0.84 | 1.62 | 1.44 | 1.56 | 1.22 | 1.34 | 2.90 | 0.99 | 1.33 | 2.25 | 1.86 | 1.10 | 1.40 | 1.65 |
| 3.45 | 1.15 | 0.79 | 0.97 | 0.61 | 0.82 | 0.31 | 0.80 | 1.14 | 1.05 | 1.24 | 1.47 | 2.17 | 1.81 | 1.02 | 0.84 | 1.59 | 1.71 | 1.50 | 1.32 | 1.59 | 2.96 | 1.07 | 0.68 | 2.12 | 1.42 | 0.95 | 1.45 | 1.78 |
| 3.55 | 1.08 | 0.70 | 0.88 | 0.60 | 0.80 | 0.40 | 0.83 | 0.85 | 1.13 | 1.33 | 1.77 | 2.07 | 1.71 | 1.26 | 0.89 | 2.12 | 1.81 | 1.47 | 1.54 | 1.47 | 2.91 | 0.97 | 0.65 | 1.78 | 1.34 | 0.95 | 1.57 | 2.19 |
| 3.65 | 0.97 | 0.81 | 0.82 | 0.65 | 0.89 | 0.49 | 0.78 | 1.12 | 0.86 | 1.33 | 1.92 | 2.36 | 1.71 | 1.11 | 1.08 | 1.39 | 2.08 | 1.39 | 1.63 | 1.34 | 2.99 | 1.29 | 0.60 | 1.70 | 1.14 | 0.97 | 1.61 | 2.25 |
| 3.75 | 0.93 | 0.76 | 0.83 | 0.69 | 0.96 | 0.56 | 0.83 | 0.95 | 1.32 | 1.49 | 1.34 | 2.08 | 1.51 | 1.15 | 1.13 | 1.39 | 2.20 | 1.19 | 1.65 | 1.45 | 2.77 | 1.15 | 0.39 | 1.24 | 1.20 | 0.94 | 1.81 | 2.18 |
| 3.85 | 0.91 | 0.90 | 0.77 | 0.70 | 0.99 | 0.65 | 0.79 | 1.09 | 1.25 | 1.46 | 1.95 | 1.74 | 1.46 | 1.16 | 1.23 | 1.57 | 2.08 | 1.45 | 1.64 | 1.22 | 2.65 | 1.25 | 0.36 | 1.12 | 1.02 | 0.92 | 1.86 | 2.21 |
| 3.95 | 0.87 | 0.78 | 0.78 | 0.77 | 1.09 | 0.76 | 0.82 | 1.56 | 1.56 | 1.30 | 1.26 | 1.60 | 1.58 | 1.25 | 1.32 | 1.32 | 2.04 | 1.40 | 1.57 | 1.07 | 2.30 | 1.18 | 0.78 | 0.89 | 1.38 | 0.85 | 1.64 | 1.99 |
| 4.05 | 0.88 | 0.87 | 0.81 | 0.86 | 1.11 | 0.85 | 0.85 | 0.99 | 1.28 | 1.16 | 1.27 | 1.37 | 1.33 | 1.29 | 1.39 | 1.03 | 1.93 | 1.44 | 1.59 | 0.90 | 2.02 | 1.21 | 0.33 | 0.85 | 0.93 | 0.67 | 1.71 | 1.42 |
| 4.15 | 0.83 | 0.93 | 0.86 | 0.94 | 1.18 | 0.96 | 0.87 | 1.10 | 1.20 | 1.21 | 0.82 | 1.37 | 1.02 | 1.27 | 1.28 | 1.39 | 1.73 | 1.43 | 1.34 | 1.01 | 1.61 | 1.13 | 0.78 | 0.65 | 0.76 | 0.57 | 1.50 | 1.33 |
| 4.25 | 0.82 | 0.97 | 0.84 | 1.05 | 1.18 | 1.05 | 0.84 | 0.82 | 0.99 | 1.28 | 1.50 | 1.15 | 1.29 | 1.16 | 1.26 | 1.16 | 1.71 | 1.22 | 1.39 | 0.96 | 1.36 | 1.06 | 0.67 | 0.56 | 0.95 | 0.54 | 1.41 | 1.40 |
| 4.35 | 0.81 | 1.04 | 0.86 | 1.10 | 1.20 | 1.15 | 0.88 | 0.93 | 1.05 | 1.09 | 1.28 | 1.02 | 1.09 | 0.98 | 1.24 | 1.00 | 1.43 | 1.17 | 1.26 | 0.96 | 1.00 | 1.04 | 0.50 | 0.60 | 0.82 | 0.53 | 1.20 | 1.23 |
| 4.45 | 0.79 | 1.06 | 0.89 | 1.19 | 1.25 | 1.22 | 0.94 | 1.16 | 1.00 | 1.02 | 0.99 | 0.81 | 1.38 | 1.43 | 1.21 | 0.99 | 1.38 | 1.13 | 1.12 | 0.78 | 0.82 | 0.95 | 0.75 | 0.67 | 0.94 | 0.49 | 0.99 | 1.48 |
| 4.55 | 0.80 | 1.16 | 0.92 | 1.25 | 1.20 | 1.30 | 0.92 | 1.04 | 1.21 | 0.95 | 0.98 | 0.82 | 1.24 | 1.21 | 1.21 | 1.24 | 1.30 | 1.11 | 1.06 | 0.78 | 0.72 | 0.91 | 0.59 | 0.60 | 0.81 | 0.50 | 0.99 | 1.52 |
| 4.65 | 0.81 | 1.15 | 0.99 | 1.34 | 1.32 | 1.29 | 0.98 | 0.56 | 0.89 | 1.07 | 0.87 | 0.71 | 1.08 | 1.08 | 1.13 | 0.90 | 1.07 | 1.06 | 1.05 | 0.63 | 0.63 | 0.91 | 0.81 | 0.70 | 0.78 | 0.57 | 0.98 | 1.31 |
| 4.75 | 0.83 | 1.17 | 1.04 | 1.36 | 1.19 | 1.30 | 1.04 | 0.90 | 0.93 | 0.86 | 0.99 | 0.81 | 1.18 | 0.97 | 1.10 | 1.15 | 0.91 | 1.16 | 0.94 | 0.75 | 0.51 | 0.90 | 0.48 | 0.77 | 0.77 | 0.60 | 0.94 | 1.02 |
| 4.85 | 0.85 | 1.19 | 1.05 | 1.40 | 1.13 | 1.27 | 1.10 | 0.75 | 0.87 | 0.78 | 0.75 | 0.65 | 1.21 | 1.16 | 0.96 | 0.99 | 0.90 | 1.20 | 0.85 | 0.62 | 0.51 | 0.75 | 0.52 | 0.76 | 0.93 | 0.62 | 0.75 | 1.18 |
| 4.95 | 0.88 | 1.20 | 1.14 | 1.36 | 1.01 | 1.20 | 1.05 | 0.93 | 0.89 | 0.75 | 0.77 | 0.70 | 0.95 | 0.84 | 1.00 | 1.08 | 0.91 | 1.00 | 0.88 | 0.72 | 0.52 | 0.79 | 0.66 | 0.68 | 0.80 | 0.68 | 0.77 | 1.17 |
| 5.05 | 0.89 | 1.15 | 1.11 | 1.32 | 1.09 | 1.21 | 1.08 | 0.95 | 0.87 | 0.82 | 0.90 | 0.56 | 1.06 | 0.87 | 0.85 | 0.95 | 0.79 | 1.07 | 0.81 | 0.77 | 0.52 | 0.67 | 1.11 | 0.80 | 0.93 | 0.80 | 0.79 | 1.16 |
| 5.15 | 0.94 | 1.18 | 1.18 | 1.28 | 1.01 | 1.16 | 1.13 | 0.76 | 0.80 | 0.81 | 1.02 | 0.66 | 1.02 | 1.07 | 0.94 | 1.04 | 0.71 | 0.90 | 0.78 | 0.84 | 0.51 | 0.86 | 1.07 | 0.77 | 0.93 | 0.87 | 0.78 | 1.25 |
| 5.25 | 0.97 | 1.10 | 1.19 | 1.17 | 1.01 | 1.11 | 1.11 | 0.73 | 0.82 | 0.81 | 0.95 | 0.70 | 1.17 | 0.78 | 0.81 | 0.92 | 0.68 | 0.99 | 0.74 | 0.85 | 0.54 | 0.76 | 1.18 | 0.89 | 0.90 | 0.95 | 0.80 | 0.88 |
| 5.35 | 1.00 | 1.09 | 1.14 | 1.13 | 0.94 | 1.09 | 1.08 | 0.80 | 1.05 | 0.88 | 0.63 | 0.62 | 0.73 | 0.93 | 0.92 | 0.95 | 0.69 | 1.00 | 0.79 | 0.75 | 0.54 | 0.77 | 0.94 | 0.96 | 1.04 | 0.98 | 0.80 | 0.92 |
| 5.45 | 1.05 | 1.02 | 1.14 | 1.07 | 0.96 | 1.04 | 1.11 | 0.77 | 0.94 | 0.84 | 0.88 | 0.72 | 0.93 | 0.93 | 0.86 | 1.12 | 0.66 | 0.81 | 0.77 | 0.96 | 0.58 | 0.76 | 0.64 | 0.97 | 0.91 | 1.08 | 0.75 | 0.92 |
| 5.55 | 1.08 | 1.05 | 1.09 | 1.01 | 0.87 | 1.00 | 1.06 | 0.57 | 0.78 | 0.89 | 0.94 | 0.74 | 0.94 | 0.90 | 0.79 | 0.90 | 0.69 | 0.83 | 0.83 | 0.91 | 0.61 | 0.80 | 0.96 | 1.00 | 0.99 | 1.17 | 0.76 | 0.81 |
| 5.65 | 1.10 | 0.98 | 1.09 | 0.96 | 0.87 | 1.00 | 1.04 | 0.80 | 0.82 | 0.91 | 0.99 | 0.72 | 1.13 | 0.84 | 0.81 | 0.94 | 0.65 | 0.89 | 0.83 | 0.89 | 0.69 | 0.74 | 0.84 | 0.99 | 1.00 | 1.20 | 0.80 | 0.99 |
| 5.75 | 1.10 | 0.98 | 1.09 | 0.91 | 0.91 | 0.97 | 0.97 | 0.81 | 0.84 | 0.95 | 1.16 | 0.87 | 1.15 | 0.87 | 0.85 | 0.96 | 0.72 | 0.89 | 0.88 | 0.99 | 0.76 | 0.81 | 1.22 | 1.01 | 1.01 | 1.41 | 0.81 | 0.87 |
| 5.85 | 1.10 | 0.89 | 1.00 | 0.89 | 0.88 | 0.96 | 1.04 | 0.47 | 0.97 | 0.93 | 0.99 | 0.83 | 1.13 | 0.73 | 0.90 | 0.92 | 0.71 | 0.93 | 0.92 | 1.10 | 0.77 | 0.89 | 1.18 | 1.01 | 0.89 | 1.39 | 0.85 | 0.75 |
| 5.95 | 1.11 | 0.91 | 1.01 | 0.88 | 0.93 | 0.95 | 0.96 | 1.33 | 0.84 | 0.96 | 1.24 | 0.87 | 1.09 | 0.63 | 0.85 | 0.96 | 0.80 | 0.78 | 0.97 | 1.11 | 0.87 | 0.84 | 0.76 | 1.03 | 0.88 | 1.45 | 0.89 | 0.83 |

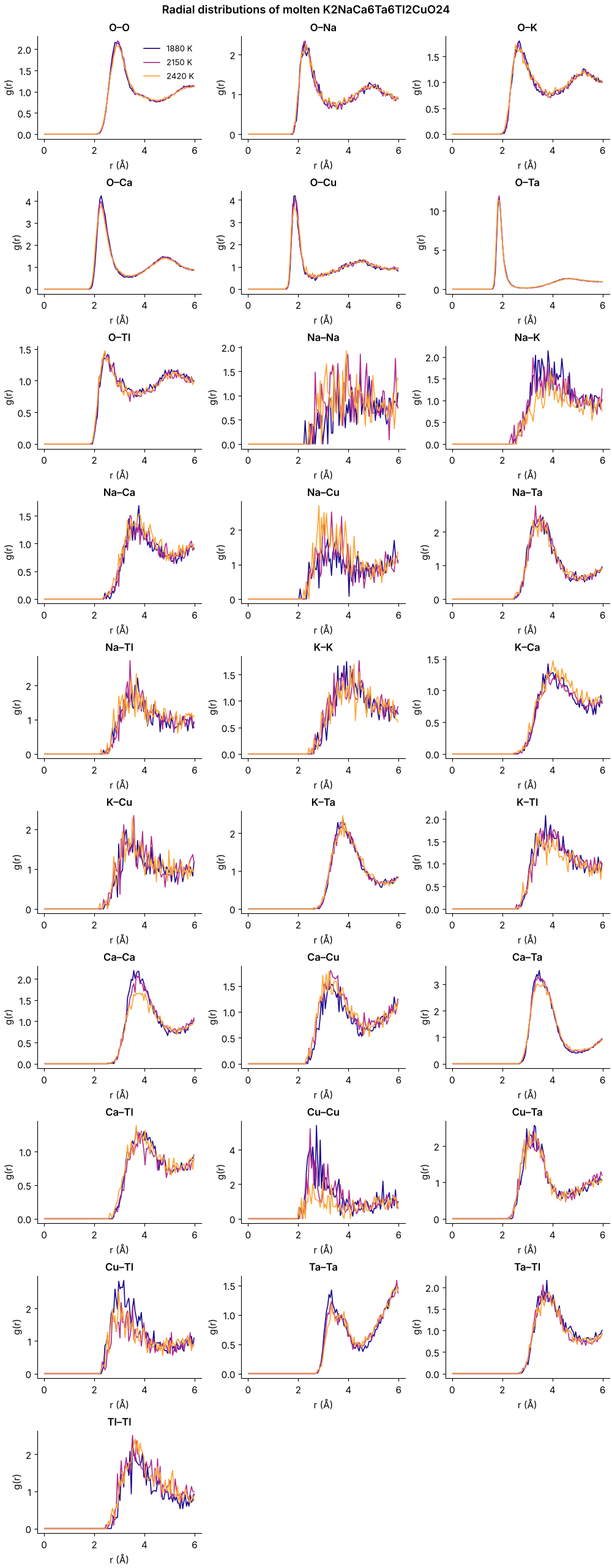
The radial distribution of each pair of elements in molten K2NaCa6Ta6Tl2CuO24, at 1880, 2150 and 2420 K.

The number of neighbours is the integral of 4πr²ρ g(r) out to the minimum after the first peak, on the finer steps. A peak under 0.8 doesn't count, and a pair is left out unless g(r), smoothed, then falls to under 1 and under 0.6 of the peak within the range gathered.

| T (K) | Pair | Peak (Å) | Height | Minimum (Å) | Of the second round the first | Of the first round the second |
| --- | --- | --- | --- | --- | --- | --- |
| 1880 | O–O | 2.83 | 2.2 | 4.55 | 11.41 | 11.41 |
| 2150 | O–O | 2.93 | 2.2 | 4.55 | 10.88 | 10.88 |
| 2420 | O–O | 2.88 | 2.1 | 4.50 | 10.32 | 10.32 |
| 1880 | O–Na | 2.23 | 2.3 | 3.55 | 0.23 | 5.44 |
| 2150 | O–Na | 2.27 | 2.3 | 3.25 | 0.18 | 4.25 |
| 2420 | O–Na | 2.33 | 2.3 | 3.55 | 0.21 | 5.16 |
| 1880 | O–K | 2.68 | 1.8 | 4.00 | 0.59 | 7.10 |
| 2150 | O–K | 2.62 | 1.8 | 3.90 | 0.52 | 6.23 |
| 2420 | O–K | 2.53 | 1.7 | 3.85 | 0.51 | 6.07 |
| 1880 | O–Ca | 2.27 | 4.2 | 3.45 | 1.56 | 6.26 |
| 2150 | O–Ca | 2.27 | 4.0 | 3.50 | 1.53 | 6.14 |
| 2420 | O–Ca | 2.27 | 3.8 | 3.35 | 1.39 | 5.57 |
| 1880 | O–Cu | 1.88 | 4.2 | 2.70 | 0.11 | 2.70 |
| 2150 | O–Cu | 1.88 | 4.1 | 2.70 | 0.11 | 2.66 |
| 2420 | O–Cu | 1.83 | 3.7 | 2.75 | 0.11 | 2.76 |
| 1880 | O–Ta | 1.88 | 11.7 | 3.00 | 1.25 | 4.99 |
| 2150 | O–Ta | 1.88 | 11.9 | 3.00 | 1.20 | 4.82 |
| 2420 | O–Ta | 1.83 | 11.3 | 3.00 | 1.18 | 4.73 |
| 1880 | O–Tl | 2.53 | 1.4 | 3.70 | 0.44 | 5.28 |
| 2150 | O–Tl | 2.43 | 1.5 | 3.45 | 0.33 | 3.91 |
| 2420 | O–Tl | 2.43 | 1.5 | 3.45 | 0.32 | 3.90 |
| 2150 | Na–Na | 3.38 | 1.6 | 3.80 | 0.18 | 0.18 |
| 2150 | Na–K | 3.23 | 2.0 | 5.75 | 1.94 | 0.97 |
| 2420 | Na–K | 3.93 | 1.7 | 5.65 | 1.52 | 0.76 |
| 1880 | Na–Ca | 3.78 | 1.7 | 5.10 | 3.39 | 0.56 |
| 2150 | Na–Ca | 3.43 | 1.5 | 5.20 | 3.40 | 0.57 |
| 2420 | Na–Ca | 3.78 | 1.5 | 5.00 | 3.27 | 0.55 |
| 2150 | Na–Cu | 3.33 | 2.5 | 4.65 | 0.49 | 0.49 |
| 2420 | Na–Cu | 3.03 | 2.5 | 4.95 | 0.70 | 0.70 |
| 1880 | Na–Ta | 3.62 | 2.4 | 5.35 | 4.85 | 0.81 |
| 2150 | Na–Ta | 3.33 | 2.8 | 5.00 | 4.03 | 0.67 |
| 2420 | Na–Ta | 3.62 | 2.4 | 5.10 | 4.13 | 0.69 |
| 1880 | Na–Tl | 3.73 | 2.2 | 5.25 | 1.52 | 0.76 |
| 2150 | Na–Tl | 3.43 | 2.7 | 5.40 | 1.65 | 0.82 |
| 1880 | K–Ca | 3.83 | 1.4 | 5.65 | 4.43 | 1.48 |
| 2420 | K–Ca | 4.03 | 1.5 | 5.60 | 4.44 | 1.48 |
| 1880 | K–Cu | 3.28 | 2.0 | 5.25 | 0.75 | 1.50 |
| 2150 | K–Cu | 3.18 | 2.1 | 4.85 | 0.59 | 1.19 |
| 2420 | K–Cu | 3.53 | 2.3 | 5.75 | 0.96 | 1.91 |
| 1880 | K–Ta | 3.78 | 2.4 | 5.30 | 4.91 | 1.64 |
| 2150 | K–Ta | 3.68 | 2.3 | 5.55 | 5.06 | 1.69 |
| 2420 | K–Ta | 3.78 | 2.5 | 5.45 | 4.92 | 1.64 |
| 1880 | K–Tl | 3.73 | 2.1 | 5.70 | 2.04 | 2.04 |
| 2150 | K–Tl | 3.53 | 1.8 | 5.85 | 2.06 | 2.06 |
| 2420 | K–Tl | 3.38 | 1.7 | 5.50 | 1.60 | 1.60 |
| 1880 | Ca–Ca | 3.58 | 2.2 | 5.35 | 4.84 | 4.84 |
| 2150 | Ca–Ca | 3.68 | 2.1 | 5.30 | 4.48 | 4.48 |
| 2420 | Ca–Ca | 3.83 | 1.7 | 5.30 | 4.06 | 4.06 |
| 1880 | Ca–Cu | 3.33 | 1.5 | 4.50 | 0.40 | 2.39 |
| 2150 | Ca–Cu | 3.28 | 1.8 | 4.55 | 0.44 | 2.67 |
| 2420 | Ca–Cu | 3.23 | 1.8 | 4.85 | 0.51 | 3.09 |
| 1880 | Ca–Ta | 3.48 | 3.5 | 4.95 | 4.81 | 4.81 |
| 2150 | Ca–Ta | 3.43 | 3.3 | 5.15 | 4.87 | 4.87 |
| 2420 | Ca–Ta | 3.62 | 3.0 | 4.85 | 4.41 | 4.41 |
| 1880 | Ca–Tl | 3.68 | 1.3 | 5.10 | 1.09 | 3.26 |
| 2150 | Ca–Tl | 3.88 | 1.3 | 4.95 | 0.86 | 2.58 |
| 1880 | Cu–Cu | 2.58 | 4.2 | 4.20 | 0.57 | 0.57 |
| 1880 | Cu–Ta | 3.28 | 2.6 | 4.45 | 3.01 | 0.50 |
| 2150 | Cu–Ta | 3.23 | 2.4 | 4.65 | 3.03 | 0.51 |
| 2420 | Cu–Ta | 3.33 | 2.4 | 4.30 | 2.64 | 0.44 |
| 1880 | Cu–Tl | 3.18 | 2.9 | 4.90 | 1.55 | 0.78 |
| 2150 | Cu–Tl | 3.08 | 2.2 | 5.25 | 1.35 | 0.68 |
| 2420 | Cu–Tl | 2.98 | 2.5 | 4.75 | 1.06 | 0.53 |
| 1880 | Ta–Ta | 3.33 | 1.4 | 4.60 | 1.71 | 1.71 |
| 2150 | Ta–Ta | 3.33 | 1.2 | 4.55 | 1.52 | 1.52 |
| 2420 | Ta–Ta | 3.33 | 1.2 | 4.55 | 1.49 | 1.49 |
| 1880 | Ta–Tl | 3.78 | 2.2 | 5.30 | 1.55 | 4.65 |
| 2150 | Ta–Tl | 3.62 | 2.1 | 5.55 | 1.55 | 4.66 |
| 2420 | Ta–Tl | 3.88 | 1.9 | 5.00 | 1.19 | 3.56 |
| 1880 | Tl–Tl | 3.53 | 2.3 | 5.45 | 1.70 | 1.70 |
| 2150 | Tl–Tl | 3.53 | 2.5 | 5.50 | 1.95 | 1.95 |
| 2420 | Tl–Tl | 3.62 | 2.4 | 5.85 | 2.23 | 2.23 |

### Diffusion

The mean squared displacement of O, in Å²:

| Time (ps) | 1880 K | 2150 K | 2420 K |
| --- | --- | --- | --- |
| 0.1 | 0.50 | 0.61 | 0.74 |
| 0.2 | 0.87 | 1.13 | 1.40 |
| 0.3 | 1.17 | 1.57 | 1.97 |
| 0.4 | 1.42 | 1.96 | 2.49 |
| 0.7 | 2.03 | 2.93 | 3.84 |
| 1.2 | 2.87 | 4.32 | 5.81 |
| 1.9 | 3.89 | 6.11 | 8.18 |
| 3.1 | 5.48 | 8.88 | 11.65 |
| 5.0 | 7.69 | 12.77 | 16.66 |
| 7.5 | 10.43 | 17.41 | 22.81 |
| 10.0 | 12.86 | 21.69 | 28.91 |
| 12.5 | 15.29 | 25.85 | 35.09 |
| 15.0 | 17.49 | 29.85 | 40.74 |
| 17.5 | 19.50 | 34.76 | 46.47 |
| 20.0 | 21.67 | 38.92 | 51.96 |

The mean squared displacement of Na, in Å²:

| Time (ps) | 1880 K | 2150 K | 2420 K |
| --- | --- | --- | --- |
| 0.1 | 1.05 | 1.20 | 1.41 |
| 0.2 | 1.83 | 2.23 | 2.69 |
| 0.3 | 2.37 | 2.98 | 3.68 |
| 0.4 | 2.86 | 3.66 | 4.61 |
| 0.7 | 4.07 | 5.47 | 7.31 |
| 1.2 | 5.82 | 8.29 | 11.94 |
| 1.9 | 8.28 | 11.90 | 18.31 |
| 3.1 | 12.30 | 17.97 | 29.92 |
| 5.0 | 18.64 | 28.11 | 48.51 |
| 7.5 | 26.30 | 42.06 | 75.82 |
| 10.0 | 34.55 | 55.04 | 104.95 |
| 12.5 | 43.81 | 67.22 | 134.30 |
| 15.0 | 56.63 | 80.06 | 166.22 |
| 17.5 | 68.44 | 94.63 | 192.87 |
| 20.0 | 81.07 | 109.52 | 218.90 |

The mean squared displacement of K, in Å²:

| Time (ps) | 1880 K | 2150 K | 2420 K |
| --- | --- | --- | --- |
| 0.1 | 0.80 | 0.94 | 1.07 |
| 0.2 | 1.68 | 2.08 | 2.38 |
| 0.3 | 2.24 | 2.91 | 3.32 |
| 0.4 | 2.69 | 3.62 | 4.11 |
| 0.7 | 3.87 | 5.56 | 6.28 |
| 1.2 | 5.55 | 8.46 | 9.44 |
| 1.9 | 7.71 | 12.37 | 14.11 |
| 3.1 | 10.93 | 18.99 | 22.33 |
| 5.0 | 14.81 | 28.59 | 35.10 |
| 7.5 | 20.08 | 42.00 | 50.97 |
| 10.0 | 24.96 | 55.30 | 65.48 |
| 12.5 | 30.65 | 67.57 | 83.09 |
| 15.0 | 36.50 | 82.63 | 97.11 |
| 17.5 | 42.26 | 95.47 | 113.27 |
| 20.0 | 49.90 | 108.24 | 124.80 |

The mean squared displacement of Ca, in Å²:

| Time (ps) | 1880 K | 2150 K | 2420 K |
| --- | --- | --- | --- |
| 0.1 | 0.44 | 0.54 | 0.65 |
| 0.2 | 0.68 | 0.89 | 1.11 |
| 0.3 | 0.87 | 1.18 | 1.51 |
| 0.4 | 1.04 | 1.45 | 1.89 |
| 0.7 | 1.46 | 2.15 | 2.92 |
| 1.2 | 2.03 | 3.23 | 4.51 |
| 1.9 | 2.80 | 4.66 | 6.66 |
| 3.1 | 4.04 | 7.09 | 10.18 |
| 5.0 | 5.74 | 11.22 | 15.53 |
| 7.5 | 7.93 | 16.49 | 22.43 |
| 10.0 | 10.11 | 21.76 | 30.09 |
| 12.5 | 12.35 | 27.13 | 38.76 |
| 15.0 | 14.05 | 32.04 | 46.23 |
| 17.5 | 16.51 | 37.43 | 54.74 |
| 20.0 | 18.54 | 42.61 | 60.85 |

The mean squared displacement of Cu, in Å²:

| Time (ps) | 1880 K | 2150 K | 2420 K |
| --- | --- | --- | --- |
| 0.1 | 0.47 | 0.56 | 0.65 |
| 0.2 | 1.06 | 1.31 | 1.56 |
| 0.3 | 1.45 | 1.85 | 2.30 |
| 0.4 | 1.78 | 2.32 | 2.98 |
| 0.7 | 2.65 | 3.60 | 4.88 |
| 1.2 | 3.93 | 5.55 | 7.91 |
| 1.9 | 5.45 | 8.37 | 12.11 |
| 3.1 | 8.26 | 13.03 | 19.78 |
| 5.0 | 12.94 | 20.50 | 30.63 |
| 7.5 | 17.93 | 30.90 | 43.12 |
| 10.0 | 22.59 | 40.96 | 57.26 |
| 12.5 | 26.97 | 47.82 | 69.21 |
| 15.0 | 33.13 | 57.26 | 81.10 |
| 17.5 | 36.79 | 62.96 | 92.42 |
| 20.0 | 44.84 | 65.12 | 102.32 |

The mean squared displacement of Ta, in Å²:

| Time (ps) | 1880 K | 2150 K | 2420 K |
| --- | --- | --- | --- |
| 0.1 | 0.15 | 0.18 | 0.21 |
| 0.2 | 0.38 | 0.46 | 0.55 |
| 0.3 | 0.56 | 0.71 | 0.87 |
| 0.4 | 0.68 | 0.91 | 1.15 |
| 0.7 | 0.99 | 1.40 | 1.87 |
| 1.2 | 1.39 | 2.09 | 2.94 |
| 1.9 | 1.87 | 3.02 | 4.31 |
| 3.1 | 2.64 | 4.52 | 6.45 |
| 5.0 | 3.71 | 6.82 | 9.76 |
| 7.5 | 5.14 | 9.69 | 14.18 |
| 10.0 | 6.44 | 12.47 | 18.34 |
| 12.5 | 7.90 | 14.84 | 22.49 |
| 15.0 | 9.01 | 17.47 | 26.31 |
| 17.5 | 10.39 | 20.42 | 29.77 |
| 20.0 | 11.68 | 22.08 | 33.25 |

The mean squared displacement of Tl, in Å²:

| Time (ps) | 1880 K | 2150 K | 2420 K |
| --- | --- | --- | --- |
| 0.1 | 0.22 | 0.24 | 0.26 |
| 0.2 | 0.72 | 0.81 | 0.89 |
| 0.3 | 1.32 | 1.51 | 1.65 |
| 0.4 | 1.90 | 2.22 | 2.43 |
| 0.7 | 3.32 | 4.17 | 4.52 |
| 1.2 | 5.05 | 6.86 | 7.40 |
| 1.9 | 7.20 | 10.43 | 10.90 |
| 3.1 | 10.68 | 16.21 | 16.75 |
| 5.0 | 15.65 | 24.22 | 26.06 |
| 7.5 | 22.34 | 34.29 | 37.61 |
| 10.0 | 28.40 | 43.95 | 49.01 |
| 12.5 | 35.30 | 53.11 | 58.23 |
| 15.0 | 41.46 | 62.47 | 65.71 |
| 17.5 | 48.37 | 74.77 | 72.79 |
| 20.0 | 55.53 | 85.66 | 82.17 |

D is a sixth of the slope between a tenth and four tenths of the run, with an error from resampling the atoms. The table has it in 10⁻⁵ cm²/s, which is a tenth of an Å²/ps.

| Element | 1880 K | 2150 K | 2420 K |
| --- | --- | --- | --- |
| O | 1.54 ± 0.09 | 2.89 ± 0.15 | 3.93 ± 0.22 |
| Na | 6.99 ± 0.96 | 8.91 ± 2.67 | 19.20 ± 4.18 |
| K | 3.84 ± 0.66 | 8.89 ± 1.16 | 10.13 ± 1.34 |
| Ca | 1.42 ± 0.18 | 3.48 ± 0.37 | 5.16 ± 0.50 |
| Cu | 3.43 ± 0.77 | 5.10 ± 1.02 | 8.04 ± 1.51 |
| Ta | 0.88 ± 0.10 | 1.72 ± 0.14 | 2.61 ± 0.23 |
| Tl | 4.40 ± 0.99 | 6.76 ± 1.07 | 6.08 ± 0.69 |

### Ionic conductivity

If the ions moved independently with their nominal charges, σ would be Σ N q² D / (V kT), which is 16.02 S/cm when q is in e, D in Å²/ps, V in Å³ and kT in eV. At 1880 K that is 16.02 × (192 × 2² × 0.1541 + 8 × 1² × 0.6992 + 16 × 1² × 0.3837 + 48 × 2² × 0.1416 + 8 × 1² × 0.3427 + 48 × 5² × 0.0881 + 16 × 1² × 0.4399)/(6294 × 0.1620) = 4.29 S/cm. Ions that are bound in a complex move together and carry less. So the second value uses the growth of the squared total dipole, Σ q r, between 1 and 3 ps, in the place of 6 t Σ N q² D. Its error is from five blocks.

| T (K) | Independent (S/cm) | Dipole's growth over 6 t V (e²/Å ps) | Together (S/cm) |
| --- | --- | --- | --- |
| 1880 | 4.29 ± 0.22 | 2.01e-2 ± 5.69e-3 | 1.99 ± 0.56 |
| 2150 | 6.88 ± 0.29 | 2.90e-2 ± 1.04e-2 | 2.51 ± 0.90 |
| 2420 | 8.63 ± 0.39 | 3.11e-2 ± 1.08e-2 | 2.39 ± 0.83 |

### Viscosity

The viscosity is V/kT times the integral of a shear stress's correlation with itself. Five independent shear stresses were followed, each in two halves of the run, and the error is the standard error of those ten. The table has the integral in mPa s against its upper limit.

| Limit (ps) | 1880 K | 2150 K | 2420 K |
| --- | --- | --- | --- |
| 0.2 | 2.32 ± 0.17 | 2.03 ± 0.13 | 1.85 ± 0.10 |
| 0.4 | 3.14 ± 0.28 | 2.80 ± 0.23 | 2.33 ± 0.15 |
| 0.6 | 3.72 ± 0.40 | 3.23 ± 0.36 | 2.69 ± 0.21 |
| 0.8 | 4.18 ± 0.49 | 3.49 ± 0.44 | 2.93 ± 0.25 |
| 1.0 | 4.54 ± 0.59 | 3.71 ± 0.52 | 3.06 ± 0.28 |
| 1.2 | 4.79 ± 0.68 | 3.78 ± 0.59 | 3.23 ± 0.28 |
| 1.4 | 4.97 ± 0.77 | 3.94 ± 0.66 | 3.32 ± 0.30 |
| 1.6 | 5.12 ± 0.89 | 4.14 ± 0.76 | 3.50 ± 0.34 |
| 1.8 | 5.32 ± 1.00 | 4.35 ± 0.90 | 3.56 ± 0.37 |
| 2.0 | 5.45 ± 1.11 | 4.56 ± 1.03 | 3.58 ± 0.41 |
| 2.2 | 5.64 ± 1.20 | 4.76 ± 1.17 | 3.69 ± 0.44 |
| 2.4 | 5.89 ± 1.31 | 5.08 ± 1.29 | 3.73 ± 0.47 |
| 2.6 | 6.03 ± 1.41 | 5.33 ± 1.40 | 3.67 ± 0.48 |
| 2.8 | 6.28 ± 1.47 | 5.49 ± 1.49 | 3.66 ± 0.47 |
| 3.0 | 6.51 ± 1.55 | 5.60 ± 1.57 | 3.61 ± 0.47 |
| 3.2 | 6.66 ± 1.65 | 5.57 ± 1.64 | 3.56 ± 0.47 |
| 3.4 | 6.91 ± 1.75 | 5.69 ± 1.74 | 3.37 ± 0.47 |
| 3.6 | 7.04 ± 1.82 | 5.96 ± 1.85 | 3.23 ± 0.49 |
| 3.8 | 7.14 ± 1.92 | 6.22 ± 1.96 | 3.22 ± 0.54 |
| 4.0 | 7.13 ± 1.98 | 6.42 ± 2.04 | 3.10 ± 0.58 |

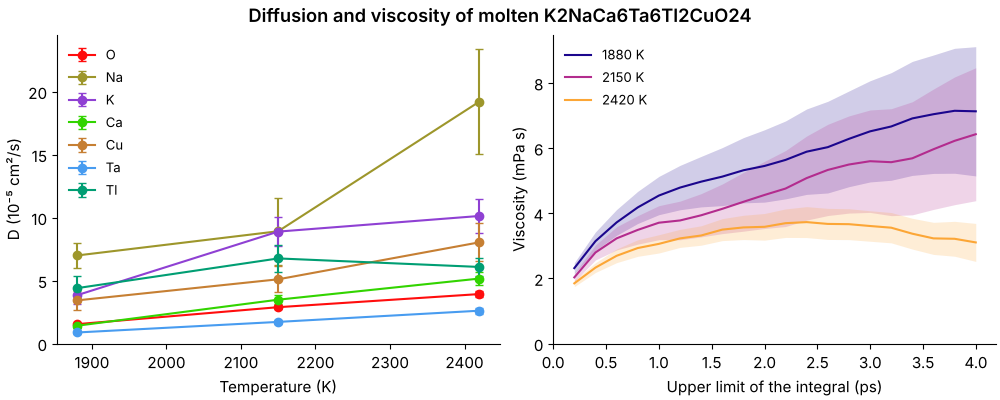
Each element's diffusion coefficient in molten K2NaCa6Ta6Tl2CuO24 against temperature (left), and the Green–Kubo integral of its shear stress with its standard error (right). Its noise grows with the limit, so a viscosity is read from the first stretch that rises by under 15%, if there is one, and leaves out any later drift.

Noise grows with the limit, so the value taken is the mean over the first stretch, from 0.6, 1, 1.4 or 2 ps to twice that, in which the integral rises by under 15%. Half that stretch's change is added to its error in quadrature. Failing such a stretch the last is used, and gives only a lower limit if the rise is larger than the error. At 1880 K it is 6.43 ± 1.77 mPa s, from 2 to 4 ps. At 2150 K it is 5.52 ± 1.82 mPa s, from 2 to 4 ps. At 2420 K it is 3.59 ± 0.45 mPa s, from 1.4 to 2.8 ps.

## NMR shieldings of K2NaCa6Ta6Tl2CuO24, polymorph S98

A magnetic field drives currents in the electrons, whose own field at a nucleus is −σB. The shielding tensor σ has principal values σ₁₁ ≤ σ₂₂ ≤ σ₃₃. Their mean is the isotropic shielding, which places a line under fast spinning. The span σ₃₃ − σ₁₁ and the skew, 3(mean − σ₂₂)/span, give the shape of a powder's line at rest. A spectrum shows shifts and not shieldings, δ = σ(reference) − σ, so each reference here is calculated too.

VASP finds the currents by linear response with gauge-including projectors (GIPAW), at a cutoff of 600 eV and with scalar relativity. It has that response neither for hybrids nor with the kinetic-energy density, so the functional is r²SCAN-L, the form of r²SCAN that takes the density's Laplacian in its place, on the structures as r²SCAN+rVV10 relaxed them. Its gaps are too narrow, which tends to stretch the differences between sites. The k-meshes are moved off Γ, which makes them converge faster, and each crystal is run on two. Their difference is the error bar, which leaves out the functional's error, vibrations and spin–orbit coupling. That last omission matters at and beside Ta, Tl.

VASP lists each atom's tensor without and with the field of the sample's own magnetisation. The first is used here, and that field is added for a sphere from the valence electrons' susceptibility, since spherical cores add nothing to another nucleus's isotropic shielding. VASP has two approximations to that susceptibility, and this is the one called vGv, whereas its own second column takes pGv. The tensors are then averaged over the crystal's symmetry, of which VASP may use only a part.

Polymorph S98 has the space group P1 and 42 atoms in its cell.

For reference, Ca4Ta2O9, KTaO3, NaTaO3, Tl2O and Cu2O are relaxed in the same way and put through the same calculation. They made up the lowest mixture of competing phases at 0 K in the learned potential of the structure search. DFT may favour another mixture, so a sample that split could hold other phases, with other spectra.

### K2NaCa6Ta6Tl2CuO24, polymorph S98

Within 0.02 Å its space group is P1, and its cell of 42 atoms has these vectors in Å, which fix x, y and z: a₁ = (6.7174, 0.0000, 0.0000); a₂ = (-0.0050, 9.8008, 0.0000); a₃ = (-0.0794, -4.8564, 8.5684). Each atom's number in VASP's tables for this cell (a supercell has its own), its site and its fractional coordinates are:

```
  1 O1    0.43853 0.55284 0.75280
  2 O2    0.44760 0.24744 0.79114
  3 O3    0.44864 0.19552 0.45347
  4 O4    0.20983 0.56044 0.02197
  5 O5    0.87106 0.28791 0.82154
  6 O6    0.87917 0.55104 0.72595
  7 O7    0.20621 0.97957 0.53697
  8 O8    0.21783 0.45080 0.44376
  9 O9    0.87784 0.15680 0.47103
 10 O10   0.87272 0.77681 0.64703
 11 O11   0.87884 0.87126 0.22423
 12 O12   0.87803 0.34114 0.11637
 13 O13   0.61599 0.48203 0.48251
 14 O14   0.61818 0.97539 0.51798
 15 O15   0.62306 0.53072 0.00547
 16 O16   0.47570 0.34379 0.14679
 17 O17   0.45547 0.85234 0.19869
 18 O18   0.45810 0.80306 0.66514
 19 O19   0.20581 0.04209 0.83256
 20 O20   0.64601 0.78855 0.92301
 21 O21   0.64590 0.08017 0.86462
 22 O22   0.20517 0.79176 0.94990
 23 O23   0.64110 0.12472 0.21543
 24 O24   0.22819 0.15696 0.20638
 25 Na1   0.17580 0.31271 0.97897
 26 K1    0.15891 0.33491 0.66268
 27 K2    0.92909 0.01942 0.01631
 28 Ca1   0.66209 0.33796 0.66081
 29 Ca2   0.42694 0.99985 0.99652
 30 Ca3   0.91497 0.65645 0.98891
 31 Ca4   0.16620 0.67399 0.67902
 32 Ca5   0.91395 0.02030 0.66902
 33 Ca6   0.16790 0.01363 0.32647
 34 Cu1   0.02714 0.38982 0.28913
 35 Ta1   0.40788 0.01794 0.68623
 36 Ta2   0.67212 0.66910 0.69268
 37 Ta3   0.67830 0.01770 0.33967
 38 Ta4   0.43605 0.30430 0.32633
 39 Ta5   0.40922 0.67111 0.98411
 40 Ta6   0.67369 0.31130 0.97051
 41 Tl1   0.29345 0.65104 0.31546
 42 Tl2   0.76722 0.64252 0.34129
```

| Site | Atoms in the cell | Neighbours (within 1.2 times either atom's nearest, as they are or scaled by covalent radii, with no atom but hydrogen between; a cation among anions lists only those) |
| --- | --- | --- |
| O1 | 1 | 2 Ta at 1.99–2.19 Å; 2 Ca at 2.38–2.47 Å; 1 K at 2.64 Å |
| O2 | 1 | 2 Ta at 1.98–2.16 Å; 1 Ca at 2.38 Å; 1 Na at 2.46 Å; 1 K at 2.67 Å |
| O3 | 1 | 2 Ta at 2.01–2.19 Å; 2 Ca at 2.31–2.46 Å; 1 K at 2.68 Å |
| O4 | 1 | 1 Ta at 1.87 Å; 1 Na at 2.26 Å; 1 Ca at 2.28 Å; 1 Tl at 2.63 Å; 1 K at 3.13 Å |
| O5 | 1 | 1 Ta at 1.91 Å; 2 Ca at 2.31–2.33 Å; 1 Na at 2.50 Å; 1 K at 2.68 Å |
| O6 | 1 | 1 Ta at 1.94 Å; 3 Ca at 2.28–2.44 Å; 1 K at 2.67 Å |
| O7 | 1 | 1 Ta at 1.89 Å; 2 Ca at 2.27–2.29 Å; 1 Tl at 2.93 Å; 1 K at 3.09 Å |
| O8 | 1 | 1 Cu at 1.84 Å; 1 Ta at 1.98 Å; 1 Ca at 2.30 Å; 1 Tl at 2.86 Å; 1 K at 2.92 Å |
| O9 | 1 | 1 Ta at 1.89 Å; 2 Ca at 2.35–2.42 Å; 1 K at 2.62 Å |
| O10 | 1 | 1 Ta at 1.90 Å; 2 Ca at 2.30 Å; 1 Tl at 2.71 Å |
| O11 | 1 | 1 Ta at 1.89 Å; 2 Ca at 2.25–2.30 Å; 1 K at 3.06 Å; 1 Tl at 3.08 Å |
| O12 | 1 | 1 Cu at 1.82 Å; 1 Ta at 1.89 Å; 1 Na at 2.36 Å; 1 Tl at 2.79 Å; 1 K at 2.82 Å |
| O13 | 1 | 2 Ta at 2.01–2.05 Å; 1 Ca at 2.76 Å; 1 Tl at 2.76 Å |
| O14 | 1 | 2 Ta at 2.04–2.07 Å; 1 Ca at 2.38 Å; 1 Tl at 3.02 Å |
| O15 | 1 | 2 Ta at 2.03–2.07 Å; 1 Ca at 2.36 Å; 1 Tl at 3.07 Å |
| O16 | 1 | 2 Ta at 2.01–2.09 Å; 1 Na at 2.52 Å; 2 Tl at 2.90–3.24 Å |
| O17 | 1 | 2 Ta at 2.00–2.13 Å; 1 Ca at 2.43 Å; 1 Tl at 2.94 Å |
| O18 | 1 | 2 Ta at 2.04–2.05 Å; 1 Ca at 2.37 Å |
| O19 | 1 | 1 Ta at 1.92 Å; 1 Na at 2.32 Å; 2 Ca at 2.37–2.47 Å; 1 K at 2.69 Å |
| O20 | 1 | 2 Ta at 1.98–2.22 Å; 2 Ca at 2.35–2.48 Å; 1 K at 2.74 Å |
| O21 | 1 | 2 Ta at 1.98–2.22 Å; 2 Ca at 2.35–2.50 Å; 1 K at 2.65 Å |
| O22 | 1 | 1 Ta at 1.94 Å; 3 Ca at 2.34–2.49 Å; 1 K at 2.73 Å |
| O23 | 1 | 2 Ta at 1.98–2.08 Å; 1 Ca at 2.36 Å; 1 K at 2.59 Å |
| O24 | 1 | 1 Ta at 1.93 Å; 2 Ca at 2.28–2.31 Å; 1 K at 2.61 Å |
| Na1 | 1 | 6 O at 2.26–2.52 Å |
| K1 | 1 | 9 O at 2.62–3.13 Å |
| K2 | 1 | 8 O at 2.59–3.06 Å |
| Ca1 | 1 | 6 O at 2.31–2.38 Å; 1 O at 2.76 Å |
| Ca2 | 1 | 6 O at 2.31–2.38 Å |
| Ca3 | 1 | 6 O at 2.25–2.49 Å |
| Ca4 | 1 | 6 O at 2.30–2.47 Å |
| Ca5 | 1 | 6 O at 2.29–2.50 Å |
| Ca6 | 1 | 6 O at 2.27–2.46 Å |
| Cu1 | 1 | 2 O at 1.82–1.84 Å |
| Ta1 | 1 | 6 O at 1.89–2.22 Å |
| Ta2 | 1 | 6 O at 1.90–2.19 Å |
| Ta3 | 1 | 6 O at 1.89–2.19 Å |
| Ta4 | 1 | 6 O at 1.93–2.08 Å |
| Ta5 | 1 | 6 O at 1.87–2.22 Å |
| Ta6 | 1 | 6 O at 1.89–2.16 Å |
| Tl1 | 1 | 5 O at 2.63–2.94 Å |
| Tl2 | 1 | 7 O at 2.71–3.24 Å |

The main mesh makes the crystal repeat after at least 13.4 Å, with 8 k-points. On it r²SCAN-L's least direct gap is 2.25 eV. VASP's susceptibility, in 10⁻⁶ cm³ per mole of cells, and its tensors, in ppm, are:

```
Approximate magnetic susceptibility, vGv (10^-6 cm^3/mole)
     1       -241.914971         -2.268156          0.597772
     2         -2.287187       -193.785099        -28.761330
     3          0.977409        -28.688365       -174.081513

CSA tensor (J. Mason, Solid State Nucl. Magn. Reson. 2, 285 (1993))
  for chemical shielding  (including the isotropic core contribution)
  BDIR labels direction of applied magnetic field (i.e. B0)
  For BDIR==1, B0 along x-axis, etc.
  Induced field listed along cartesian directions for each BDIR
 ------------------------------------------------------------------------------------------
                 EXCLUDING G=0 CONTRIBUTION              INCLUDING G=0 CONTRIBUTION
 ------------------------------------------------------------------------------------------
  ion  BDIR            X           Y           Z                X           Y           Z
          (   iso_shield        span        skew ) (   iso_shield        span        skew )
 ------------------------------------------------------------------------------------------
    1     1     -60.4437    -77.2401      0.1712         -51.1047    -77.1821      0.1564
          2     -82.7643    -58.1554     23.6215         -82.7174    -49.1846     24.0073
          3     -30.6750    -16.4417    -63.0926         -30.7104    -16.1041    -54.5675
          (     -60.5639    162.9950      0.0676 ) (     -51.6189    162.9124      0.0775 )
    2     1     -84.0732     42.6544    -62.6813         -74.7342     42.7124    -62.6961
          2      69.1281    -33.2176     26.2696          69.1749    -24.2469     26.6554
          3     -52.0417      8.7501    -77.9325         -52.0771      9.0877    -69.4073
          (     -65.0744    168.2335     -0.4198 ) (     -56.1295    168.4352     -0.4211 )
    3     1     -41.7548     55.4780     67.6546         -32.4159     55.5359     67.6398
          2      28.8674    -81.4013     19.1434          28.9143    -72.4305     19.5292
          3      63.5090     14.0011    -52.8273          63.4736     14.3388    -44.3022
          (     -58.6611    156.7147      0.5560 ) (     -49.7162    156.6771      0.5649 )
    4     1    -133.5661    152.8480    -26.7692        -124.2272    152.9060    -26.7840
          2     173.9929   -156.0415    -38.7955         174.0398   -147.0707    -38.4097
          3     -39.4057    -27.0257   -215.3628         -39.4411    -26.6880   -206.8377
          (    -168.3235    336.5804      0.4988 ) (    -159.3785    336.5936      0.5016 )
    5     1    -156.9505     11.7250    -92.4246        -147.6115     11.7830    -92.4394
          2      25.7928   -196.7400    -43.6203          25.8397   -187.7692    -43.2345
          3    -134.6491    -56.5092   -110.4890        -134.6845    -56.1715   -101.9638
          (    -154.7265    251.2848      0.5892 ) (    -145.7815    250.9162      0.5896 )
    6     1    -116.8586    -59.8087     38.8653        -107.5196    -59.7507     38.8505
          2     -90.7692    -87.6067     -5.3524         -90.7223    -78.6360     -4.9666
          3      30.2553     -0.3558   -212.9305          30.2199     -0.0181   -204.4053
          (    -139.1319    205.9181      0.4013 ) (    -130.1870    206.3335      0.3958 )
    7     1    -186.8993    -65.1969    153.7590        -177.5604    -65.1389    153.7441
          2     -51.1297   -193.5336     -3.5306         -51.0828   -184.5628     -3.1448
          3     173.6213    -10.2880   -125.4084         173.5860     -9.9503   -116.8833
          (    -168.6138    353.7561      0.1833 ) (    -159.6688    353.5378      0.1817 )
    8     1     -87.8914    -31.1606   -193.4614         -78.5525    -31.1027   -193.4762
          2     -83.2822    109.3032     -7.9886         -83.2353    118.2739     -7.6028
          3    -227.5328     19.0927     54.7548        -227.5681     19.4304     63.2799
          (      25.3888    463.3891     -0.4902 ) (      34.3338    463.3104     -0.4887 )
    9     1    -142.9847     72.5379     99.0465        -133.6457     72.5958     99.0317
          2     104.5255   -255.2255     99.2180         104.5724   -246.2548     99.6038
          3     127.6424     91.0173   -141.1411         127.6070     91.3550   -132.6160
          (    -179.7838    344.8937      0.6558 ) (    -170.8388    345.3371      0.6544 )
   10     1    -150.0870    161.8364    -25.7735        -140.7480    161.8943    -25.7883
          2     146.7417   -115.0116    -28.7502         146.7886   -106.0408    -28.3643
          3     -41.7528    -26.4447   -193.1853         -41.7882    -26.1070   -184.6601
          (    -152.7613    319.3649      0.4526 ) (    -143.8163    319.3521      0.4551 )
   11     1    -165.2395    -87.2087   -141.9562        -155.9005    -87.1508   -141.9710
          2    -110.7356   -147.6452     64.7000        -110.6887   -138.6744     65.0858
          3    -131.9774     52.8440   -157.5465        -132.0128     53.1817   -149.0214
          (    -156.8104    348.0059      0.4235 ) (    -147.8654    348.0443      0.4270 )
   12     1     -24.7278    -54.5334    122.5612         -15.3889    -54.4754    122.5463
          2      -4.9299     13.7155      7.0360          -4.8830     22.6862      7.4218
          3      73.9083     21.5192    -37.4984          73.8729     21.8568    -28.9733
          (     -16.1703    205.9900     -0.4876 ) (      -7.2253    205.9812     -0.4904 )
   13     1    -161.8619     23.5353     73.5934        -152.5229     23.5933     73.5786
          2      34.4705   -142.4245     70.6794          34.5174   -133.4538     71.0653
          3      76.2766     94.0060    -44.5974          76.2412     94.3437    -36.0722
          (    -116.2946    237.4655      0.8108 ) (    -107.3496    237.5475      0.8106 )
   14     1     -98.4991      9.1264    -61.4459         -89.1601      9.1844    -61.4607
          2      19.4397    -90.4765    -43.9440          19.4866    -81.5057    -43.5582
          3     -76.1858    -22.2841    -57.6271         -76.2211    -21.9464    -49.1020
          (     -82.2009    157.6623      0.3747 ) (     -73.2559    157.2622      0.3729 )
   15     1     -92.7389    -27.7882      9.1207         -83.4000    -27.7302      9.1059
          2     -62.9788     -9.5121      3.6313         -62.9319     -0.5413      4.0171
          3      10.3178     25.0782   -125.4328          10.2824     25.4159   -116.9077
          (     -75.8946    146.5536      0.5608 ) (     -66.9496    146.9821      0.5541 )
   16     1    -152.5135      8.9177    -56.1939        -143.1745      8.9756    -56.2087
          2      36.7982    -61.0385   -141.2720          36.8451    -52.0677   -140.8862
          3     -92.3122    -95.8639     -6.4177         -92.3476    -95.5262      2.1074
          (     -73.3232    300.9523      0.6199 ) (     -64.3783    300.1835      0.6190 )
   17     1    -108.0607     -9.5590     16.2055         -98.7218     -9.5010     16.1907
          2       4.6459    -92.6421     41.2689           4.6928    -83.6714     41.6547
          3      51.1066     71.7200    -12.8343          51.0712     72.0577     -4.3092
          (     -71.1791    158.7021      0.5549 ) (     -62.2341    158.7646      0.5524 )
   18     1     -82.0924    -47.3966     12.3415         -72.7535    -47.3387     12.3267
          2     -61.2673     -7.5448     -1.6190         -61.2204      1.4259     -1.2332
          3      11.8575     18.2247   -113.6612          11.8222     18.5624   -105.1360
          (     -67.7661    147.9360      0.6039 ) (     -58.8212    148.2349      0.5995 )
   19     1     -95.4729     20.4193    -88.8526         -86.1339     20.4773    -88.8675
          2      38.3531   -203.3351    -87.1033          38.4000   -194.3643    -86.7175
          3    -130.0360    -95.0147   -108.2276        -130.0714    -94.6770    -99.7024
          (    -135.6785    305.0760      0.4155 ) (    -126.7336    304.6899      0.4168 )
   20     1     -78.3907    -78.8152      8.7592         -69.0518    -78.7572      8.7444
          2     -75.0154    -57.9415     30.1623         -74.9685    -48.9708     30.5481
          3     -26.4063     -7.0246    -48.2540         -26.4416     -6.6870    -39.7289
          (     -61.5288    158.6415     -0.1860 ) (     -52.5838    158.5951     -0.1764 )
   21     1     -66.7166     43.1133    -84.5350         -57.3776     43.1712    -84.5498
          2      55.7479    -60.7019      5.6569          55.7948    -51.7311      6.0427
          3     -69.0955     -2.1887    -66.7042         -69.1309     -1.8510    -58.1790
          (     -64.7075    182.7353     -0.0628 ) (     -55.7626    182.8384     -0.0664 )
   22     1    -120.1235    -45.0268     37.8501        -110.7845    -44.9688     37.8353
          2     -89.1257    -56.8708     -7.8915         -89.0788    -47.9000     -7.5057
          3      33.3920     -7.4049   -191.0178          33.3566     -7.0672   -182.4927
          (    -122.6707    198.3216      0.3896 ) (    -113.7257    198.6164      0.3843 )
   23     1     -88.5882     29.7160     75.1589         -79.2493     29.7740     75.1440
          2       4.3435   -105.3814     15.4871           4.3904    -96.4106     15.8730
          3      73.6539     18.4446   -117.2852          73.6185     18.7822   -108.7601
          (    -103.7516    158.3709      0.1573 ) (     -94.8066    158.6372      0.1587 )
   24     1    -145.0027     64.2158     39.3725        -135.6637     64.2738     39.3577
          2      66.8312   -199.8317     14.8616          66.8781   -190.8610     15.2474
          3     178.5197    107.5731    -41.8338         178.4844    107.9108    -33.3087
          (    -128.8894    301.0773      0.6983 ) (    -119.9445    300.9421      0.7007 )
   25     1     543.9591     -2.5531      5.6891         553.2981     -2.4952      5.6742
          2      -4.4544    568.1432      9.5530          -4.4075    577.1140      9.9388
          3       2.5839     10.4332    549.1418           2.5486     10.7709    557.6669
          (     553.7480     33.3597      0.3768 ) (     562.6930     33.6180      0.3889 )
   26     1    1182.2996      3.7504     -1.6409        1191.6386      3.8083     -1.6558
          2       4.6048   1144.5638      9.9345           4.6516   1153.5346     10.3203
          3       0.4342      6.1368   1137.4183           0.3988      6.4744   1145.9434
          (    1154.7606     50.7170      0.3122 ) (    1163.7055     51.7377      0.2934 )
   27     1    1181.7008      3.1654      1.7072        1191.0397      3.2234      1.6923
          2       3.9728   1137.4784      0.3368           4.0197   1146.4491      0.7226
          3      -2.6001     -3.3716   1148.5718          -2.6355     -3.0339   1157.0970
          (    1155.9170     44.9930      0.4778 ) (    1164.8619     45.2966      0.5074 )
   28     1    1069.9448     -0.6664      1.0967        1079.2837     -0.6084      1.0819
          2      -1.5870   1110.0006     27.0213          -1.5401   1118.9714     27.4071
          3       1.0063     -0.8960   1092.9918           0.9709     -0.5583   1101.5169
          (    1090.9791     47.2814      0.3133 ) (    1099.9240     47.1137      0.3540 )
   29     1    1066.2774      3.9905     -8.1363        1075.6164      4.0484     -8.1511
          2      -5.0281   1105.6460     11.5913          -4.9812   1114.6167     11.9772
          3      -4.8351    -27.5463   1100.4675          -4.8705    -27.2086   1108.9926
          (    1090.7970     46.7167     -0.3143 ) (    1099.7419     45.8829     -0.3268 )
   30     1    1105.4320     13.3666      8.2384        1114.7710     13.4246      8.2236
          2      23.7391   1061.3661     22.9233          23.7860   1070.3369     23.3091
          3       8.7782     24.2279   1182.4477           8.7428     24.5656   1190.9728
          (    1116.4153    136.9181      0.1628 ) (    1125.3602    136.7579      0.1557 )
   31     1    1116.2367     15.0785      0.7233        1125.5757     15.1365      0.7085
          2      22.0295   1078.0193     23.6003          22.0764   1086.9901     23.9861
          3       0.4910     24.2980   1181.7406           0.4556     24.6357   1190.2657
          (    1125.3322    121.0526      0.0719 ) (    1134.2772    120.9283      0.0634 )
   32     1    1121.1820    -18.2716      7.7195        1130.5209    -18.2136      7.7047
          2     -19.7390   1169.2764     47.1084         -19.6921   1178.2472     47.4942
          3      18.5343     51.3382   1090.9857          18.4990     51.6759   1099.5108
          (    1127.1480    134.3825      0.0237 ) (    1136.0930    135.0885      0.0174 )
   33     1    1101.3220      5.0190    -20.5093        1110.6610      5.0770    -20.5241
          2      -1.5542   1150.6634    -67.2164          -1.5073   1159.6342    -66.8305
          3     -29.6644    -55.6409   1104.4070         -29.6998    -55.3032   1112.9321
          (    1118.7975    142.3466      0.2484 ) (    1127.7424    141.8285      0.2421 )
   34     1    -311.9478   -294.8517   1442.2139        -302.6088   -294.7938   1442.1991
          2    -352.9316   -658.8733   -127.9645        -352.8847   -649.9026   -127.5787
          3    1623.5128   -313.5492    455.3281        1623.4774   -313.2115    463.8532
          (    -171.8310   3236.5517      0.4900 ) (    -162.8861   3236.2554      0.4899 )
   35     1    3267.0429    105.7471    -17.6514        3276.3818    105.8050    -17.6662
          2      96.0537   3265.8378     22.4780          96.1006   3274.8085     22.8638
          3     -28.5671     23.9233   3319.3323         -28.6025     24.2610   3327.8574
          (    3284.0710    208.4864     -0.6035 ) (    3293.0159    208.7259     -0.5987 )
   36     1    3267.3160     89.4850      3.5458        3276.6550     89.5430      3.5310
          2      70.3833   3318.6501     25.6178          70.4302   3327.6209     26.0037
          3       7.5779     -8.7833   3320.7878           7.5425     -8.4456   3329.3129
          (    3302.2513    169.6641     -0.2968 ) (    3311.1962    169.7300     -0.2880 )
   37     1    3403.1009    -19.1404    131.6680        3412.4399    -19.0824    131.6532
          2      -8.9949   3325.9198    -11.0133          -8.9480   3334.8906    -10.6274
          3      91.8995      8.4008   3337.6741          91.8641      8.7385   3346.1993
          (    3355.5650    234.5987      0.3809 ) (    3364.5099    234.7914      0.3792 )
   38     1    3317.8451    114.0136     54.4456        3327.1840    114.0716     54.4308
          2     189.5588   3343.7265     10.2197         189.6057   3352.6972     10.6055
          3      -7.3563     -8.3178   3340.3238          -7.3917     -7.9801   3348.8490
          (    3333.9651    308.3098     -0.0598 ) (    3342.9101    308.3846     -0.0548 )
   39     1    3216.9018    164.6533    -12.9162        3226.2408    164.7112    -12.9310
          2     133.9451   3312.0224     43.6249         133.9920   3320.9932     44.0107
          3      -2.7012     16.8506   3300.6683          -2.7365     17.1883   3309.1934
          (    3276.5308    319.5969     -0.2245 ) (    3285.4758    319.7242     -0.2205 )
   40     1    3366.8212     46.2411    -30.7294        3376.1602     46.2991    -30.7442
          2      43.7285   3201.9151    -94.7997          43.7754   3210.8859    -94.4139
          3      35.7642    -28.8079   3427.9616          35.7288    -28.4703   3436.4868
          (    3332.2327    268.9590     -0.4882 ) (    3341.1776    268.2481     -0.4938 )
   41     1    9314.9245     95.1788    -56.1968        9324.2635     95.2368    -56.2117
          2      90.7253   9256.1476     25.6608          90.7722   9265.1183     26.0466
          3      28.1371     85.5252   9245.7400          28.1017     85.8629   9254.2651
          (    9272.2707    230.7916     -0.0256 ) (    9281.2156    231.4714     -0.0252 )
   42     1    9247.5981   -329.9376   -110.7970        9256.9371   -329.8796   -110.8118
          2    -291.9539   9291.5228     69.7258        -291.9070   9300.4936     70.1116
          3     -65.7835    -75.9721   8822.9705         -65.8189    -75.6344   8831.4957
          (    9120.6972    793.8224      0.5148 ) (    9129.6421    794.2004      0.5145 )
```

The susceptibility's mean is -203.3. For a cell of 564.1 Å³ that is -0.598×10⁻⁶ by volume, so the sample's own field adds −(8π/3) × (-0.598) = 5.01 ppm. Atom 1's tensor without that term has the diagonal -60.44, -58.16, -63.09, whose mean is -60.56. With the term, and averaged over like atoms, O1 has -55.55 ppm. Like atoms differ by at most 0.00 ppm before they are averaged.

| Site | σ₁₁ | σ₂₂ | σ₃₃ | Isotropic |
| --- | --- | --- | --- | --- |
| O1 | -134.7 | -60.2 | 28.2 | -55.6 |
| O2 | -156.1 | -36.3 | 12.3 | -60.1 |
| O3 | -116.9 | -83.7 | 39.7 | -53.6 |
| O4 | -303.3 | -219.8 | 33.2 | -163.3 |
| O5 | -250.3 | -199.2 | 0.3 | -149.7 |
| O6 | -224.0 | -161.1 | -17.3 | -134.1 |
| O7 | -329.6 | -185.1 | 23.8 | -163.6 |
| O8 | -238.7 | 105.4 | 224.5 | 30.4 |
| O9 | -310.2 | -249.9 | 35.8 | -174.8 |
| O10 | -283.0 | -196.4 | 36.2 | -147.7 |
| O11 | -300.7 | -201.9 | 47.2 | -151.8 |
| O12 | -131.0 | 22.5 | 75.1 | -11.2 |
| O13 | -198.0 | -175.5 | 39.7 | -111.3 |
| O14 | -145.8 | -96.8 | 11.0 | -77.2 |
| O15 | -131.1 | -97.7 | 16.1 | -70.9 |
| O16 | -187.1 | -130.1 | 112.2 | -68.3 |
| O17 | -131.1 | -95.2 | 27.8 | -66.2 |
| O18 | -122.2 | -92.1 | 26.1 | -62.8 |
| O19 | -261.7 | -173.0 | 42.7 | -130.7 |
| O20 | -140.3 | -47.6 | 18.3 | -56.5 |
| O21 | -153.2 | -55.6 | 29.7 | -59.7 |
| O22 | -204.5 | -142.8 | -5.7 | -117.7 |
| O23 | -173.8 | -107.4 | -14.9 | -98.7 |
| O24 | -239.1 | -194.4 | 61.9 | -123.9 |
| Na1 | 544.1 | 554.5 | 577.7 | 558.8 |
| K1 | 1135.8 | 1154.8 | 1188.7 | 1159.8 |
| K2 | 1141.9 | 1152.9 | 1188.0 | 1160.9 |
| Ca1 | 1075.8 | 1089.9 | 1122.4 | 1096.0 |
| Ca2 | 1070.9 | 1100.9 | 1115.7 | 1095.8 |
| Ca3 | 1056.3 | 1114.8 | 1193.2 | 1121.4 |
| Ca4 | 1070.9 | 1128.2 | 1191.9 | 1130.3 |
| Ca5 | 1064.5 | 1131.8 | 1200.1 | 1132.2 |
| Ca6 | 1058.7 | 1112.8 | 1199.9 | 1123.8 |
| Cu1 | -1520.5 | -695.4 | 1715.5 | -166.8 |
| Ta1 | 3163.9 | 3330.6 | 3372.8 | 3289.1 |
| Ta2 | 3214.5 | 3323.2 | 3384.1 | 3307.3 |
| Ta3 | 3258.0 | 3330.7 | 3493.0 | 3360.6 |
| Ta4 | 3182.2 | 3344.2 | 3490.5 | 3339.0 |
| Ta5 | 3110.1 | 3304.7 | 3429.8 | 3281.5 |
| Ta6 | 3181.0 | 3381.9 | 3448.8 | 3337.2 |
| Tl1 | 9160.2 | 9279.3 | 9392.3 | 9277.3 |
| Tl2 | 8796.6 | 8989.4 | 9591.1 | 9125.7 |

The coarser mesh makes the crystal repeat after at least 9.8 Å, with 2 k-points. On it r²SCAN-L's least direct gap is 2.28 eV. VASP's susceptibility, in 10⁻⁶ cm³ per mole of cells, and its tensors, in ppm, are:

```
Approximate magnetic susceptibility, vGv (10^-6 cm^3/mole)
     1       -242.610533          5.193011          7.282605
     2          4.687482       -188.285013        -18.361678
     3          7.831853        -18.522607       -183.848325

CSA tensor (J. Mason, Solid State Nucl. Magn. Reson. 2, 285 (1993))
  for chemical shielding  (including the isotropic core contribution)
  BDIR labels direction of applied magnetic field (i.e. B0)
  For BDIR==1, B0 along x-axis, etc.
  Induced field listed along cartesian directions for each BDIR
 ------------------------------------------------------------------------------------------
                 EXCLUDING G=0 CONTRIBUTION              INCLUDING G=0 CONTRIBUTION
 ------------------------------------------------------------------------------------------
  ion  BDIR            X           Y           Z                X           Y           Z
          (   iso_shield        span        skew ) (   iso_shield        span        skew )
 ------------------------------------------------------------------------------------------
    1     1     -96.0212    -65.6841    -26.2055         -86.7149    -65.9439    -26.2132
          2     -81.8353    -86.7789    -13.8388         -82.1353    -77.9801    -13.6691
          3     -43.3432    -33.8132    -70.0653         -43.2863    -33.6607    -61.3730
          (     -84.2884    164.4807     -0.5274 ) (     -75.3560    164.9656     -0.5194 )
    2     1     -63.5940     64.9327    -75.5326         -54.2877     64.6729    -75.5403
          2      71.1706     17.9688     16.1151          70.8706     26.7675     16.2848
          3     -55.6794    -12.0289    -67.8325         -55.6224    -11.8765    -59.1403
          (     -37.8193    212.0720     -0.0959 ) (     -28.8868    211.5849     -0.0978 )
    3     1       2.3322     93.6622     67.5581          11.6385     93.4024     67.5504
          2      40.2170    -90.4670     25.8932          39.9169    -81.6683     26.0629
          3      64.8331     27.6125    -80.0547          64.8900     27.7650    -71.3624
          (     -56.0632    199.1635      0.8244 ) (     -47.1307    198.9073      0.8314 )
    4     1    -173.0848    132.9806    -27.4266        -163.7785    132.7208    -27.4343
          2     194.2191   -129.9456    -45.5362         193.9191   -121.1468    -45.3666
          3     -26.7811     -6.3779   -212.6850         -26.7242     -6.2254   -203.9928
          (    -171.9051    336.1584      0.4167 ) (    -162.9727    335.4987      0.4192 )
    5     1    -128.7641     21.2425    -90.6817        -119.4578     20.9827    -90.6895
          2      48.1331   -204.6071    -67.6709          47.8331   -195.8084    -67.5012
          3    -119.4108    -65.2203   -104.1798        -119.3539    -65.0678    -95.4876
          (    -145.8504    256.8809      0.7258 ) (    -136.9179    256.7781      0.7225 )
    6     1    -123.2410    -72.2495     51.2325        -113.9347    -72.5093     51.2248
          2     -92.4061   -103.1898      0.0488         -92.7061    -94.3910      0.2185
          3      35.4110     -4.7638   -248.1582          35.4680     -4.6113   -239.4660
          (    -158.1963    239.8007      0.3080 ) (    -149.2639    240.3988      0.3083 )
    7     1    -169.2946    -67.1736    156.4618        -159.9882    -67.4334    156.4541
          2     -46.9094   -186.3547     19.1121         -47.2095   -177.5559     19.2818
          3     136.6393     -1.4364   -156.1118         136.6962     -1.2839   -147.4196
          (    -170.5870    316.3173      0.0544 ) (    -161.6546    316.5795      0.0541 )
    8     1    -129.2120    -41.5352   -182.8907        -119.9056    -41.7950   -182.8984
          2     -93.3117    100.2734     10.0047         -93.6118    109.0722     10.1744
          3    -218.5995     51.0560     42.5954        -218.5426     51.2085     51.2876
          (       4.5523    477.4207     -0.4004 ) (      13.4847    477.4249     -0.3981 )
    9     1    -128.1293     70.7026     93.2559        -118.8230     70.4428     93.2482
          2     120.0880   -245.3646     87.2548         119.7879   -236.5658     87.4245
          3     104.2430     93.0684   -139.3132         104.2999     93.2208   -130.6210
          (    -170.9357    336.5252      0.5500 ) (    -162.0033    336.5346      0.5497 )
   10     1    -167.9277    141.0882    -22.1222        -158.6214    140.8284    -22.1300
          2     183.3137    -73.1115    -38.3421         183.0136    -64.3127    -38.1724
          3     -40.4415    -11.0271   -193.7885         -40.3845    -10.8746   -185.0963
          (    -144.9426    345.0878      0.4668 ) (    -136.0101    344.3869      0.4693 )
   11     1    -197.7509    -78.6701   -144.2511        -188.4446    -78.9299   -144.2588
          2    -115.7035   -143.9536     80.5105        -116.0035   -135.1548     80.6802
          3    -119.6474     86.5128   -147.3008        -119.5905     86.6653   -138.6085
          (    -163.0017    357.4393      0.5126 ) (    -154.0693    357.5535      0.5157 )
   12     1      -3.7088    -62.2594    134.3437           5.5976    -62.5192    134.3359
          2       2.9729      5.9970     32.5252           2.6729     14.7958     32.6949
          3      50.4947     42.7314    -65.3581          50.5517     42.8838    -56.6659
          (     -21.0233    209.9198     -0.5989 ) (     -12.0909    210.3542     -0.5980 )
   13     1    -213.2028     41.5569    127.2655        -203.8965     41.2971    127.2577
          2      64.8625   -150.1155     72.6068          64.5625   -141.3167     72.7765
          3      59.6298     83.8450    -73.1703          59.6868     83.9974    -64.4781
          (    -145.4962    286.2620      0.5565 ) (    -136.5638    285.8185      0.5602 )
   14     1     -99.4093      1.6119    -63.5570         -90.1029      1.3521    -63.5647
          2      34.3504    -78.9880    -63.2030          34.0503    -70.1893    -63.0334
          3     -74.2787    -36.0075    -47.7377         -74.2218    -35.8550    -39.0454
          (     -75.3783    175.7720      0.4349 ) (     -66.4459    175.3718      0.4317 )
   15     1     -44.6619     30.0203     25.6017         -35.3556     29.7605     25.5940
          2     -60.8096    -14.5731     -5.7141         -61.1097     -5.7744     -5.5444
          3      -1.4773     24.3640   -130.1743          -1.4204     24.5165   -121.4821
          (     -63.1364    124.9894     -0.3514 ) (     -54.2040    125.4077     -0.3532 )
   16     1    -166.5804     27.1691    -96.6028        -157.2741     26.9094    -96.6106
          2      46.1230    -44.6731   -154.9027          45.8230    -35.8744   -154.7331
          3     -93.0640    -97.4286    -21.1203         -93.0070    -97.2761    -12.4280
          (     -77.4580    343.4976      0.5386 ) (     -68.5255    342.9586      0.5371 )
   17     1    -185.3959      4.1667     48.1171        -176.0896      3.9069     48.1093
          2      29.6954   -102.2107     28.1660          29.3954    -93.4120     28.3357
          3      27.8765     75.1270    -19.1176          27.9335     75.2795    -10.4254
          (    -102.2414    208.3534      0.3555 ) (     -93.3090    207.8557      0.3602 )
   18     1     -35.7167     -2.5984     22.1134         -26.4103     -2.8581     22.1056
          2     -59.4895    -16.5535    -19.0468         -59.7895     -7.7548    -18.8772
          3       0.9621     20.3268   -115.4977           1.0190     20.4793   -106.8055
          (     -55.9226    124.0969      0.0271 ) (     -46.9902    124.6578      0.0282 )
   19     1     -78.4640     26.0505    -81.4717         -69.1577     25.7908    -81.4795
          2      65.9242   -194.7248    -95.5765          65.6242   -185.9261    -95.4068
          3    -121.0168   -103.1196    -85.9864        -120.9599   -102.9671    -77.2941
          (    -119.7251    315.6757      0.4328 ) (    -110.7926    315.5103      0.4303 )
   20     1     -72.6924    -55.4439     -9.8283         -63.3860    -55.7037     -9.8360
          2     -70.2466    -88.0282     -3.7872         -70.5467    -79.2295     -3.6175
          3     -38.0713    -23.8232    -52.4182         -38.0144    -23.6708    -43.7260
          (     -71.0463    136.0324     -0.5135 ) (     -62.1138    136.5943     -0.5042 )
   21     1     -50.7592     48.9052    -96.0270         -41.4529     48.6454    -96.0348
          2      60.7842    -16.0250      2.0128          60.4842     -7.2262      2.1825
          3     -66.8534    -24.3124    -70.2249         -66.7964    -24.1600    -61.5327
          (     -45.6697    205.0970     -0.0262 ) (     -36.7373    204.7220     -0.0282 )
   22     1    -151.3236    -47.3145     39.8169        -142.0173    -47.5743     39.8092
          2     -98.4175    -70.3253     -1.6487         -98.7175    -61.5265     -1.4790
          3      34.5900    -13.6667   -230.4928          34.6469    -13.5143   -221.8005
          (    -150.7139    223.9076      0.3890 ) (    -141.7815    224.3385      0.3883 )
   23     1     -53.2913     48.1131     82.7717         -43.9850     47.8533     82.7640
          2      10.4707   -121.5673     16.6073          10.1707   -112.7686     16.7770
          3      81.9608     14.8792   -133.6377          82.0177     15.0316   -124.9455
          (    -102.8321    191.9465      0.4257 ) (     -93.8997    192.1427      0.4262 )
   24     1    -143.1903     65.8051     32.3060        -133.8840     65.5454     32.2982
          2      70.5245   -177.5061     -3.0740          70.2245   -168.7074     -2.9043
          3     151.2459     95.9154    -34.2510         151.3028     96.0679    -25.5588
          (    -118.3158    277.1557      0.5023 ) (    -109.3834    276.6909      0.5069 )
   25     1     547.5711     -2.1486      5.2279         556.8774     -2.4083      5.2202
          2      -5.2182    568.6276      8.5233          -5.5182    577.4263      8.6930
          3       2.1525      8.9991    551.4943           2.2094      9.1516    560.1865
          (     555.8977     29.6847      0.3507 ) (     564.8301     29.8303      0.3363 )
   26     1    1161.9738     -0.4273     -7.7638        1171.2802     -0.6870     -7.7715
          2       7.7310   1143.8434     17.9337           7.4310   1152.6421     18.1034
          3       3.0833     11.9892   1139.2816           3.1402     12.1417   1147.9738
          (    1148.3663     36.7592     -0.6592 ) (    1157.2987     37.3003     -0.6544 )
   27     1    1188.4343      2.7978     -0.5519        1197.7406      2.5380     -0.5596
          2      10.5591   1136.3379      8.9589          10.2591   1145.1366      9.1286
          3      -6.5082      6.2375   1149.8453          -6.4513      6.3900   1158.5375
          (    1158.2058     57.5263      0.2584 ) (    1167.1382     58.0185      0.2615 )
   28     1    1063.8222      8.8261     -6.9958        1073.1285      8.5664     -7.0035
          2      -8.1026   1110.3988     36.1049          -8.4026   1119.1975     36.2745
          3       3.6768      5.6900   1094.9159           3.7337      5.8425   1103.6081
          (    1089.7123     61.2816      0.4500 ) (    1098.6447     60.8747      0.4719 )
   29     1    1063.8793     11.7799    -17.7872        1073.1856     11.5201    -17.7949
          2     -11.3874   1099.1383     15.3599         -11.6874   1107.9370     15.5296
          3       3.5521    -19.5045   1106.1409           3.6091    -19.3521   1114.8331
          (    1089.7195     45.0928     -0.5936 ) (    1098.6519     44.4147     -0.5996 )
   30     1    1100.0874     11.3387     13.2331        1109.3938     11.0789     13.2253
          2      28.0177   1055.1738     25.1738          27.7176   1063.9726     25.3435
          3      10.2992     19.6875   1184.2839          10.3561     19.8400   1192.9761
          (    1113.1817    144.9417      0.2038 ) (    1122.1141    144.7305      0.2014 )
   31     1    1109.4016     14.7073      4.5641        1118.7079     14.4475      4.5564
          2      26.8927   1070.1212     23.2548          26.5927   1078.9199     23.4245
          3       3.4168     19.3387   1181.0520           3.4738     19.4911   1189.7443
          (    1120.1916    127.3494      0.0917 ) (    1129.1240    127.1016      0.0896 )
   32     1    1137.3843    -17.1824      5.9552        1146.6906    -17.4421      5.9475
          2     -22.3135   1168.6184     45.0914         -22.6135   1177.4171     45.2611
          3      18.6851     49.4450   1098.8759          18.7421     49.5975   1107.5681
          (    1134.9595    126.0559     -0.1345 ) (    1143.8920    126.5265     -0.1407 )
   33     1    1097.0667      0.4136    -26.7692        1106.3730      0.1538    -26.7769
          2      -5.8730   1155.8290    -68.3354          -6.1730   1164.6277    -68.1658
          3     -35.8270    -50.4421   1105.7132         -35.7701    -50.2897   1114.4054
          (    1119.5363    147.9148      0.1671 ) (    1128.4687    147.5957      0.1585 )
   34     1    -300.6685   -165.8546   1473.5278        -291.3621   -166.1144   1473.5201
          2    -364.2166   -619.9171   -107.9278        -364.5167   -611.1184   -107.7581
          3    1591.1188   -460.0887    475.8000        1591.1758   -459.9363    484.4923
          (    -148.2619   3226.5995      0.4964 ) (    -139.3294   3226.5324      0.4965 )
   35     1    3356.2394     44.4325     50.5520        3365.5458     44.1727     50.5442
          2     -14.0855   3496.9878    110.0982         -14.3855   3505.7865    110.2679
          3      -9.1402     37.0323   3327.0831          -9.0833     37.1848   3335.7753
          (    3393.4368    230.8906      0.4739 ) (    3402.3692    231.1370      0.4677 )
   36     1    3199.0316     66.7320      0.3173        3208.3380     66.4722      0.3096
          2       6.3121   3311.9731    -88.7777           6.0121   3320.7718    -88.6080
          3     -20.5697     25.2640   3489.4637         -20.5128     25.4164   3498.1559
          (    3333.4895    307.6311      0.1672 ) (    3342.4219    306.8460      0.1695 )
   37     1    3392.0167    -51.0123    154.7096        3401.3230    -51.2721    154.7018
          2     -34.1407   3229.4615     85.6811         -34.4408   3238.2602     85.8508
          3     196.8769    180.4897   3197.9976         196.9338    180.6422   3206.6898
          (    3273.1586    490.8768     -0.2266 ) (    3282.0910    491.4162     -0.2276 )
   38     1    3282.7306     40.1440    112.9850        3292.0369     39.8843    112.9772
          2     123.1155   3206.9936     97.0319         122.8154   3215.7923     97.2016
          3     118.9091    105.4938   3292.2928         118.9660    105.6463   3300.9851
          (    3260.6723    328.5214      0.7865 ) (    3269.6048    328.7568      0.7833 )
   39     1    3165.5036     78.5638    -34.3753        3174.8100     78.3040    -34.3831
          2      29.9895   3309.3881    -71.3809          29.6894   3318.1869    -71.2112
          3      12.3357     49.3995   3478.3167          12.3927     49.5520   3487.0090
          (    3317.7362    332.5570     -0.0772 ) (    3326.6686    331.7994     -0.0754 )
   40     1    3454.2954    -67.2875     27.4956        3463.6017    -67.5473     27.4879
          2     -71.5630   3466.5987     29.4213         -71.8630   3475.3975     29.5910
          3      35.6854     17.2385   3411.0438          35.7423     17.3910   3419.7360
          (    3443.9793    169.7930      0.0504 ) (    3452.9117    170.4576      0.0516 )
   41     1    9324.5412     96.9778    -41.3520        9333.8475     96.7180    -41.3597
          2      80.3036   9239.2156     28.2906          80.0036   9248.0143     28.4603
          3      17.7820     52.9315   9269.6132          17.8389     53.0839   9278.3054
          (    9277.7900    214.3011     -0.0947 ) (    9286.7224    214.1934     -0.0937 )
   42     1    9301.6214   -351.2710    -77.7035        9310.9277   -351.5308    -77.7112
          2    -285.7635   9301.7173     15.1773        -286.0636   9310.5161     15.3469
          3     -73.9514    -73.0923   8858.8597         -73.8944    -72.9398   8867.5519
          (    9154.0661    798.4777      0.5135 ) (    9162.9986    799.0113      0.5142 )
```

The susceptibility's mean is -204.9. For a cell of 564.1 Å³ that is -0.603×10⁻⁶ by volume, so the sample's own field adds −(8π/3) × (-0.603) = 5.05 ppm. Atom 1's tensor without that term has the diagonal -96.02, -86.78, -70.07, whose mean is -84.29. With the term, and averaged over like atoms, O1 has -79.24 ppm. Like atoms differ by at most 0.00 ppm before they are averaged.

| Site | σ₁₁ | σ₂₂ | σ₃₃ | Isotropic |
| --- | --- | --- | --- | --- |
| O1 | -175.7 | -51.1 | -10.9 | -79.2 |
| O2 | -142.2 | -25.7 | 69.6 | -32.8 |
| O3 | -122.8 | -106.6 | 76.3 | -51.0 |
| O4 | -311.1 | -214.0 | 24.5 | -166.9 |
| O5 | -238.2 | -202.8 | 18.7 | -140.8 |
| O6 | -261.1 | -177.6 | -20.7 | -153.1 |
| O7 | -320.7 | -171.3 | -4.6 | -165.5 |
| O8 | -260.6 | 72.6 | 216.9 | 9.6 |
| O9 | -303.8 | -227.2 | 33.4 | -165.9 |
| O10 | -285.1 | -193.9 | 59.4 | -139.9 |
| O11 | -305.8 | -219.8 | 51.8 | -157.9 |
| O12 | -142.0 | 25.8 | 68.3 | -16.0 |
| O13 | -256.1 | -194.4 | 29.2 | -140.4 |
| O14 | -145.3 | -95.6 | 29.9 | -70.3 |
| O15 | -128.4 | -42.8 | -3.0 | -58.1 |
| O16 | -213.0 | -133.7 | 129.5 | -72.4 |
| O17 | -188.1 | -122.7 | 19.1 | -97.2 |
| O18 | -112.8 | -51.7 | 11.9 | -50.9 |
| O19 | -249.8 | -160.1 | 65.9 | -114.7 |
| O20 | -145.5 | -43.5 | -8.9 | -66.0 |
| O21 | -144.2 | -38.7 | 61.0 | -40.6 |
| O22 | -243.3 | -174.4 | -19.2 | -145.7 |
| O23 | -180.0 | -125.5 | 12.2 | -97.8 |
| O24 | -228.2 | -160.0 | 48.4 | -113.3 |
| Na1 | 547.9 | 557.5 | 577.5 | 561.0 |
| K1 | 1130.1 | 1161.6 | 1168.6 | 1153.4 |
| K2 | 1136.2 | 1158.1 | 1195.4 | 1163.3 |
| Ca1 | 1069.6 | 1084.7 | 1130.0 | 1094.8 |
| Ca2 | 1068.6 | 1103.5 | 1112.2 | 1094.8 |
| Ca3 | 1050.3 | 1109.1 | 1195.3 | 1118.2 |
| Ca4 | 1063.2 | 1122.0 | 1190.5 | 1125.2 |
| Ca5 | 1073.5 | 1146.3 | 1200.3 | 1140.0 |
| Ca6 | 1054.7 | 1117.2 | 1201.8 | 1124.6 |
| Cu1 | -1489.0 | -677.4 | 1736.8 | -143.2 |
| Ta1 | 3300.6 | 3362.8 | 3532.0 | 3398.5 |
| Ta2 | 3194.2 | 3321.2 | 3500.3 | 3338.5 |
| Ta3 | 3013.7 | 3315.5 | 3505.5 | 3278.2 |
| Ta4 | 3143.7 | 3180.3 | 3473.1 | 3265.7 |
| Ta5 | 3153.1 | 3331.1 | 3484.2 | 3322.8 |
| Ta6 | 3365.3 | 3446.1 | 3535.7 | 3449.0 |
| Tl1 | 9171.9 | 9289.6 | 9387.0 | 9282.8 |
| Tl2 | 8827.9 | 9022.3 | 9627.1 | 9159.1 |

| Site | Atoms | Isotropic shielding (ppm) | Span (ppm) | Skew |
| --- | --- | --- | --- | --- |
| O1 | 1 | -55.6 ± 23.7 | 162.9 ± 1.9 | +0.09 |
| O2 | 1 | -60.1 ± 27.3 | 168.4 ± 43.5 | -0.42 |
| O3 | 1 | -53.6 ± 2.6 | 156.7 ± 42.5 | +0.58 |
| O4 | 1 | -163.3 ± 3.5 | 336.5 ± 0.9 | +0.50 |
| O5 | 1 | -149.7 ± 8.9 | 250.5 ± 6.3 | +0.59 |
| O6 | 1 | -134.1 ± 19.0 | 206.6 ± 33.7 | +0.39 |
| O7 | 1 | -163.6 ± 1.9 | 353.4 ± 37.3 | +0.18 |
| O8 | 1 | 30.4 ± 20.8 | 463.1 ± 14.3 | -0.49 |
| O9 | 1 | -174.8 ± 8.9 | 346.0 ± 8.8 | +0.65 |
| O10 | 1 | -147.7 ± 7.9 | 319.2 ± 25.3 | +0.46 |
| O11 | 1 | -151.8 ± 6.2 | 348.0 ± 9.6 | +0.43 |
| O12 | 1 | -11.2 ± 4.8 | 206.1 ± 4.3 | -0.49 |
| O13 | 1 | -111.3 ± 29.2 | 237.7 ± 47.6 | +0.81 |
| O14 | 1 | -77.2 ± 6.9 | 156.8 ± 18.4 | +0.38 |
| O15 | 1 | -70.9 ± 12.8 | 147.2 ± 21.7 | +0.55 |
| O16 | 1 | -68.3 ± 4.1 | 299.3 ± 43.1 | +0.62 |
| O17 | 1 | -66.2 ± 31.0 | 159.0 ± 48.2 | +0.55 |
| O18 | 1 | -62.8 ± 11.9 | 148.3 ± 23.6 | +0.59 |
| O19 | 1 | -130.7 ± 16.0 | 304.5 ± 11.2 | +0.42 |
| O20 | 1 | -56.5 ± 9.5 | 158.6 ± 22.0 | -0.17 |
| O21 | 1 | -59.7 ± 19.1 | 182.8 ± 22.3 | -0.07 |
| O22 | 1 | -117.7 ± 28.0 | 198.7 ± 25.3 | +0.38 |
| O23 | 1 | -98.7 ± 1.0 | 158.9 ± 33.3 | +0.16 |
| O24 | 1 | -123.9 ± 10.6 | 301.0 ± 24.4 | +0.70 |
| Na1 | 1 | 558.8 ± 2.2 | 33.6 ± 4.1 | +0.38 |
| K1 | 1 | 1159.8 ± 6.4 | 52.9 ± 14.4 | +0.28 |
| K2 | 1 | 1160.9 ± 2.3 | 46.0 ± 13.1 | +0.52 |
| Ca1 | 1 | 1096.0 ± 1.2 | 46.6 ± 13.8 | +0.39 |
| Ca2 | 1 | 1095.8 ± 1.0 | 44.8 ± 1.1 | -0.34 |
| Ca3 | 1 | 1121.4 ± 3.2 | 136.9 ± 8.0 | +0.15 |
| Ca4 | 1 | 1130.3 ± 5.1 | 121.1 ± 6.2 | +0.05 |
| Ca5 | 1 | 1132.2 ± 7.9 | 135.6 ± 8.8 | +0.01 |
| Ca6 | 1 | 1123.8 ± 0.8 | 141.2 ± 6.0 | +0.23 |
| Cu1 | 1 | -166.8 ± 23.6 | 3236.0 ± 10.2 | +0.49 |
| Ta1 | 1 | 3289.1 ± 109.4 | 208.9 ± 22.5 | -0.60 |
| Ta2 | 1 | 3307.3 ± 31.3 | 169.6 ± 136.5 | -0.28 |
| Ta3 | 1 | 3360.6 ± 82.4 | 235.1 ± 256.7 | +0.38 |
| Ta4 | 1 | 3339.0 ± 73.3 | 308.3 ± 21.1 | -0.05 |
| Ta5 | 1 | 3281.5 ± 41.2 | 319.6 ± 11.5 | -0.22 |
| Ta6 | 1 | 3337.2 ± 111.8 | 267.9 ± 97.5 | -0.50 |
| Tl1 | 1 | 9277.3 ± 5.6 | 232.1 ± 17.0 | -0.03 |
| Tl2 | 1 | 9125.7 ± 33.4 | 794.4 ± 4.7 | +0.51 |

### Ca4Ta2O9, a competing phase

Within 0.02 Å its space group is P21/c, and its cell of 60 atoms has these vectors in Å, which fix x, y and z: a₁ = (0.0000, -5.5003, 0.0000); a₂ = (-9.7725, 0.0000, 0.0000); a₃ = (-0.2741, 0.0000, -14.0796). Each atom's number in VASP's tables for this cell (a supercell has its own), its site and its fractional coordinates are:

```
  1 O1    0.40688 0.01151 0.26478
  2 O2    0.67864 0.02051 0.10098
  3 O3    0.20284 0.06780 0.62962
  4 O4    0.66955 0.11801 0.55300
  5 O5    0.21001 0.14095 0.09532
  6 O6    0.88007 0.16303 0.89316
  7 O7    0.11692 0.19801 0.42400
  8 O8    0.80224 0.20371 0.25026
  9 O9    0.29247 0.23719 0.78295
 10 O9    0.79247 0.26281 0.71705
 11 O8    0.30224 0.29629 0.24974
 12 O7    0.61692 0.30199 0.07600
 13 O6    0.38007 0.33697 0.60684
 14 O5    0.71001 0.35905 0.40468
 15 O4    0.16955 0.38199 0.94700
 16 O3    0.70284 0.43220 0.87038
 17 O2    0.17864 0.47949 0.39902
 18 O1    0.90688 0.48849 0.23522
 19 O1    0.09312 0.51151 0.76478
 20 O2    0.82136 0.52051 0.60098
 21 O3    0.29716 0.56780 0.12962
 22 O4    0.83045 0.61801 0.05300
 23 O5    0.28999 0.64095 0.59532
 24 O6    0.61993 0.66303 0.39316
 25 O7    0.38308 0.69801 0.92400
 26 O8    0.69776 0.70371 0.75026
 27 O9    0.20753 0.73719 0.28295
 28 O9    0.70753 0.76281 0.21705
 29 O8    0.19776 0.79629 0.74974
 30 O7    0.88308 0.80199 0.57600
 31 O6    0.11993 0.83697 0.10684
 32 O5    0.78999 0.85905 0.90468
 33 O4    0.33045 0.88199 0.44700
 34 O3    0.79716 0.93220 0.37038
 35 O2    0.32136 0.97949 0.89902
 36 O1    0.59312 0.98849 0.73522
 37 Ca1   0.00000 0.00000 0.50000
 38 Ca2   0.00000 0.00000 0.00000
 39 Ca3   0.00338 0.01447 0.77114
 40 Ca4   0.51984 0.15012 0.39558
 41 Ca5   0.48065 0.19386 0.92984
 42 Ca5   0.98065 0.30614 0.57016
 43 Ca4   0.01984 0.34988 0.10442
 44 Ca3   0.50338 0.48553 0.72886
 45 Ca2   0.50000 0.50000 0.50000
 46 Ca3   0.49662 0.51447 0.27114
 47 Ca1   0.50000 0.50000 0.00000
 48 Ca4   0.98016 0.65012 0.89558
 49 Ca5   0.01935 0.69386 0.42984
 50 Ca5   0.51935 0.80614 0.07015
 51 Ca4   0.48016 0.84988 0.60442
 52 Ca3   0.99662 0.98553 0.22886
 53 Ta1   0.50782 0.16219 0.16438
 54 Ta2   0.48905 0.16815 0.66448
 55 Ta1   0.00782 0.33781 0.33562
 56 Ta2   0.98905 0.33185 0.83552
 57 Ta2   0.01095 0.66815 0.16448
 58 Ta1   0.99218 0.66219 0.66438
 59 Ta2   0.51095 0.83185 0.33552
 60 Ta1   0.49218 0.83781 0.83562
```

| Site | Atoms in the cell | Neighbours (within 1.2 times either atom's nearest, as they are or scaled by covalent radii, with no atom but hydrogen between; a cation among anions lists only those) |
| --- | --- | --- |
| O1 | 4 | 2 Ta at 2.08–2.10 Å; 2 Ca at 2.33–2.39 Å |
| O2 | 4 | 1 Ta at 1.91 Å; 3 Ca at 2.28–2.53 Å |
| O3 | 4 | 1 Ta at 1.92 Å; 3 Ca at 2.25–2.65 Å |
| O4 | 4 | 1 Ta at 1.93 Å; 3 Ca at 2.29–2.53 Å |
| O5 | 4 | 1 Ta at 1.92 Å; 2 Ca at 2.26–2.30 Å; 1 Ca at 2.67 Å |
| O6 | 4 | 1 Ta at 1.92 Å; 3 Ca at 2.27–2.37 Å |
| O7 | 4 | 1 Ta at 1.93 Å; 3 Ca at 2.29–2.45 Å |
| O8 | 4 | 2 Ta at 2.07–2.12 Å; 3 Ca at 2.41–2.75 Å |
| O9 | 4 | 2 Ta at 2.05–2.11 Å; 1 Ca at 2.34 Å; 2 Ca at 2.70–2.78 Å |
| Ca1 | 2 | 6 O at 2.25–2.29 Å |
| Ca2 | 2 | 6 O at 2.26–2.28 Å |
| Ca3 | 4 | 8 O at 2.33–2.78 Å |
| Ca4 | 4 | 7 O at 2.30–2.75 Å |
| Ca5 | 4 | 5 O at 2.28–2.53 Å |
| Ta1 | 4 | 6 O at 1.91–2.12 Å |
| Ta2 | 4 | 6 O at 1.92–2.11 Å |

The main mesh makes the crystal repeat after at least 14.1 Å, with 6 k-points. On it r²SCAN-L's least direct gap is 4.35 eV. VASP's susceptibility, in 10⁻⁶ cm³ per mole of cells, and its tensors, in ppm, are:

```
Approximate magnetic susceptibility, vGv (10^-6 cm^3/mole)
     1       -309.892755          0.000000         -8.179382
     2          0.000000       -323.692995          0.000000
     3         -8.458526          0.000000       -317.886674

CSA tensor (J. Mason, Solid State Nucl. Magn. Reson. 2, 285 (1993))
  for chemical shielding  (including the isotropic core contribution)
  BDIR labels direction of applied magnetic field (i.e. B0)
  For BDIR==1, B0 along x-axis, etc.
  Induced field listed along cartesian directions for each BDIR
 ------------------------------------------------------------------------------------------
                 EXCLUDING G=0 CONTRIBUTION              INCLUDING G=0 CONTRIBUTION
 ------------------------------------------------------------------------------------------
  ion  BDIR            X           Y           Z                X           Y           Z
          (   iso_shield        span        skew ) (   iso_shield        span        skew )
 ------------------------------------------------------------------------------------------
    1     1     -42.1137     -1.5795    -37.4769         -33.6116     -1.5795    -37.3582
          2       0.7366    -59.2603     18.7749           0.7366    -50.5513     18.7749
          3     -42.7437     13.8630    -17.9372         -42.6271     13.8630     -9.3298
          (     -39.7704     91.7120      0.5389 ) (     -31.1642     91.5048      0.5379 )
    2     1     -75.9693    -75.9371    104.0108         -67.4672    -75.9371    104.1295
          2     -89.7564   -114.8734    -64.8536         -89.7564   -106.1644    -64.8536
          3     118.0956    -59.4304   -157.8099         118.2122    -59.4304   -149.2024
          (    -116.2175    297.4448      0.5956 ) (    -107.6113    297.6417      0.5944 )
    3     1    -157.4384    100.2288     28.6248        -148.9363    100.2288     28.7435
          2     110.4253    -26.0527     54.2590         110.4253    -17.3436     54.2590
          3      46.3295     70.1264   -113.2971          46.4461     70.1264   -104.6897
          (     -98.9294    278.3314      0.4771 ) (     -90.3232    278.4816      0.4771 )
    4     1    -184.1427    -65.9375     74.0411        -175.6406    -65.9375     74.1598
          2     -63.6336    -96.3213   -109.1363         -63.6336    -87.6122   -109.1363
          3      52.7382    -96.2109    -24.5351          52.8548    -96.2109    -15.9277
          (    -101.6664    297.8290      0.6341 ) (     -93.0602    297.9940      0.6337 )
    5     1    -150.4083     52.8033     28.6854        -141.9062     52.8033     28.8041
          2      42.8489    -10.6145    113.2914          42.8489     -1.9055    113.2914
          3      16.3171    120.5331   -148.9724          16.4337    120.5331   -140.3649
          (    -103.3317    284.6764      0.6264 ) (     -94.7255    284.7294      0.6277 )
    6     1     -47.3213     23.4446    -89.4852         -38.8192     23.4446    -89.3665
          2      14.6612   -156.0842    -51.3165          14.6612   -147.3752    -51.3165
          3     -91.2525    -53.1675   -170.7907         -91.1359    -53.1675   -162.1833
          (    -124.7321    248.2426      0.2795 ) (    -116.1259    248.0040      0.2787 )
    7     1     -42.1217    -46.0448   -104.9698         -33.6196    -46.0448   -104.8511
          2     -35.8845   -175.9506     32.0836         -35.8845   -167.2416     32.0836
          3     -96.4126     40.6005   -117.2166         -96.2960     40.6005   -108.6092
          (    -111.7630    236.1661      0.8915 ) (    -103.1568    235.9180      0.8914 )
    8     1     -21.3070      8.1608     31.4062         -12.8049      8.1608     31.5249
          2      19.7942     -7.1158     81.1263          19.7942      1.5933     81.1263
          3      31.3691     64.7537    -29.8470          31.4857     64.7537    -21.2396
          (     -19.4233    161.9918      0.1818 ) (     -10.8171    162.0859      0.1833 )
    9     1     -91.8737    -56.1784     18.4302         -83.3716    -56.1784     18.5489
          2     -62.7181      3.4672    -53.1584         -62.7181     12.1762    -53.1584
          3      18.1825    -28.6405     -5.4817          18.2991    -28.6405      3.1257
          (     -31.2961    182.2339      0.0657 ) (     -22.6899    182.3882      0.0661 )
   10     1     -91.8737     56.1784     18.4302         -83.3716     56.1784     18.5489
          2      62.7181      3.4672     53.1584          62.7181     12.1762     53.1584
          3      18.1825     28.6405     -5.4817          18.2991     28.6405      3.1257
          (     -31.2961    182.2339      0.0657 ) (     -22.6899    182.3882      0.0661 )
   11     1     -21.3070     -8.1608     31.4062         -12.8049     -8.1608     31.5249
          2     -19.7942     -7.1158    -81.1263         -19.7942      1.5933    -81.1263
          3      31.3691    -64.7537    -29.8470          31.4857    -64.7537    -21.2396
          (     -19.4233    161.9918      0.1818 ) (     -10.8171    162.0859      0.1833 )
   12     1     -42.1217     46.0448   -104.9698         -33.6196     46.0448   -104.8511
          2      35.8845   -175.9506    -32.0836          35.8845   -167.2416    -32.0836
          3     -96.4126    -40.6005   -117.2166         -96.2960    -40.6005   -108.6092
          (    -111.7630    236.1661      0.8915 ) (    -103.1568    235.9180      0.8914 )
   13     1     -47.3213    -23.4446    -89.4852         -38.8192    -23.4446    -89.3665
          2     -14.6612   -156.0842     51.3165         -14.6612   -147.3752     51.3165
          3     -91.2525     53.1675   -170.7907         -91.1359     53.1675   -162.1833
          (    -124.7321    248.2426      0.2795 ) (    -116.1259    248.0040      0.2787 )
   14     1    -150.4083    -52.8033     28.6854        -141.9062    -52.8033     28.8041
          2     -42.8489    -10.6145   -113.2914         -42.8489     -1.9055   -113.2914
          3      16.3171   -120.5331   -148.9724          16.4337   -120.5331   -140.3649
          (    -103.3317    284.6764      0.6264 ) (     -94.7255    284.7294      0.6277 )
   15     1    -184.1427     65.9375     74.0411        -175.6406     65.9375     74.1598
          2      63.6336    -96.3213    109.1363          63.6336    -87.6122    109.1363
          3      52.7382     96.2109    -24.5351          52.8548     96.2109    -15.9277
          (    -101.6664    297.8290      0.6341 ) (     -93.0602    297.9940      0.6337 )
   16     1    -157.4384   -100.2288     28.6248        -148.9363   -100.2288     28.7435
          2    -110.4253    -26.0527    -54.2590        -110.4253    -17.3436    -54.2590
          3      46.3295    -70.1264   -113.2971          46.4461    -70.1264   -104.6897
          (     -98.9294    278.3314      0.4771 ) (     -90.3232    278.4816      0.4771 )
   17     1     -75.9693     75.9371    104.0108         -67.4672     75.9371    104.1295
          2      89.7564   -114.8734     64.8536          89.7564   -106.1644     64.8536
          3     118.0956     59.4304   -157.8099         118.2122     59.4304   -149.2024
          (    -116.2175    297.4448      0.5956 ) (    -107.6113    297.6417      0.5944 )
   18     1     -42.1137      1.5795    -37.4769         -33.6116      1.5795    -37.3582
          2      -0.7366    -59.2603    -18.7749          -0.7366    -50.5513    -18.7749
          3     -42.7437    -13.8630    -17.9372         -42.6271    -13.8630     -9.3298
          (     -39.7704     91.7120      0.5389 ) (     -31.1642     91.5048      0.5379 )
   19     1     -42.1137      1.5795    -37.4769         -33.6116      1.5795    -37.3582
          2      -0.7366    -59.2603    -18.7749          -0.7366    -50.5513    -18.7749
          3     -42.7437    -13.8630    -17.9372         -42.6271    -13.8630     -9.3298
          (     -39.7704     91.7120      0.5389 ) (     -31.1642     91.5048      0.5379 )
   20     1     -75.9693     75.9371    104.0108         -67.4672     75.9371    104.1295
          2      89.7564   -114.8734     64.8536          89.7564   -106.1644     64.8536
          3     118.0956     59.4304   -157.8099         118.2122     59.4304   -149.2024
          (    -116.2175    297.4448      0.5956 ) (    -107.6113    297.6417      0.5944 )
   21     1    -157.4384   -100.2288     28.6248        -148.9363   -100.2288     28.7435
          2    -110.4253    -26.0527    -54.2590        -110.4253    -17.3436    -54.2590
          3      46.3295    -70.1264   -113.2971          46.4461    -70.1264   -104.6897
          (     -98.9294    278.3314      0.4771 ) (     -90.3232    278.4816      0.4771 )
   22     1    -184.1427     65.9375     74.0411        -175.6406     65.9375     74.1598
          2      63.6336    -96.3213    109.1363          63.6336    -87.6122    109.1363
          3      52.7382     96.2109    -24.5351          52.8548     96.2109    -15.9277
          (    -101.6664    297.8290      0.6341 ) (     -93.0602    297.9940      0.6337 )
   23     1    -150.4083    -52.8033     28.6854        -141.9062    -52.8033     28.8041
          2     -42.8489    -10.6145   -113.2914         -42.8489     -1.9055   -113.2914
          3      16.3171   -120.5331   -148.9724          16.4337   -120.5331   -140.3649
          (    -103.3317    284.6764      0.6264 ) (     -94.7255    284.7294      0.6277 )
   24     1     -47.3213    -23.4446    -89.4852         -38.8192    -23.4446    -89.3665
          2     -14.6612   -156.0842     51.3165         -14.6612   -147.3752     51.3165
          3     -91.2525     53.1675   -170.7907         -91.1359     53.1675   -162.1833
          (    -124.7321    248.2426      0.2795 ) (    -116.1259    248.0040      0.2787 )
   25     1     -42.1217     46.0448   -104.9698         -33.6196     46.0448   -104.8511
          2      35.8845   -175.9506    -32.0836          35.8845   -167.2416    -32.0836
          3     -96.4126    -40.6005   -117.2166         -96.2960    -40.6005   -108.6092
          (    -111.7630    236.1661      0.8915 ) (    -103.1568    235.9180      0.8914 )
   26     1     -21.3070     -8.1608     31.4062         -12.8049     -8.1608     31.5249
          2     -19.7942     -7.1158    -81.1263         -19.7942      1.5933    -81.1263
          3      31.3691    -64.7537    -29.8470          31.4857    -64.7537    -21.2396
          (     -19.4233    161.9918      0.1818 ) (     -10.8171    162.0859      0.1833 )
   27     1     -91.8737     56.1784     18.4302         -83.3716     56.1784     18.5489
          2      62.7181      3.4672     53.1584          62.7181     12.1762     53.1584
          3      18.1825     28.6405     -5.4817          18.2991     28.6405      3.1257
          (     -31.2961    182.2339      0.0657 ) (     -22.6899    182.3882      0.0661 )
   28     1     -91.8737    -56.1784     18.4302         -83.3716    -56.1784     18.5489
          2     -62.7181      3.4672    -53.1584         -62.7181     12.1762    -53.1584
          3      18.1825    -28.6405     -5.4817          18.2991    -28.6405      3.1257
          (     -31.2961    182.2339      0.0657 ) (     -22.6899    182.3882      0.0661 )
   29     1     -21.3070      8.1608     31.4062         -12.8049      8.1608     31.5249
          2      19.7942     -7.1158     81.1263          19.7942      1.5933     81.1263
          3      31.3691     64.7537    -29.8470          31.4857     64.7537    -21.2396
          (     -19.4233    161.9918      0.1818 ) (     -10.8171    162.0859      0.1833 )
   30     1     -42.1217    -46.0448   -104.9698         -33.6196    -46.0448   -104.8511
          2     -35.8845   -175.9506     32.0836         -35.8845   -167.2416     32.0836
          3     -96.4126     40.6005   -117.2166         -96.2960     40.6005   -108.6092
          (    -111.7630    236.1661      0.8915 ) (    -103.1568    235.9180      0.8914 )
   31     1     -47.3213     23.4446    -89.4852         -38.8192     23.4446    -89.3665
          2      14.6612   -156.0842    -51.3165          14.6612   -147.3752    -51.3165
          3     -91.2525    -53.1675   -170.7907         -91.1359    -53.1675   -162.1833
          (    -124.7321    248.2426      0.2795 ) (    -116.1259    248.0040      0.2787 )
   32     1    -150.4083     52.8033     28.6854        -141.9062     52.8033     28.8041
          2      42.8489    -10.6145    113.2914          42.8489     -1.9055    113.2914
          3      16.3171    120.5331   -148.9724          16.4337    120.5331   -140.3649
          (    -103.3317    284.6764      0.6264 ) (     -94.7255    284.7294      0.6277 )
   33     1    -184.1427    -65.9375     74.0411        -175.6406    -65.9375     74.1598
          2     -63.6336    -96.3213   -109.1363         -63.6336    -87.6122   -109.1363
          3      52.7382    -96.2109    -24.5351          52.8548    -96.2109    -15.9277
          (    -101.6664    297.8290      0.6341 ) (     -93.0602    297.9940      0.6337 )
   34     1    -157.4384    100.2288     28.6248        -148.9363    100.2288     28.7435
          2     110.4253    -26.0527     54.2590         110.4253    -17.3436     54.2590
          3      46.3295     70.1264   -113.2971          46.4461     70.1264   -104.6897
          (     -98.9294    278.3314      0.4771 ) (     -90.3232    278.4816      0.4771 )
   35     1     -75.9693    -75.9371    104.0108         -67.4672    -75.9371    104.1295
          2     -89.7564   -114.8734    -64.8536         -89.7564   -106.1644    -64.8536
          3     118.0956    -59.4304   -157.8099         118.2122    -59.4304   -149.2024
          (    -116.2175    297.4448      0.5956 ) (    -107.6113    297.6417      0.5944 )
   36     1     -42.1137     -1.5795    -37.4769         -33.6116     -1.5795    -37.3582
          2       0.7366    -59.2603     18.7749           0.7366    -50.5513     18.7749
          3     -42.7437     13.8630    -17.9372         -42.6271     13.8630     -9.3298
          (     -39.7704     91.7120      0.5389 ) (     -31.1642     91.5048      0.5379 )
   37     1    1056.0969     -1.7876      9.7706        1064.5990     -1.7876      9.8893
          2      -9.5562   1034.7386     13.1988          -9.5562   1043.4477     13.1988
          3       8.5484      0.2851   1037.3818           8.6650      0.2851   1045.9893
          (    1042.7391     34.4668      0.0318 ) (    1051.3453     34.4652      0.0295 )
   38     1    1027.2385     -0.9865     -4.3282        1035.7406     -0.9865     -4.2095
          2      13.4501   1038.0636      0.3155          13.4501   1046.7727      0.3155
          3      -2.0191      3.8133   1075.7606          -1.9025      3.8133   1084.3680
          (    1047.0209     51.9157      0.3539 ) (    1055.6271     51.9561      0.3499 )
   39     1    1098.8060     -8.6491      8.3378        1107.3081     -8.6491      8.4565
          2     -20.9591   1138.5983    -28.4074         -20.9591   1147.3074    -28.4074
          3       7.5694    -23.4911   1125.0599           7.6860    -23.4911   1133.6673
          (    1120.8214     69.0607      0.6593 ) (    1129.4276     69.2245      0.6584 )
   40     1    1101.5961      7.1074     18.4678        1110.0982      7.1074     18.5865
          2      18.7747   1116.0691     17.8032          18.7747   1124.7781     17.8032
          3      15.6045     15.7346   1089.3814          15.7211     15.7346   1097.9888
          (    1102.3489     59.4182      0.3437 ) (    1110.9551     59.6134      0.3411 )
   41     1    1096.9272     16.8225     16.3384        1105.4293     16.8225     16.4571
          2       8.2249   1123.5777     30.5945           8.2249   1132.2868     30.5945
          3      22.1742      7.4268   1105.1899          22.2908      7.4268   1113.7973
          (    1108.5649     63.7097      0.4227 ) (    1117.1711     63.9734      0.4170 )
   42     1    1096.9272    -16.8225     16.3384        1105.4293    -16.8225     16.4571
          2      -8.2249   1123.5777    -30.5945          -8.2249   1132.2868    -30.5945
          3      22.1742     -7.4268   1105.1899          22.2908     -7.4268   1113.7973
          (    1108.5649     63.7097      0.4227 ) (    1117.1711     63.9734      0.4170 )
   43     1    1101.5961     -7.1074     18.4678        1110.0982     -7.1074     18.5865
          2     -18.7747   1116.0691    -17.8032         -18.7747   1124.7781    -17.8032
          3      15.6045    -15.7346   1089.3814          15.7211    -15.7346   1097.9888
          (    1102.3489     59.4182      0.3437 ) (    1110.9551     59.6134      0.3411 )
   44     1    1098.8060      8.6491      8.3378        1107.3081      8.6491      8.4565
          2      20.9591   1138.5983     28.4074          20.9591   1147.3074     28.4074
          3       7.5694     23.4911   1125.0599           7.6860     23.4911   1133.6673
          (    1120.8214     69.0607      0.6593 ) (    1129.4276     69.2245      0.6584 )
   45     1    1027.2385      0.9865     -4.3282        1035.7406      0.9865     -4.2095
          2     -13.4501   1038.0636     -0.3155         -13.4501   1046.7727     -0.3155
          3      -2.0191     -3.8133   1075.7606          -1.9025     -3.8133   1084.3680
          (    1047.0209     51.9157      0.3539 ) (    1055.6271     51.9561      0.3499 )
   46     1    1098.8060      8.6491      8.3378        1107.3081      8.6491      8.4565
          2      20.9591   1138.5983     28.4074          20.9591   1147.3074     28.4074
          3       7.5694     23.4911   1125.0599           7.6860     23.4911   1133.6673
          (    1120.8214     69.0607      0.6593 ) (    1129.4276     69.2245      0.6584 )
   47     1    1056.0969      1.7876      9.7706        1064.5990      1.7876      9.8893
          2       9.5562   1034.7386    -13.1988           9.5562   1043.4477    -13.1988
          3       8.5484     -0.2851   1037.3818           8.6650     -0.2851   1045.9893
          (    1042.7391     34.4668      0.0318 ) (    1051.3453     34.4652      0.0295 )
   48     1    1101.5961     -7.1074     18.4678        1110.0982     -7.1074     18.5865
          2     -18.7747   1116.0691    -17.8032         -18.7747   1124.7781    -17.8032
          3      15.6045    -15.7346   1089.3814          15.7211    -15.7346   1097.9888
          (    1102.3489     59.4182      0.3437 ) (    1110.9551     59.6134      0.3411 )
   49     1    1096.9272    -16.8225     16.3384        1105.4293    -16.8225     16.4571
          2      -8.2249   1123.5777    -30.5945          -8.2249   1132.2868    -30.5945
          3      22.1742     -7.4268   1105.1899          22.2908     -7.4268   1113.7973
          (    1108.5649     63.7097      0.4227 ) (    1117.1711     63.9734      0.4170 )
   50     1    1096.9272     16.8225     16.3384        1105.4293     16.8225     16.4571
          2       8.2249   1123.5777     30.5945           8.2249   1132.2868     30.5945
          3      22.1742      7.4268   1105.1899          22.2908      7.4268   1113.7973
          (    1108.5649     63.7097      0.4227 ) (    1117.1711     63.9734      0.4170 )
   51     1    1101.5961      7.1074     18.4678        1110.0982      7.1074     18.5865
          2      18.7747   1116.0691     17.8032          18.7747   1124.7781     17.8032
          3      15.6045     15.7346   1089.3814          15.7211     15.7346   1097.9888
          (    1102.3489     59.4182      0.3437 ) (    1110.9551     59.6134      0.3411 )
   52     1    1098.8060     -8.6491      8.3378        1107.3081     -8.6491      8.4565
          2     -20.9591   1138.5983    -28.4074         -20.9591   1147.3074    -28.4074
          3       7.5694    -23.4911   1125.0599           7.6860    -23.4911   1133.6673
          (    1120.8214     69.0607      0.6593 ) (    1129.4276     69.2245      0.6584 )
   53     1    3403.5649    -52.0196      8.2923        3412.0670    -52.0196      8.4110
          2     -55.6445   3438.1293     20.7929         -55.6445   3446.8384     20.7929
          3       1.1505     30.4436   3407.8121           1.2671     30.4436   3416.4195
          (    3416.5021    125.0053      0.1391 ) (    3425.1083    125.0906      0.1373 )
   54     1    3476.6455     38.9658     27.0449        3485.1476     38.9658     27.1636
          2      37.1769   3407.7401    -40.6514          37.1769   3416.4491    -40.6514
          3      23.3674    -21.7157   3351.1302          23.4840    -21.7157   3359.7376
          (    3411.8386    167.3837     -0.0413 ) (    3420.4448    167.3644     -0.0430 )
   55     1    3403.5649     52.0196      8.2923        3412.0670     52.0196      8.4110
          2      55.6445   3438.1293    -20.7929          55.6445   3446.8384    -20.7929
          3       1.1505    -30.4436   3407.8121           1.2671    -30.4436   3416.4195
          (    3416.5021    125.0053      0.1391 ) (    3425.1083    125.0906      0.1373 )
   56     1    3476.6455    -38.9658     27.0449        3485.1476    -38.9658     27.1636
          2     -37.1769   3407.7401     40.6514         -37.1769   3416.4491     40.6514
          3      23.3674     21.7157   3351.1302          23.4840     21.7157   3359.7376
          (    3411.8386    167.3837     -0.0413 ) (    3420.4448    167.3644     -0.0430 )
   57     1    3476.6455    -38.9658     27.0449        3485.1476    -38.9658     27.1636
          2     -37.1769   3407.7401     40.6514         -37.1769   3416.4491     40.6514
          3      23.3674     21.7157   3351.1302          23.4840     21.7157   3359.7376
          (    3411.8386    167.3837     -0.0413 ) (    3420.4448    167.3644     -0.0430 )
   58     1    3403.5649     52.0196      8.2923        3412.0670     52.0196      8.4110
          2      55.6445   3438.1293    -20.7929          55.6445   3446.8384    -20.7929
          3       1.1505    -30.4436   3407.8121           1.2671    -30.4436   3416.4195
          (    3416.5021    125.0053      0.1391 ) (    3425.1083    125.0906      0.1373 )
   59     1    3476.6455     38.9658     27.0449        3485.1476     38.9658     27.1636
          2      37.1769   3407.7401    -40.6514          37.1769   3416.4491    -40.6514
          3      23.3674    -21.7157   3351.1302          23.4840    -21.7157   3359.7376
          (    3411.8386    167.3837     -0.0413 ) (    3420.4448    167.3644     -0.0430 )
   60     1    3403.5649    -52.0196      8.2923        3412.0670    -52.0196      8.4110
          2     -55.6445   3438.1293     20.7929         -55.6445   3446.8384     20.7929
          3       1.1505     30.4436   3407.8121           1.2671     30.4436   3416.4195
          (    3416.5021    125.0053      0.1391 ) (    3425.1083    125.0906      0.1373 )
```

The susceptibility's mean is -317.2. For a cell of 756.8 Å³ that is -0.696×10⁻⁶ by volume, so the sample's own field adds −(8π/3) × (-0.696) = 5.83 ppm. Atom 1's tensor without that term has the diagonal -42.11, -59.26, -17.94, whose mean is -39.77. With the term, and averaged over like atoms, O1 has -33.94 ppm. Like atoms differ by at most 0.00 ppm before they are averaged.

| Site | σ₁₁ | σ₂₂ | σ₃₃ | Isotropic |
| --- | --- | --- | --- | --- |
| O1 | -71.5 | -50.3 | 20.0 | -33.9 |
| O2 | -229.8 | -169.3 | 67.9 | -110.4 |
| O3 | -210.2 | -137.4 | 68.3 | -93.1 |
| O4 | -213.4 | -158.8 | 84.7 | -95.8 |
| O5 | -210.1 | -157.1 | 74.7 | -97.5 |
| O6 | -231.4 | -141.9 | 16.6 | -118.9 |
| O7 | -188.8 | -176.0 | 47.0 | -105.9 |
| O8 | -89.7 | -23.5 | 72.4 | -13.6 |
| O9 | -114.7 | -29.5 | 67.8 | -25.5 |
| Ca1 | 1031.5 | 1048.2 | 1066.0 | 1048.6 |
| Ca2 | 1029.9 | 1046.8 | 1081.9 | 1052.9 |
| Ca3 | 1099.6 | 1111.5 | 1168.9 | 1126.7 |
| Ca4 | 1081.7 | 1101.4 | 1141.4 | 1108.2 |
| Ca5 | 1086.8 | 1105.5 | 1150.9 | 1114.4 |
| Ta1 | 3362.6 | 3416.6 | 3487.7 | 3422.3 |
| Ta2 | 3332.8 | 3420.1 | 3500.1 | 3417.7 |

The coarser mesh makes the crystal repeat after at least 11 Å, with 4 k-points. On it r²SCAN-L's least direct gap is 4.34 eV. VASP's susceptibility, in 10⁻⁶ cm³ per mole of cells, and its tensors, in ppm, are:

```
Approximate magnetic susceptibility, vGv (10^-6 cm^3/mole)
     1       -318.002129          0.000000        -10.344030
     2          0.000000       -330.649139          0.000000
     3        -10.049752          0.000000       -323.397407

CSA tensor (J. Mason, Solid State Nucl. Magn. Reson. 2, 285 (1993))
  for chemical shielding  (including the isotropic core contribution)
  BDIR labels direction of applied magnetic field (i.e. B0)
  For BDIR==1, B0 along x-axis, etc.
  Induced field listed along cartesian directions for each BDIR
 ------------------------------------------------------------------------------------------
                 EXCLUDING G=0 CONTRIBUTION              INCLUDING G=0 CONTRIBUTION
 ------------------------------------------------------------------------------------------
  ion  BDIR            X           Y           Z                X           Y           Z
          (   iso_shield        span        skew ) (   iso_shield        span        skew )
 ------------------------------------------------------------------------------------------
    1     1     -39.4162      0.0238    -36.8734         -30.7456      0.0238    -36.7994
          2       0.7643    -58.7344     17.9178           0.7643    -49.9355     17.9178
          3     -43.9789     15.9974    -12.9753         -43.9447     15.9974     -4.2967
          (     -37.0420     94.4745      0.5418 ) (     -28.3260     94.3549      0.5409 )
    2     1     -78.9039    -78.7066    112.1093         -70.2333    -78.7066    112.1832
          2     -89.5840   -115.1328    -65.7612         -89.5840   -106.3339    -65.7612
          3     124.8947    -59.1375   -164.2564         124.9289    -59.1375   -155.5778
          (    -119.4310    312.8367      0.5415 ) (    -110.7150    312.9540      0.5407 )
    3     1    -161.2127     99.9442     30.7574        -152.5421     99.9442     30.8313
          2     109.2730    -26.7290     54.3951         109.2730    -17.9302     54.3951
          3      53.4670     73.2156   -111.8768          53.5011     73.2156   -103.1982
          (     -99.9395    282.3191      0.4736 ) (     -91.2235    282.4024      0.4738 )
    4     1    -193.6388    -66.8301     77.2365        -184.9682    -66.8301     77.3104
          2     -64.4882    -96.0335   -109.1859         -64.4882    -87.2346   -109.1859
          3      58.4507    -97.9403    -22.9623          58.4849    -97.9403    -14.2837
          (    -104.2115    310.3923      0.5996 ) (     -95.4955    310.4592      0.5993 )
    5     1    -154.6336     54.5843     34.7298        -145.9630     54.5843     34.8037
          2      43.2335    -10.3662    112.9276          43.2335     -1.5674    112.9276
          3      22.0895    118.6015   -148.3799          22.1236    118.6015   -139.7013
          (    -104.4599    283.8114      0.6810 ) (     -95.7439    283.8811      0.6814 )
    6     1     -42.1117     24.4172    -91.0073         -33.4410     24.4172    -90.9334
          2      15.3472   -155.3787    -50.8393          15.3472   -146.5799    -50.8393
          3     -89.2888    -52.5770   -171.7594         -89.2546    -52.5770   -163.0808
          (    -123.0833    250.9159      0.2897 ) (    -114.3672    250.8206      0.2891 )
    7     1     -40.3417    -46.8880   -106.8210         -31.6711    -46.8880   -106.7470
          2     -34.9580   -175.5580     32.0840         -34.9580   -166.7592     32.0840
          3     -98.3254     39.5140   -112.7279         -98.2913     39.5140   -104.0493
          (    -109.5425    238.2285      0.9043 ) (    -100.8265    238.0964      0.9044 )
    8     1     -14.3993      9.9127     34.8566          -5.7287      9.9127     34.9305
          2      20.1194     -7.1698     79.8498          20.1194      1.6290     79.8498
          3      33.3528     69.5567    -19.9902          33.3869     69.5567    -11.3116
          (     -13.8531    166.4458      0.1913 ) (      -5.1371    166.4937      0.1918 )
    9     1     -85.5065    -59.8020     24.9429         -76.8359    -59.8020     25.0169
          2     -61.6472      3.2121    -52.7344         -61.6472     12.0109    -52.7344
          3      22.6094    -31.0435     -0.2908          22.6435    -31.0435      8.3878
          (     -27.5284    184.3756      0.1080 ) (     -18.8124    184.4459      0.1084 )
   10     1     -85.5065     59.8020     24.9429         -76.8359     59.8020     25.0169
          2      61.6472      3.2121     52.7344          61.6472     12.0109     52.7344
          3      22.6094     31.0435     -0.2908          22.6435     31.0435      8.3878
          (     -27.5284    184.3756      0.1080 ) (     -18.8124    184.4459      0.1084 )
   11     1     -14.3993     -9.9127     34.8566          -5.7287     -9.9127     34.9305
          2     -20.1194     -7.1698    -79.8498         -20.1194      1.6290    -79.8498
          3      33.3528    -69.5567    -19.9902          33.3869    -69.5567    -11.3116
          (     -13.8531    166.4458      0.1913 ) (      -5.1371    166.4937      0.1918 )
   12     1     -40.3417     46.8880   -106.8210         -31.6711     46.8880   -106.7470
          2      34.9580   -175.5580    -32.0840          34.9580   -166.7592    -32.0840
          3     -98.3254    -39.5140   -112.7279         -98.2913    -39.5140   -104.0493
          (    -109.5425    238.2285      0.9043 ) (    -100.8265    238.0964      0.9044 )
   13     1     -42.1117    -24.4172    -91.0073         -33.4410    -24.4172    -90.9334
          2     -15.3472   -155.3787     50.8393         -15.3472   -146.5799     50.8393
          3     -89.2888     52.5770   -171.7594         -89.2546     52.5770   -163.0808
          (    -123.0833    250.9159      0.2897 ) (    -114.3672    250.8206      0.2891 )
   14     1    -154.6336    -54.5843     34.7298        -145.9630    -54.5843     34.8037
          2     -43.2335    -10.3662   -112.9276         -43.2335     -1.5674   -112.9276
          3      22.0895   -118.6015   -148.3799          22.1236   -118.6015   -139.7013
          (    -104.4599    283.8114      0.6810 ) (     -95.7439    283.8811      0.6814 )
   15     1    -193.6388     66.8301     77.2365        -184.9682     66.8301     77.3104
          2      64.4882    -96.0335    109.1859          64.4882    -87.2346    109.1859
          3      58.4507     97.9403    -22.9623          58.4849     97.9403    -14.2837
          (    -104.2115    310.3923      0.5996 ) (     -95.4955    310.4592      0.5993 )
   16     1    -161.2127    -99.9442     30.7574        -152.5421    -99.9442     30.8313
          2    -109.2730    -26.7290    -54.3951        -109.2730    -17.9302    -54.3951
          3      53.4670    -73.2156   -111.8768          53.5011    -73.2156   -103.1982
          (     -99.9395    282.3191      0.4736 ) (     -91.2235    282.4024      0.4738 )
   17     1     -78.9039     78.7066    112.1093         -70.2333     78.7066    112.1832
          2      89.5840   -115.1328     65.7612          89.5840   -106.3339     65.7612
          3     124.8947     59.1375   -164.2564         124.9289     59.1375   -155.5778
          (    -119.4310    312.8367      0.5415 ) (    -110.7150    312.9540      0.5407 )
   18     1     -39.4162     -0.0238    -36.8734         -30.7456     -0.0238    -36.7994
          2      -0.7643    -58.7344    -17.9178          -0.7643    -49.9355    -17.9178
          3     -43.9789    -15.9974    -12.9753         -43.9447    -15.9974     -4.2967
          (     -37.0420     94.4745      0.5418 ) (     -28.3260     94.3549      0.5409 )
   19     1     -39.4162     -0.0238    -36.8734         -30.7456     -0.0238    -36.7994
          2      -0.7643    -58.7344    -17.9178          -0.7643    -49.9355    -17.9178
          3     -43.9789    -15.9974    -12.9753         -43.9447    -15.9974     -4.2967
          (     -37.0420     94.4745      0.5418 ) (     -28.3260     94.3549      0.5409 )
   20     1     -78.9039     78.7066    112.1093         -70.2333     78.7066    112.1832
          2      89.5840   -115.1328     65.7612          89.5840   -106.3339     65.7612
          3     124.8947     59.1375   -164.2564         124.9289     59.1375   -155.5778
          (    -119.4310    312.8367      0.5415 ) (    -110.7150    312.9540      0.5407 )
   21     1    -161.2127    -99.9442     30.7574        -152.5421    -99.9442     30.8313
          2    -109.2730    -26.7290    -54.3951        -109.2730    -17.9302    -54.3951
          3      53.4670    -73.2156   -111.8768          53.5011    -73.2156   -103.1982
          (     -99.9395    282.3191      0.4736 ) (     -91.2235    282.4024      0.4738 )
   22     1    -193.6388     66.8301     77.2365        -184.9682     66.8301     77.3104
          2      64.4882    -96.0335    109.1859          64.4882    -87.2346    109.1859
          3      58.4507     97.9403    -22.9623          58.4849     97.9403    -14.2837
          (    -104.2115    310.3923      0.5996 ) (     -95.4955    310.4592      0.5993 )
   23     1    -154.6336    -54.5843     34.7298        -145.9630    -54.5843     34.8037
          2     -43.2335    -10.3662   -112.9276         -43.2335     -1.5674   -112.9276
          3      22.0895   -118.6015   -148.3799          22.1236   -118.6015   -139.7013
          (    -104.4599    283.8114      0.6810 ) (     -95.7439    283.8811      0.6814 )
   24     1     -42.1117    -24.4172    -91.0073         -33.4410    -24.4172    -90.9334
          2     -15.3472   -155.3787     50.8393         -15.3472   -146.5799     50.8393
          3     -89.2888     52.5770   -171.7594         -89.2546     52.5770   -163.0808
          (    -123.0833    250.9159      0.2897 ) (    -114.3672    250.8206      0.2891 )
   25     1     -40.3417     46.8880   -106.8210         -31.6711     46.8880   -106.7470
          2      34.9580   -175.5580    -32.0840          34.9580   -166.7592    -32.0840
          3     -98.3254    -39.5140   -112.7279         -98.2913    -39.5140   -104.0493
          (    -109.5425    238.2285      0.9043 ) (    -100.8265    238.0964      0.9044 )
   26     1     -14.3993     -9.9127     34.8566          -5.7287     -9.9127     34.9305
          2     -20.1194     -7.1698    -79.8498         -20.1194      1.6290    -79.8498
          3      33.3528    -69.5567    -19.9902          33.3869    -69.5567    -11.3116
          (     -13.8531    166.4458      0.1913 ) (      -5.1371    166.4937      0.1918 )
   27     1     -85.5065     59.8020     24.9429         -76.8359     59.8020     25.0169
          2      61.6472      3.2121     52.7344          61.6472     12.0109     52.7344
          3      22.6094     31.0435     -0.2908          22.6435     31.0435      8.3878
          (     -27.5284    184.3756      0.1080 ) (     -18.8124    184.4459      0.1084 )
   28     1     -85.5065    -59.8020     24.9429         -76.8359    -59.8020     25.0169
          2     -61.6472      3.2121    -52.7344         -61.6472     12.0109    -52.7344
          3      22.6094    -31.0435     -0.2908          22.6435    -31.0435      8.3878
          (     -27.5284    184.3756      0.1080 ) (     -18.8124    184.4459      0.1084 )
   29     1     -14.3993      9.9127     34.8566          -5.7287      9.9127     34.9305
          2      20.1194     -7.1698     79.8498          20.1194      1.6290     79.8498
          3      33.3528     69.5567    -19.9902          33.3869     69.5567    -11.3116
          (     -13.8531    166.4458      0.1913 ) (      -5.1371    166.4937      0.1918 )
   30     1     -40.3417    -46.8880   -106.8210         -31.6711    -46.8880   -106.7470
          2     -34.9580   -175.5580     32.0840         -34.9580   -166.7592     32.0840
          3     -98.3254     39.5140   -112.7279         -98.2913     39.5140   -104.0493
          (    -109.5425    238.2285      0.9043 ) (    -100.8265    238.0964      0.9044 )
   31     1     -42.1117     24.4172    -91.0073         -33.4410     24.4172    -90.9334
          2      15.3472   -155.3787    -50.8393          15.3472   -146.5799    -50.8393
          3     -89.2888    -52.5770   -171.7594         -89.2546    -52.5770   -163.0808
          (    -123.0833    250.9159      0.2897 ) (    -114.3672    250.8206      0.2891 )
   32     1    -154.6336     54.5843     34.7298        -145.9630     54.5843     34.8037
          2      43.2335    -10.3662    112.9276          43.2335     -1.5674    112.9276
          3      22.0895    118.6015   -148.3799          22.1236    118.6015   -139.7013
          (    -104.4599    283.8114      0.6810 ) (     -95.7439    283.8811      0.6814 )
   33     1    -193.6388    -66.8301     77.2365        -184.9682    -66.8301     77.3104
          2     -64.4882    -96.0335   -109.1859         -64.4882    -87.2346   -109.1859
          3      58.4507    -97.9403    -22.9623          58.4849    -97.9403    -14.2837
          (    -104.2115    310.3923      0.5996 ) (     -95.4955    310.4592      0.5993 )
   34     1    -161.2127     99.9442     30.7574        -152.5421     99.9442     30.8313
          2     109.2730    -26.7290     54.3951         109.2730    -17.9302     54.3951
          3      53.4670     73.2156   -111.8768          53.5011     73.2156   -103.1982
          (     -99.9395    282.3191      0.4736 ) (     -91.2235    282.4024      0.4738 )
   35     1     -78.9039    -78.7066    112.1093         -70.2333    -78.7066    112.1832
          2     -89.5840   -115.1328    -65.7612         -89.5840   -106.3339    -65.7612
          3     124.8947    -59.1375   -164.2564         124.9289    -59.1375   -155.5778
          (    -119.4310    312.8367      0.5415 ) (    -110.7150    312.9540      0.5407 )
   36     1     -39.4162      0.0238    -36.8734         -30.7456      0.0238    -36.7994
          2       0.7643    -58.7344     17.9178           0.7643    -49.9355     17.9178
          3     -43.9789     15.9974    -12.9753         -43.9447     15.9974     -4.2967
          (     -37.0420     94.4745      0.5418 ) (     -28.3260     94.3549      0.5409 )
   37     1    1052.6951     -5.1813     12.1267        1061.3657     -5.1813     12.2007
          2     -11.1987   1035.6242     13.3274         -11.1987   1044.4231     13.3274
          3      11.0948      2.2380   1035.1260          11.1290      2.2380   1043.8046
          (    1041.1484     37.9517     -0.1423 ) (    1049.8645     37.9743     -0.1444 )
   38     1    1023.6444      1.1561     -2.8394        1032.3150      1.1561     -2.7655
          2      14.5573   1038.0098      0.1346          14.5573   1046.8086      0.1346
          3       0.2009      2.3081   1074.5712           0.2350      2.3081   1083.2498
          (    1045.4085     54.5057      0.2172 ) (    1054.1245     54.4877      0.2139 )
   39     1    1107.8473     -7.5264     12.3997        1116.5179     -7.5264     12.4736
          2     -20.8741   1137.5394    -28.3703         -20.8741   1146.3383    -28.3703
          3      12.4249    -24.3479   1135.2842          12.4590    -24.3479   1143.9628
          (    1126.8903     66.7115      0.7546 ) (    1135.6064     66.8011      0.7532 )
   40     1    1103.2960      9.1484     20.7833        1111.9666      9.1484     20.8572
          2      18.8899   1115.4103     17.9048          18.8899   1124.2091     17.9048
          3      18.5608     15.8452   1101.1232          18.5949     15.8452   1109.8018
          (    1106.6098     58.5492      0.4970 ) (    1115.3259     58.6830      0.4934 )
   41     1    1104.2466     16.3772     19.2517        1112.9172     16.3772     19.3256
          2       7.9143   1123.2360     30.1743           7.9143   1132.0348     30.1743
          3      24.1930      7.9704   1106.7135          24.2271      7.9704   1115.3922
          (    1111.3987     64.5679      0.3697 ) (    1120.1147     64.7037      0.3668 )
   42     1    1104.2466    -16.3772     19.2517        1112.9172    -16.3772     19.3256
          2      -7.9143   1123.2360    -30.1743          -7.9143   1132.0348    -30.1743
          3      24.1930     -7.9704   1106.7135          24.2271     -7.9704   1115.3922
          (    1111.3987     64.5679      0.3697 ) (    1120.1147     64.7037      0.3668 )
   43     1    1103.2960     -9.1484     20.7833        1111.9666     -9.1484     20.8572
          2     -18.8899   1115.4103    -17.9048         -18.8899   1124.2091    -17.9048
          3      18.5608    -15.8452   1101.1232          18.5949    -15.8452   1109.8018
          (    1106.6098     58.5492      0.4970 ) (    1115.3259     58.6830      0.4934 )
   44     1    1107.8473      7.5264     12.3997        1116.5179      7.5264     12.4736
          2      20.8741   1137.5394     28.3703          20.8741   1146.3383     28.3703
          3      12.4249     24.3479   1135.2842          12.4590     24.3479   1143.9628
          (    1126.8903     66.7115      0.7546 ) (    1135.6064     66.8011      0.7532 )
   45     1    1023.6444     -1.1561     -2.8394        1032.3150     -1.1561     -2.7655
          2     -14.5573   1038.0098     -0.1346         -14.5573   1046.8086     -0.1346
          3       0.2009     -2.3081   1074.5712           0.2350     -2.3081   1083.2498
          (    1045.4085     54.5057      0.2172 ) (    1054.1245     54.4877      0.2139 )
   46     1    1107.8473      7.5264     12.3997        1116.5179      7.5264     12.4736
          2      20.8741   1137.5394     28.3703          20.8741   1146.3383     28.3703
          3      12.4249     24.3479   1135.2842          12.4590     24.3479   1143.9628
          (    1126.8903     66.7115      0.7546 ) (    1135.6064     66.8011      0.7532 )
   47     1    1052.6951      5.1813     12.1267        1061.3657      5.1813     12.2007
          2      11.1987   1035.6242    -13.3274          11.1987   1044.4231    -13.3274
          3      11.0948     -2.2380   1035.1260          11.1290     -2.2380   1043.8046
          (    1041.1484     37.9517     -0.1423 ) (    1049.8645     37.9743     -0.1444 )
   48     1    1103.2960     -9.1484     20.7833        1111.9666     -9.1484     20.8572
          2     -18.8899   1115.4103    -17.9048         -18.8899   1124.2091    -17.9048
          3      18.5608    -15.8452   1101.1232          18.5949    -15.8452   1109.8018
          (    1106.6098     58.5492      0.4970 ) (    1115.3259     58.6830      0.4934 )
   49     1    1104.2466    -16.3772     19.2517        1112.9172    -16.3772     19.3256
          2      -7.9143   1123.2360    -30.1743          -7.9143   1132.0348    -30.1743
          3      24.1930     -7.9704   1106.7135          24.2271     -7.9704   1115.3922
          (    1111.3987     64.5679      0.3697 ) (    1120.1147     64.7037      0.3668 )
   50     1    1104.2466     16.3772     19.2517        1112.9172     16.3772     19.3256
          2       7.9143   1123.2360     30.1743           7.9143   1132.0348     30.1743
          3      24.1930      7.9704   1106.7135          24.2271      7.9704   1115.3922
          (    1111.3987     64.5679      0.3697 ) (    1120.1147     64.7037      0.3668 )
   51     1    1103.2960      9.1484     20.7833        1111.9666      9.1484     20.8572
          2      18.8899   1115.4103     17.9048          18.8899   1124.2091     17.9048
          3      18.5608     15.8452   1101.1232          18.5949     15.8452   1109.8018
          (    1106.6098     58.5492      0.4970 ) (    1115.3259     58.6830      0.4934 )
   52     1    1107.8473     -7.5264     12.3997        1116.5179     -7.5264     12.4736
          2     -20.8741   1137.5394    -28.3703         -20.8741   1146.3383    -28.3703
          3      12.4249    -24.3479   1135.2842          12.4590    -24.3479   1143.9628
          (    1126.8903     66.7115      0.7546 ) (    1135.6064     66.8011      0.7532 )
   53     1    3407.7138    -48.9338     -8.3638        3416.3844    -48.9338     -8.2898
          2     -58.3440   3436.4623     24.3811         -58.3440   3445.2612     24.3811
          3       0.9369     21.4949   3417.8492           0.9710     21.4949   3426.5278
          (    3420.6751    119.9127      0.1707 ) (    3429.3911    119.9392      0.1707 )
   54     1    3480.0499     28.2795     33.2448        3488.7205     28.2795     33.3188
          2      39.4078   3409.0353    -40.2914          39.4078   3417.8341    -40.2914
          3      20.1957    -24.9865   3345.7332          20.2299    -24.9865   3354.4119
          (    3411.6061    172.2150     -0.1013 ) (    3420.3222    172.2325     -0.1023 )
   55     1    3407.7138     48.9338     -8.3638        3416.3844     48.9338     -8.2898
          2      58.3440   3436.4623    -24.3811          58.3440   3445.2612    -24.3811
          3       0.9369    -21.4949   3417.8492           0.9710    -21.4949   3426.5278
          (    3420.6751    119.9127      0.1707 ) (    3429.3911    119.9392      0.1707 )
   56     1    3480.0499    -28.2795     33.2448        3488.7205    -28.2795     33.3188
          2     -39.4078   3409.0353     40.2914         -39.4078   3417.8341     40.2914
          3      20.1957     24.9865   3345.7332          20.2299     24.9865   3354.4119
          (    3411.6061    172.2150     -0.1013 ) (    3420.3222    172.2325     -0.1023 )
   57     1    3480.0499    -28.2795     33.2448        3488.7205    -28.2795     33.3188
          2     -39.4078   3409.0353     40.2914         -39.4078   3417.8341     40.2914
          3      20.1957     24.9865   3345.7332          20.2299     24.9865   3354.4119
          (    3411.6061    172.2150     -0.1013 ) (    3420.3222    172.2325     -0.1023 )
   58     1    3407.7138     48.9338     -8.3638        3416.3844     48.9338     -8.2898
          2      58.3440   3436.4623    -24.3811          58.3440   3445.2612    -24.3811
          3       0.9369    -21.4949   3417.8492           0.9710    -21.4949   3426.5278
          (    3420.6751    119.9127      0.1707 ) (    3429.3911    119.9392      0.1707 )
   59     1    3480.0499     28.2795     33.2448        3488.7205     28.2795     33.3188
          2      39.4078   3409.0353    -40.2914          39.4078   3417.8341    -40.2914
          3      20.1957    -24.9865   3345.7332          20.2299    -24.9865   3354.4119
          (    3411.6061    172.2150     -0.1013 ) (    3420.3222    172.2325     -0.1023 )
   60     1    3407.7138    -48.9338     -8.3638        3416.3844    -48.9338     -8.2898
          2     -58.3440   3436.4623     24.3811         -58.3440   3445.2612     24.3811
          3       0.9369     21.4949   3417.8492           0.9710     21.4949   3426.5278
          (    3420.6751    119.9127      0.1707 ) (    3429.3911    119.9392      0.1707 )
```

The susceptibility's mean is -324.0. For a cell of 756.8 Å³ that is -0.711×10⁻⁶ by volume, so the sample's own field adds −(8π/3) × (-0.711) = 5.96 ppm. Atom 1's tensor without that term has the diagonal -39.42, -58.73, -12.98, whose mean is -37.04. With the term, and averaged over like atoms, O1 has -31.09 ppm. Like atoms differ by at most 0.00 ppm before they are averaged.

| Site | σ₁₁ | σ₂₂ | σ₃₃ | Isotropic |
| --- | --- | --- | --- | --- |
| O1 | -69.7 | -48.1 | 24.5 | -31.1 |
| O2 | -241.9 | -169.8 | 71.3 | -113.5 |
| O3 | -212.9 | -138.6 | 69.6 | -94.0 |
| O4 | -222.6 | -160.3 | 88.1 | -98.3 |
| O5 | -208.2 | -163.1 | 75.7 | -98.5 |
| O6 | -230.4 | -141.2 | 20.2 | -117.1 |
| O7 | -186.7 | -175.3 | 51.2 | -103.6 |
| O8 | -85.8 | -18.6 | 80.8 | -7.9 |
| O9 | -110.5 | -28.3 | 74.1 | -21.6 |
| Ca1 | 1027.1 | 1048.9 | 1065.2 | 1047.1 |
| Ca2 | 1026.0 | 1047.5 | 1080.6 | 1051.4 |
| Ca3 | 1107.7 | 1116.1 | 1174.7 | 1132.8 |
| Ca4 | 1087.9 | 1103.0 | 1146.8 | 1112.6 |
| Ca5 | 1088.8 | 1109.5 | 1153.7 | 1117.4 |
| Ta1 | 3370.0 | 3419.9 | 3490.0 | 3426.6 |
| Ta2 | 3328.5 | 3423.5 | 3500.7 | 3417.6 |

| Site | Atoms | Isotropic shielding (ppm) | Span (ppm) | Skew |
| --- | --- | --- | --- | --- |
| O1 | 4 | -33.9 ± 2.9 | 91.4 ± 2.7 | +0.54 |
| O2 | 4 | -110.4 ± 3.1 | 297.7 ± 15.5 | +0.59 |
| O3 | 4 | -93.1 ± 0.9 | 278.5 ± 4.0 | +0.48 |
| O4 | 4 | -95.8 ± 2.4 | 298.0 ± 12.6 | +0.63 |
| O5 | 4 | -97.5 ± 1.0 | 284.7 ± 0.8 | +0.63 |
| O6 | 4 | -118.9 ± 1.8 | 247.9 ± 2.7 | +0.28 |
| O7 | 4 | -105.9 ± 2.3 | 235.9 ± 2.0 | +0.89 |
| O8 | 4 | -13.6 ± 5.7 | 162.1 ± 4.5 | +0.18 |
| O9 | 4 | -25.5 ± 3.9 | 182.4 ± 2.1 | +0.07 |
| Ca1 | 2 | 1048.6 ± 1.5 | 34.5 ± 3.6 | +0.03 |
| Ca2 | 2 | 1052.9 ± 1.5 | 52.0 ± 2.6 | +0.35 |
| Ca3 | 4 | 1126.7 ± 6.2 | 69.3 ± 2.3 | +0.66 |
| Ca4 | 4 | 1108.2 ± 4.4 | 59.7 ± 0.8 | +0.34 |
| Ca5 | 4 | 1114.4 ± 3.0 | 64.0 ± 0.9 | +0.42 |
| Ta1 | 4 | 3422.3 ± 4.3 | 125.1 ± 5.1 | +0.14 |
| Ta2 | 4 | 3417.7 ± 0.1 | 167.4 ± 4.9 | -0.04 |

### KTaO3, a competing phase

Within 0.02 Å its space group is Pm-3m, and its cell of 5 atoms has these vectors in Å, which fix x, y and z: a₁ = (2.8158, 1.6257, 2.2990); a₂ = (-2.8158, 1.6257, 2.2990); a₃ = (0.0000, -3.2514, 2.2990). Each atom's number in VASP's tables for this cell (a supercell has its own), its site and its fractional coordinates are:

```
  1 O1    0.49088 0.99082 0.99082
  2 O1    0.99082 0.99082 0.49088
  3 O1    0.99082 0.49088 0.99082
  4 K1    0.49065 0.49065 0.49065
  5 Ta1   0.99049 0.99049 0.99049
```

| Site | Atoms in the cell | Neighbours (within 1.2 times either atom's nearest, as they are or scaled by covalent radii, with no atom but hydrogen between; a cation among anions lists only those) |
| --- | --- | --- |
| O1 | 3 | 2 Ta at 1.99 Å; 4 K at 2.81 Å |
| K1 | 1 | 12 O at 2.81 Å |
| Ta1 | 1 | 6 O at 1.99 Å |

The main mesh makes the crystal repeat after at least 33.8 Å, with 540 k-points. On it r²SCAN-L's least direct gap is 3.07 eV. VASP's susceptibility, in 10⁻⁶ cm³ per mole of cells, and its tensors, in ppm, are:

```
Approximate magnetic susceptibility, vGv (10^-6 cm^3/mole)
     1        -19.348825          0.000000          0.000000
     2          0.000000        -19.972658         -1.016512
     3          0.000000         -0.791051        -19.414484

CSA tensor (J. Mason, Solid State Nucl. Magn. Reson. 2, 285 (1993))
  for chemical shielding  (including the isotropic core contribution)
  BDIR labels direction of applied magnetic field (i.e. B0)
  For BDIR==1, B0 along x-axis, etc.
  Induced field listed along cartesian directions for each BDIR
 ------------------------------------------------------------------------------------------
                 EXCLUDING G=0 CONTRIBUTION              INCLUDING G=0 CONTRIBUTION
 ------------------------------------------------------------------------------------------
  ion  BDIR            X           Y           Z                X           Y           Z
          (   iso_shield        span        skew ) (   iso_shield        span        skew )
 ------------------------------------------------------------------------------------------
    1     1     -85.6041    103.6603    146.5721         -77.0403    103.6603    146.5721
          2     103.6447   -204.8759     84.3203         103.6447   -196.1946     84.4950
          3     146.5658     84.3300   -145.2366         146.5658     84.4591   -136.7208
          (    -145.2389    359.0339      0.9965 ) (    -136.6519    359.0468      0.9972 )
    2     1    -265.1367      0.0000      0.0000        -256.5729      0.0000      0.0000
          2       0.0000    -25.7555   -169.2500           0.0000    -17.0742   -169.0753
          3       0.0000   -169.2534   -145.4368           0.0000   -169.1243   -136.9210
          (    -145.4430    359.0595      0.9999 ) (    -136.8560    358.9787      0.9990 )
    3     1     -85.6041   -103.6603   -146.5721         -77.0403   -103.6603   -146.5721
          2    -103.6447   -204.8759     84.3203        -103.6447   -196.1946     84.4950
          3    -146.5658     84.3300   -145.2366        -146.5658     84.4591   -136.7208
          (    -145.2389    359.0339      0.9965 ) (    -136.6519    359.0468      0.9972 )
    4     1    1159.0300      0.0000      0.0000        1167.5939      0.0000      0.0000
          2       0.0000   1159.0081     -0.0224           0.0000   1167.6894      0.1523
          3       0.0000     -0.0279   1159.0449           0.0000      0.1011   1167.5607
          (    1159.0277      0.0624     -0.1122 ) (    1167.6147      0.2842      0.2195 )
    5     1    3593.9991      0.0000      0.0000        3602.5629      0.0000      0.0000
          2       0.0000   3593.8923      0.1295           0.0000   3602.5736      0.3041
          3       0.0000      0.1310   3593.8682           0.0000      0.2600   3602.3840
          (    3593.9199      0.2615     -0.9086 ) (    3602.5069      0.5951     -0.2827 )
```

The susceptibility's mean is -19.6. For a cell of 63.1 Å³ that is -0.515×10⁻⁶ by volume, so the sample's own field adds −(8π/3) × (-0.515) = 4.31 ppm. Atom 1's tensor without that term has the diagonal -85.60, -204.88, -145.24, whose mean is -145.24. With the term, and averaged over like atoms, O1 has -140.99 ppm. Like atoms differ by at most 0.20 ppm before they are averaged.

| Site | σ₁₁ | σ₂₂ | σ₃₃ | Isotropic |
| --- | --- | --- | --- | --- |
| O1 | -260.6 | -260.6 | 98.2 | -141.0 |
| K1 | 1163.3 | 1163.4 | 1163.4 | 1163.3 |
| Ta1 | 3598.1 | 3598.3 | 3598.3 | 3598.2 |

The coarser mesh makes the crystal repeat after at least 27.6 Å, with 300 k-points. On it r²SCAN-L's least direct gap is 3.10 eV. VASP's susceptibility, in 10⁻⁶ cm³ per mole of cells, and its tensors, in ppm, are:

```
Approximate magnetic susceptibility, vGv (10^-6 cm^3/mole)
     1        -19.437966         -0.000000         -0.000000
     2         -0.000000        -19.936668         -0.477604
     3         -0.000000         -0.560464        -18.048388

CSA tensor (J. Mason, Solid State Nucl. Magn. Reson. 2, 285 (1993))
  for chemical shielding  (including the isotropic core contribution)
  BDIR labels direction of applied magnetic field (i.e. B0)
  For BDIR==1, B0 along x-axis, etc.
  Induced field listed along cartesian directions for each BDIR
 ------------------------------------------------------------------------------------------
                 EXCLUDING G=0 CONTRIBUTION              INCLUDING G=0 CONTRIBUTION
 ------------------------------------------------------------------------------------------
  ion  BDIR            X           Y           Z                X           Y           Z
          (   iso_shield        span        skew ) (   iso_shield        span        skew )
 ------------------------------------------------------------------------------------------
    1     1     -86.1182    103.9409    147.0066         -77.5427    103.9409    147.0066
          2     103.8993   -204.3519     83.5853         103.8993   -195.6952     83.6636
          3     146.9611     83.5942   -145.2069         146.9611     83.7012   -137.0195
          (    -145.2257    360.0202      0.9851 ) (    -136.7525    360.0318      0.9855 )
    2     1    -266.1397     -0.0000     -0.0000        -257.5643     -0.0000     -0.0000
          2      -0.0000    -26.1351   -169.7272          -0.0000    -17.4784   -169.6489
          3      -0.0000   -169.7636   -146.1022          -0.0000   -169.6566   -137.9149
          (    -146.1257    360.0640      0.9999 ) (    -137.6525    360.0461      0.9991 )
    3     1     -86.1182   -103.9409   -147.0066         -77.5427   -103.9409   -147.0066
          2    -103.8993   -204.3519     83.5853        -103.8993   -195.6952     83.6636
          3    -146.9611     83.5942   -145.2069        -146.9611     83.7012   -137.0195
          (    -145.2257    360.0202      0.9851 ) (    -136.7525    360.0318      0.9855 )
    4     1    1159.0656     -0.0000     -0.0000        1167.6411     -0.0000      0.0000
          2      -0.0000   1158.9776     -0.0990           0.0000   1167.6343     -0.0207
          3      -0.0000     -0.1001   1159.0903          -0.0000      0.0069   1167.2776
          (    1159.0445      0.2287     -0.2772 ) (    1167.5177      0.3636     -0.9636 )
    5     1    3593.9954      0.0000     -0.0000        3602.5709      0.0000     -0.0000
          2      -0.0000   3593.7843      0.1341          -0.0000   3602.4410      0.2124
          3      -0.0000      0.1535   3593.8940          -0.0000      0.2604   3602.0813
          (    3593.8912      0.3102     -0.9842 ) (    3602.3644      0.6067     -0.9582 )
```

The susceptibility's mean is -19.1. For a cell of 63.1 Å³ that is -0.503×10⁻⁶ by volume, so the sample's own field adds −(8π/3) × (-0.503) = 4.22 ppm. Atom 1's tensor without that term has the diagonal -86.12, -204.35, -145.21, whose mean is -145.23. With the term, and averaged over like atoms, O1 has -141.31 ppm. Like atoms differ by at most 0.90 ppm before they are averaged.

| Site | σ₁₁ | σ₂₂ | σ₃₃ | Isotropic |
| --- | --- | --- | --- | --- |
| O1 | -261.1 | -260.9 | 98.1 | -141.3 |
| K1 | 1163.1 | 1163.4 | 1163.4 | 1163.3 |
| Ta1 | 3597.9 | 3598.2 | 3598.2 | 3598.1 |

| Site | Atoms | Isotropic shielding (ppm) | Span (ppm) | Skew |
| --- | --- | --- | --- | --- |
| O1 | 3 | -141.0 ± 0.3 | 358.8 ± 0.4 | +1.00 |
| K1 | 1 | 1163.3 ± 0.1 | 0.0 ± 0.3 | none |
| Ta1 | 1 | 3598.2 ± 0.1 | 0.1 ± 0.2 | none |

### NaTaO3, a competing phase

Within 0.02 Å its space group is Pmc21, and its cell of 20 atoms has these vectors in Å, which fix x, y and z: a₁ = (0.0000, 5.4252, 0.0000); a₂ = (0.0000, 0.0000, 5.5072); a₃ = (7.7384, 0.0000, 0.0000). Each atom's number in VASP's tables for this cell (a supercell has its own), its site and its fractional coordinates are:

```
  1 O1    0.67526 0.48679 0.00000
  2 O2    0.82509 0.51923 0.50000
  3 O2    0.17491 0.01923 0.50000
  4 O1    0.32474 0.98679 0.00000
  5 O3    0.95937 0.79193 0.78839
  6 O4    0.54040 0.21344 0.28854
  7 O4    0.54040 0.21344 0.71146
  8 O3    0.95937 0.79193 0.21161
  9 O3    0.04063 0.29193 0.21161
 10 O4    0.45960 0.71344 0.71146
 11 O4    0.45960 0.71344 0.28854
 12 O3    0.04063 0.29193 0.78839
 13 Na1   0.75589 0.03224 0.00000
 14 Na2   0.74321 0.96998 0.50000
 15 Na1   0.24411 0.53224 0.00000
 16 Na2   0.25679 0.46998 0.50000
 17 Ta1   0.24968 0.00105 0.25006
 18 Ta1   0.24968 0.00105 0.74994
 19 Ta1   0.75032 0.50105 0.25006
 20 Ta1   0.75032 0.50105 0.74994
```

| Site | Atoms in the cell | Neighbours (within 1.2 times either atom's nearest, as they are or scaled by covalent radii, with no atom but hydrogen between; a cation among anions lists only those) |
| --- | --- | --- |
| O1 | 2 | 2 Ta at 1.98 Å; 2 Na at 2.35–2.54 Å |
| O2 | 2 | 2 Ta at 1.98 Å; 2 Na at 2.36–2.52 Å |
| O3 | 4 | 2 Ta at 1.97–1.99 Å; 3 Na at 2.38–2.71 Å |
| O4 | 4 | 2 Ta at 1.97–1.99 Å; 3 Na at 2.38–2.71 Å |
| Na1 | 2 | 8 O at 2.35–2.71 Å |
| Na2 | 2 | 8 O at 2.36–2.71 Å |
| Ta1 | 4 | 6 O at 1.97–1.99 Å |

The main mesh makes the crystal repeat after at least 32.6 Å, with 180 k-points. On it r²SCAN-L's least direct gap is 3.13 eV. VASP's susceptibility, in 10⁻⁶ cm³ per mole of cells, and its tensors, in ppm, are:

```
Approximate magnetic susceptibility, vGv (10^-6 cm^3/mole)
     1        -61.199262          0.000000          0.000000
     2          0.000000        -67.961710          0.000000
     3          0.000000          0.000000        -68.902588

CSA tensor (J. Mason, Solid State Nucl. Magn. Reson. 2, 285 (1993))
  for chemical shielding  (including the isotropic core contribution)
  BDIR labels direction of applied magnetic field (i.e. B0)
  For BDIR==1, B0 along x-axis, etc.
  Induced field listed along cartesian directions for each BDIR
 ------------------------------------------------------------------------------------------
                 EXCLUDING G=0 CONTRIBUTION              INCLUDING G=0 CONTRIBUTION
 ------------------------------------------------------------------------------------------
  ion  BDIR            X           Y           Z                X           Y           Z
          (   iso_shield        span        skew ) (   iso_shield        span        skew )
 ------------------------------------------------------------------------------------------
    1     1     110.5195      0.0000      0.0000         118.4549      0.0000      0.0000
          2       0.0000   -197.5557     -4.7604           0.0000   -189.3251     -4.7604
          3       0.0000      8.4425   -202.3499           0.0000      8.4425   -194.0717
          (     -96.4620    313.4948      0.9614 ) (     -88.3140    313.1570      0.9616 )
    2     1     110.0121      0.0000      0.0000         117.9475      0.0000      0.0000
          2       0.0000   -198.3003     -3.3020           0.0000   -190.0698     -3.3020
          3       0.0000      8.7884   -202.0812           0.0000      8.7884   -193.8030
          (     -96.7898    313.5343      0.9575 ) (     -88.6418    313.2019      0.9576 )
    3     1     110.0121      0.0000      0.0000         117.9475      0.0000      0.0000
          2       0.0000   -198.3003      3.3020           0.0000   -190.0698      3.3020
          3       0.0000     -8.7884   -202.0812           0.0000     -8.7884   -193.8030
          (     -96.7898    313.5343      0.9575 ) (     -88.6418    313.2019      0.9576 )
    4     1     110.5195      0.0000      0.0000         118.4549      0.0000      0.0000
          2       0.0000   -197.5557      4.7604           0.0000   -189.3251      4.7604
          3       0.0000     -8.4425   -202.3499           0.0000     -8.4425   -194.0717
          (     -96.4620    313.4948      0.9614 ) (     -88.3140    313.1570      0.9616 )
    5     1    -200.0930     -7.7513      1.2237        -192.1575     -7.7513      1.2237
          2      -4.4611    -48.8410    153.0801          -4.4611    -40.6104    153.0801
          3       3.2957    156.8800    -43.0329           3.2957    156.8800    -34.7547
          (     -97.3223    315.5784      0.9245 ) (     -89.1742    315.7297      0.9247 )
    6     1    -199.4298      3.5073     -4.4408        -191.4944      3.5073     -4.4408
          2       1.9068    -53.6237    152.9738           1.9068    -45.3931    152.9738
          3      -6.9676    158.3543    -37.2472          -6.9676    158.3543    -28.9690
          (     -96.7669    316.8045      0.9247 ) (     -88.6188    316.9429      0.9250 )
    7     1    -199.4298     -3.5073      4.4408        -191.4944     -3.5073      4.4408
          2      -1.9068    -53.6237    152.9738          -1.9068    -45.3931    152.9738
          3       6.9676    158.3543    -37.2472           6.9676    158.3543    -28.9690
          (     -96.7669    316.8045      0.9247 ) (     -88.6188    316.9429      0.9250 )
    8     1    -200.0930      7.7513     -1.2237        -192.1575      7.7513     -1.2237
          2       4.4611    -48.8410    153.0801           4.4611    -40.6104    153.0801
          3      -3.2957    156.8800    -43.0329          -3.2957    156.8800    -34.7547
          (     -97.3223    315.5784      0.9245 ) (     -89.1742    315.7297      0.9247 )
    9     1    -200.0930     -7.7513     -1.2237        -192.1575     -7.7513     -1.2237
          2      -4.4611    -48.8410   -153.0801          -4.4611    -40.6104   -153.0801
          3      -3.2957   -156.8800    -43.0329          -3.2957   -156.8800    -34.7547
          (     -97.3223    315.5784      0.9245 ) (     -89.1742    315.7297      0.9247 )
   10     1    -199.4298      3.5073      4.4408        -191.4944      3.5073      4.4408
          2       1.9068    -53.6237   -152.9738           1.9068    -45.3931   -152.9738
          3       6.9676   -158.3543    -37.2472           6.9676   -158.3543    -28.9690
          (     -96.7669    316.8045      0.9247 ) (     -88.6188    316.9429      0.9250 )
   11     1    -199.4298     -3.5073     -4.4408        -191.4944     -3.5073     -4.4408
          2      -1.9068    -53.6237   -152.9738          -1.9068    -45.3931   -152.9738
          3      -6.9676   -158.3543    -37.2472          -6.9676   -158.3543    -28.9690
          (     -96.7669    316.8045      0.9247 ) (     -88.6188    316.9429      0.9250 )
   12     1    -200.0930      7.7513      1.2237        -192.1575      7.7513      1.2237
          2       4.4611    -48.8410   -153.0801           4.4611    -40.6104   -153.0801
          3       3.2957   -156.8800    -43.0329           3.2957   -156.8800    -34.7547
          (     -97.3223    315.5784      0.9245 ) (     -89.1742    315.7297      0.9247 )
   13     1     560.2250      0.0000      0.0000         568.1604      0.0000      0.0000
          2       0.0000    566.4468     -8.9953           0.0000    574.6774     -8.9953
          3       0.0000     -6.4695    559.7134           0.0000     -6.4695    567.9915
          (     562.1284     16.8671      0.3385 ) (     570.2765     16.8482      0.3768 )
   14     1     560.2409      0.0000      0.0000         568.1764      0.0000      0.0000
          2       0.0000    566.2563     -8.8999           0.0000    574.4869     -8.8999
          3       0.0000     -6.2581    560.6141           0.0000     -6.2581    568.8923
          (     562.3705     16.1740      0.3950 ) (     570.5185     16.1575      0.4349 )
   15     1     560.2250      0.0000      0.0000         568.1604      0.0000      0.0000
          2       0.0000    566.4468      8.9953           0.0000    574.6774      8.9953
          3       0.0000      6.4695    559.7134           0.0000      6.4695    567.9915
          (     562.1284     16.8671      0.3385 ) (     570.2765     16.8482      0.3768 )
   16     1     560.2409      0.0000      0.0000         568.1764      0.0000      0.0000
          2       0.0000    566.2563      8.8999           0.0000    574.4869      8.8999
          3       0.0000      6.2581    560.6141           0.0000      6.2581    568.8923
          (     562.3705     16.1740      0.3950 ) (     570.5185     16.1575      0.4349 )
   17     1    3662.5818    -23.8006     45.9313        3670.5173    -23.8006     45.9313
          2      34.0625   3640.0087     -2.4731          34.0625   3648.2393     -2.4731
          3      23.0140     18.3722   3679.9475          23.0140     18.3722   3688.2256
          (    3660.8460     72.6189      0.9058 ) (    3668.9941     72.6855      0.9025 )
   18     1    3662.5818     23.8006    -45.9313        3670.5173     23.8006    -45.9313
          2     -34.0625   3640.0087     -2.4731         -34.0625   3648.2393     -2.4731
          3     -23.0140     18.3722   3679.9475         -23.0140     18.3722   3688.2256
          (    3660.8460     72.6189      0.9058 ) (    3668.9941     72.6855      0.9025 )
   19     1    3662.5818     23.8006     45.9313        3670.5173     23.8006     45.9313
          2     -34.0625   3640.0087      2.4731         -34.0625   3648.2393      2.4731
          3      23.0140    -18.3722   3679.9475          23.0140    -18.3722   3688.2256
          (    3660.8460     72.6189      0.9058 ) (    3668.9941     72.6855      0.9025 )
   20     1    3662.5818    -23.8006    -45.9313        3670.5173    -23.8006    -45.9313
          2      34.0625   3640.0087      2.4731          34.0625   3648.2393      2.4731
          3     -23.0140    -18.3722   3679.9475         -23.0140    -18.3722   3688.2256
          (    3660.8460     72.6189      0.9058 ) (    3668.9941     72.6855      0.9025 )
```

The susceptibility's mean is -66.0. For a cell of 231.2 Å³ that is -0.474×10⁻⁶ by volume, so the sample's own field adds −(8π/3) × (-0.474) = 3.97 ppm. Atom 1's tensor without that term has the diagonal 110.52, -197.56, -202.35, whose mean is -96.46. With the term, and averaged over like atoms, O1 has -92.49 ppm. Like atoms differ by at most 0.00 ppm before they are averaged.

| Site | σ₁₁ | σ₂₂ | σ₃₃ | Isotropic |
| --- | --- | --- | --- | --- |
| O1 | -198.8 | -192.8 | 114.2 | -92.5 |
| O2 | -199.4 | -192.8 | 113.7 | -92.8 |
| O3 | -202.6 | -190.7 | 113.2 | -93.3 |
| O4 | -202.4 | -190.5 | 114.6 | -92.8 |
| Na1 | 558.8 | 563.9 | 575.6 | 566.1 |
| Na2 | 559.5 | 563.9 | 575.6 | 566.3 |
| Ta1 | 3639.4 | 3643.0 | 3712.1 | 3664.8 |

The coarser mesh makes the crystal repeat after at least 23.2 Å, with 75 k-points. On it r²SCAN-L's least direct gap is 3.25 eV. VASP's susceptibility, in 10⁻⁶ cm³ per mole of cells, and its tensors, in ppm, are:

```
Approximate magnetic susceptibility, vGv (10^-6 cm^3/mole)
     1        -59.878416          0.000000          0.000000
     2          0.000000        -65.140161          0.000000
     3          0.000000          0.000000        -65.952807

CSA tensor (J. Mason, Solid State Nucl. Magn. Reson. 2, 285 (1993))
  for chemical shielding  (including the isotropic core contribution)
  BDIR labels direction of applied magnetic field (i.e. B0)
  For BDIR==1, B0 along x-axis, etc.
  Induced field listed along cartesian directions for each BDIR
 ------------------------------------------------------------------------------------------
                 EXCLUDING G=0 CONTRIBUTION              INCLUDING G=0 CONTRIBUTION
 ------------------------------------------------------------------------------------------
  ion  BDIR            X           Y           Z                X           Y           Z
          (   iso_shield        span        skew ) (   iso_shield        span        skew )
 ------------------------------------------------------------------------------------------
    1     1     110.5648      0.0000      0.0000         118.4286      0.0000      0.0000
          2       0.0000   -202.1360     -5.1527           0.0000   -194.0612     -5.1527
          3       0.0000      9.2078   -206.8351           0.0000      9.2078   -198.7119
          (     -99.4688    318.1538      0.9610 ) (     -91.4482    317.9003      0.9612 )
    2     1     110.0571      0.0000      0.0000         117.9210      0.0000      0.0000
          2       0.0000   -202.7080     -3.9810           0.0000   -194.6332     -3.9810
          3       0.0000      9.1021   -206.6335           0.0000      9.1021   -198.5103
          (     -99.7614    317.9542      0.9594 ) (     -91.7408    317.7043      0.9596 )
    3     1     110.0571      0.0000      0.0000         117.9210      0.0000      0.0000
          2       0.0000   -202.7080      3.9810           0.0000   -194.6332      3.9810
          3       0.0000     -9.1021   -206.6335           0.0000     -9.1021   -198.5103
          (     -99.7614    317.9542      0.9594 ) (     -91.7408    317.7043      0.9596 )
    4     1     110.5648      0.0000      0.0000         118.4286      0.0000      0.0000
          2       0.0000   -202.1360      5.1527           0.0000   -194.0612      5.1527
          3       0.0000     -9.2078   -206.8351           0.0000     -9.2078   -198.7119
          (     -99.4688    318.1538      0.9610 ) (     -91.4482    317.9003      0.9612 )
    5     1    -200.8086     -7.7784      1.1787        -192.9447     -7.7784      1.1787
          2      -4.4786    -49.7289    154.1166          -4.4786    -41.6541    154.1166
          3       3.2227    157.9220    -43.8474           3.2227    157.9220    -35.7242
          (     -98.1283    317.1159      0.9243 ) (     -90.1077    317.2159      0.9246 )
    6     1    -200.1687      3.5452     -4.4221        -192.3049      3.5452     -4.4221
          2       1.8716    -54.4626    154.0423           1.8716    -46.3878    154.0423
          3      -6.8685    159.3534    -38.0899          -6.8685    159.3534    -29.9667
          (     -97.5737    318.3778      0.9241 ) (     -89.5531    318.4691      0.9245 )
    7     1    -200.1687     -3.5452      4.4221        -192.3049     -3.5452      4.4221
          2      -1.8716    -54.4626    154.0423          -1.8716    -46.3878    154.0423
          3       6.8685    159.3534    -38.0899           6.8685    159.3534    -29.9667
          (     -97.5737    318.3778      0.9241 ) (     -89.5531    318.4691      0.9245 )
    8     1    -200.8086      7.7784     -1.1787        -192.9447      7.7784     -1.1787
          2       4.4786    -49.7289    154.1166           4.4786    -41.6541    154.1166
          3      -3.2227    157.9220    -43.8474          -3.2227    157.9220    -35.7242
          (     -98.1283    317.1159      0.9243 ) (     -90.1077    317.2159      0.9246 )
    9     1    -200.8086     -7.7784     -1.1787        -192.9447     -7.7784     -1.1787
          2      -4.4786    -49.7289   -154.1166          -4.4786    -41.6541   -154.1166
          3      -3.2227   -157.9220    -43.8474          -3.2227   -157.9220    -35.7242
          (     -98.1283    317.1159      0.9243 ) (     -90.1077    317.2159      0.9246 )
   10     1    -200.1687      3.5452      4.4221        -192.3049      3.5452      4.4221
          2       1.8716    -54.4626   -154.0423           1.8716    -46.3878   -154.0423
          3       6.8685   -159.3534    -38.0899           6.8685   -159.3534    -29.9667
          (     -97.5737    318.3778      0.9241 ) (     -89.5531    318.4691      0.9245 )
   11     1    -200.1687     -3.5452     -4.4221        -192.3049     -3.5452     -4.4221
          2      -1.8716    -54.4626   -154.0423          -1.8716    -46.3878   -154.0423
          3      -6.8685   -159.3534    -38.0899          -6.8685   -159.3534    -29.9667
          (     -97.5737    318.3778      0.9241 ) (     -89.5531    318.4691      0.9245 )
   12     1    -200.8086      7.7784      1.1787        -192.9447      7.7784      1.1787
          2       4.4786    -49.7289   -154.1166           4.4786    -41.6541   -154.1166
          3       3.2227   -157.9220    -43.8474           3.2227   -157.9220    -35.7242
          (     -98.1283    317.1159      0.9243 ) (     -90.1077    317.2159      0.9246 )
   13     1     560.1319      0.0000      0.0000         567.9957      0.0000      0.0000
          2       0.0000    566.3556     -8.9818           0.0000    574.4304     -8.9818
          3       0.0000     -6.4811    559.6200           0.0000     -6.4811    567.7432
          (     562.0358     16.8662      0.3387 ) (     570.0565     16.8470      0.3670 )
   14     1     560.1313      0.0000      0.0000         567.9952      0.0000      0.0000
          2       0.0000    566.1482     -8.8966           0.0000    574.2231     -8.8966
          3       0.0000     -6.2592    560.5142           0.0000     -6.2592    568.6374
          (     562.2646     16.1691      0.3958 ) (     570.2852     16.1523      0.4253 )
   15     1     560.1319      0.0000      0.0000         567.9957      0.0000      0.0000
          2       0.0000    566.3556      8.9818           0.0000    574.4304      8.9818
          3       0.0000      6.4811    559.6200           0.0000      6.4811    567.7432
          (     562.0358     16.8662      0.3387 ) (     570.0565     16.8470      0.3670 )
   16     1     560.1313      0.0000      0.0000         567.9952      0.0000      0.0000
          2       0.0000    566.1482      8.8966           0.0000    574.2231      8.8966
          3       0.0000      6.2592    560.5142           0.0000      6.2592    568.6374
          (     562.2646     16.1691      0.3958 ) (     570.2852     16.1523      0.4253 )
   17     1    3661.3061    -23.9744     46.1035        3669.1700    -23.9744     46.1035
          2      30.7923   3632.1691     -2.3419          30.7923   3640.2439     -2.3419
          3      23.5110     17.9421   3671.3601          23.5110     17.9421   3679.4833
          (    3654.9451     73.7592      0.8637 ) (    3662.9657     73.7358      0.8644 )
   18     1    3661.3061     23.9744    -46.1035        3669.1700     23.9744    -46.1035
          2     -30.7923   3632.1691     -2.3419         -30.7923   3640.2439     -2.3419
          3     -23.5110     17.9421   3671.3601         -23.5110     17.9421   3679.4833
          (    3654.9451     73.7592      0.8637 ) (    3662.9657     73.7358      0.8644 )
   19     1    3661.3061     23.9744     46.1035        3669.1700     23.9744     46.1035
          2     -30.7923   3632.1691      2.3419         -30.7923   3640.2439      2.3419
          3      23.5110    -17.9421   3671.3601          23.5110    -17.9421   3679.4833
          (    3654.9451     73.7592      0.8637 ) (    3662.9657     73.7358      0.8644 )
   20     1    3661.3061    -23.9744    -46.1035        3669.1700    -23.9744    -46.1035
          2      30.7923   3632.1691      2.3419          30.7923   3640.2439      2.3419
          3     -23.5110    -17.9421   3671.3601         -23.5110    -17.9421   3679.4833
          (    3654.9451     73.7592      0.8637 ) (    3662.9657     73.7358      0.8644 )
```

The susceptibility's mean is -63.7. For a cell of 231.2 Å³ that is -0.457×10⁻⁶ by volume, so the sample's own field adds −(8π/3) × (-0.457) = 3.83 ppm. Atom 1's tensor without that term has the diagonal 110.56, -202.14, -206.84, whose mean is -99.47. With the term, and averaged over like atoms, O1 has -95.64 ppm. Like atoms differ by at most 0.00 ppm before they are averaged.

| Site | σ₁₁ | σ₂₂ | σ₃₃ | Isotropic |
| --- | --- | --- | --- | --- |
| O1 | -203.6 | -197.5 | 114.2 | -95.6 |
| O2 | -203.9 | -197.5 | 113.7 | -95.9 |
| O3 | -204.0 | -192.1 | 113.2 | -94.3 |
| O4 | -203.9 | -191.9 | 114.6 | -93.7 |
| Na1 | 558.5 | 563.7 | 575.4 | 565.9 |
| Na2 | 559.2 | 563.7 | 575.4 | 566.1 |
| Ta1 | 3632.5 | 3637.5 | 3706.3 | 3658.8 |

| Site | Atoms | Isotropic shielding (ppm) | Span (ppm) | Skew |
| --- | --- | --- | --- | --- |
| O1 | 2 | -92.5 ± 3.1 | 313.0 ± 4.8 | +0.96 |
| O2 | 2 | -92.8 ± 3.1 | 313.1 ± 4.5 | +0.96 |
| O3 | 4 | -93.3 ± 0.9 | 315.8 ± 1.5 | +0.92 |
| O4 | 4 | -92.8 ± 0.9 | 317.0 ± 1.5 | +0.93 |
| Na1 | 2 | 566.1 ± 0.2 | 16.8 ± <0.1 | +0.39 |
| Na2 | 2 | 566.3 ± 0.2 | 16.2 ± <0.1 | +0.45 |
| Ta1 | 4 | 3664.8 ± 6.0 | 72.7 ± 1.0 | +0.90 |

### Tl2O, a competing phase

It has no shieldings, since its least direct gap is under 1 eV, where the response converges too slowly with the k-mesh to be trusted.

### Cu2O, a competing phase

It has no shieldings, since its least direct gap is under 1 eV, where the response converges too slowly with the k-mesh to be trusted.

### Shifts

O's mean shielding in Ca4Ta2O9 is -77.2 ppm, so O1 has a shift of -77.2 − (-55.6) = -21.6 ppm. The others follow in the same way.

| Element | Reference | Its mean shielding (ppm) |
| --- | --- | --- |
| O | Ca4Ta2O9 | -77.2 |
| Na | NaTaO3 | 566.2 |
| K | KTaO3 | 1163.3 |
| Ca | Ca4Ta2O9 | 1100.0 |
| Ta | Ca4Ta2O9 | 3420.0 |

| Phase | Site | Reference | Shift (ppm) |
| --- | --- | --- | --- |
| S98 | O1 | Ca4Ta2O9 | -21.6 ± 24.7 |
| S98 | O2 | Ca4Ta2O9 | -17.1 ± 26.3 |
| S98 | O3 | Ca4Ta2O9 | -23.5 ± 1.6 |
| S98 | O4 | Ca4Ta2O9 | +86.1 ± 4.6 |
| S98 | O5 | Ca4Ta2O9 | +72.5 ± 7.9 |
| S98 | O6 | Ca4Ta2O9 | +56.9 ± 20.0 |
| S98 | O7 | Ca4Ta2O9 | +86.4 ± 3.0 |
| S98 | O8 | Ca4Ta2O9 | -107.6 ± 21.8 |
| S98 | O9 | Ca4Ta2O9 | +97.6 ± 7.9 |
| S98 | O10 | Ca4Ta2O9 | +70.6 ± 6.8 |
| S98 | O11 | Ca4Ta2O9 | +74.6 ± 7.2 |
| S98 | O12 | Ca4Ta2O9 | -66.0 ± 5.8 |
| S98 | O13 | Ca4Ta2O9 | +34.1 ± 30.2 |
| S98 | O14 | Ca4Ta2O9 | +0.0 ± 5.8 |
| S98 | O15 | Ca4Ta2O9 | -6.3 ± 11.8 |
| S98 | O16 | Ca4Ta2O9 | -8.9 ± 5.1 |
| S98 | O17 | Ca4Ta2O9 | -11.0 ± 32.0 |
| S98 | O18 | Ca4Ta2O9 | -14.4 ± 10.9 |
| S98 | O19 | Ca4Ta2O9 | +53.5 ± 15.0 |
| S98 | O20 | Ca4Ta2O9 | -20.7 ± 10.5 |
| S98 | O21 | Ca4Ta2O9 | -17.5 ± 18.1 |
| S98 | O22 | Ca4Ta2O9 | +40.5 ± 29.0 |
| S98 | O23 | Ca4Ta2O9 | +21.6 ± 0.1 |
| S98 | O24 | Ca4Ta2O9 | +46.7 ± 9.6 |
| Ca4Ta2O9 | O1 | Ca4Ta2O9 | -43.2 ± 1.8 |
| Ca4Ta2O9 | O2 | Ca4Ta2O9 | +33.2 ± 4.1 |
| Ca4Ta2O9 | O3 | Ca4Ta2O9 | +15.9 ± 1.9 |
| Ca4Ta2O9 | O4 | Ca4Ta2O9 | +18.7 ± 3.4 |
| Ca4Ta2O9 | O5 | Ca4Ta2O9 | +20.3 ± 2.0 |
| Ca4Ta2O9 | O6 | Ca4Ta2O9 | +41.7 ± 0.8 |
| Ca4Ta2O9 | O7 | Ca4Ta2O9 | +28.7 ± 1.3 |
| Ca4Ta2O9 | O8 | Ca4Ta2O9 | -63.6 ± 4.7 |
| Ca4Ta2O9 | O9 | Ca4Ta2O9 | -51.7 ± 2.9 |
| KTaO3 | O1 | Ca4Ta2O9 | +63.8 ± 1.3 |
| NaTaO3 | O1 | Ca4Ta2O9 | +15.3 ± 4.2 |
| NaTaO3 | O2 | Ca4Ta2O9 | +15.6 ± 4.1 |
| NaTaO3 | O3 | Ca4Ta2O9 | +16.2 ± 2.0 |
| NaTaO3 | O4 | Ca4Ta2O9 | +15.6 ± 2.0 |
| S98 | Na1 | NaTaO3 | +7.5 ± 2.4 |
| NaTaO3 | Na1 | NaTaO3 | +0.1 ± <0.1 |
| NaTaO3 | Na2 | NaTaO3 | -0.1 ± <0.1 |
| S98 | K1 | KTaO3 | +3.6 ± 6.3 |
| S98 | K2 | KTaO3 | +2.4 ± 2.4 |
| S98 | Ca1 | Ca4Ta2O9 | +4.0 ± 4.2 |
| S98 | Ca2 | Ca4Ta2O9 | +4.2 ± 4.1 |
| S98 | Ca3 | Ca4Ta2O9 | -21.4 ± 6.2 |
| S98 | Ca4 | Ca4Ta2O9 | -30.4 ± 8.1 |
| S98 | Ca5 | Ca4Ta2O9 | -32.2 ± 4.8 |
| S98 | Ca6 | Ca4Ta2O9 | -23.8 ± 2.2 |
| Ca4Ta2O9 | Ca1 | Ca4Ta2O9 | +51.4 ± 4.5 |
| Ca4Ta2O9 | Ca2 | Ca4Ta2O9 | +47.1 ± 4.5 |
| Ca4Ta2O9 | Ca3 | Ca4Ta2O9 | -26.7 ± 3.2 |
| Ca4Ta2O9 | Ca4 | Ca4Ta2O9 | -8.2 ± 1.4 |
| Ca4Ta2O9 | Ca5 | Ca4Ta2O9 | -14.4 ± 0.1 |
| S98 | Ta1 | Ca4Ta2O9 | +130.9 ± 107.3 |
| S98 | Ta2 | Ca4Ta2O9 | +112.7 ± 29.2 |
| S98 | Ta3 | Ca4Ta2O9 | +59.4 ± 84.5 |
| S98 | Ta4 | Ca4Ta2O9 | +81.0 ± 75.3 |
| S98 | Ta5 | Ca4Ta2O9 | +138.5 ± 39.1 |
| S98 | Ta6 | Ca4Ta2O9 | +82.8 ± 109.7 |
| Ca4Ta2O9 | Ta1 | Ca4Ta2O9 | -2.3 ± 2.2 |
| Ca4Ta2O9 | Ta2 | Ca4Ta2O9 | +2.3 ± 2.2 |
| KTaO3 | Ta1 | Ca4Ta2O9 | -178.2 ± 2.2 |
| NaTaO3 | Ta1 | Ca4Ta2O9 | -244.8 ± 8.1 |

### Pictures

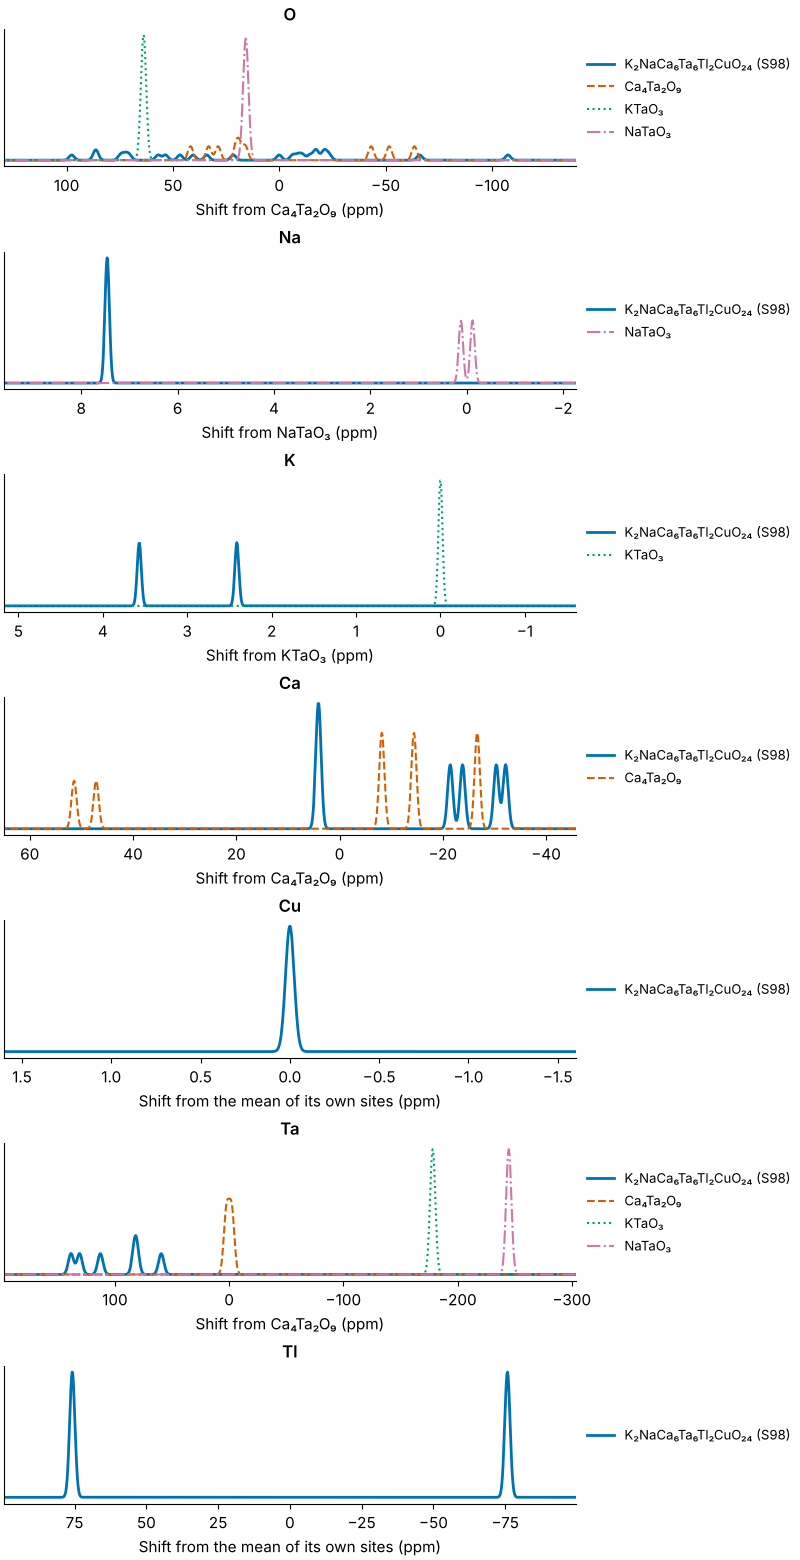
The isotropic NMR lines of K2NaCa6Ta6Tl2CuO24 (S98) and of its competing phases, as fast spinning would leave them, in r²SCAN-L. Areas follow the numbers of atoms. The widths are only for drawing, and quadrupolar shifts and broadening are left out.

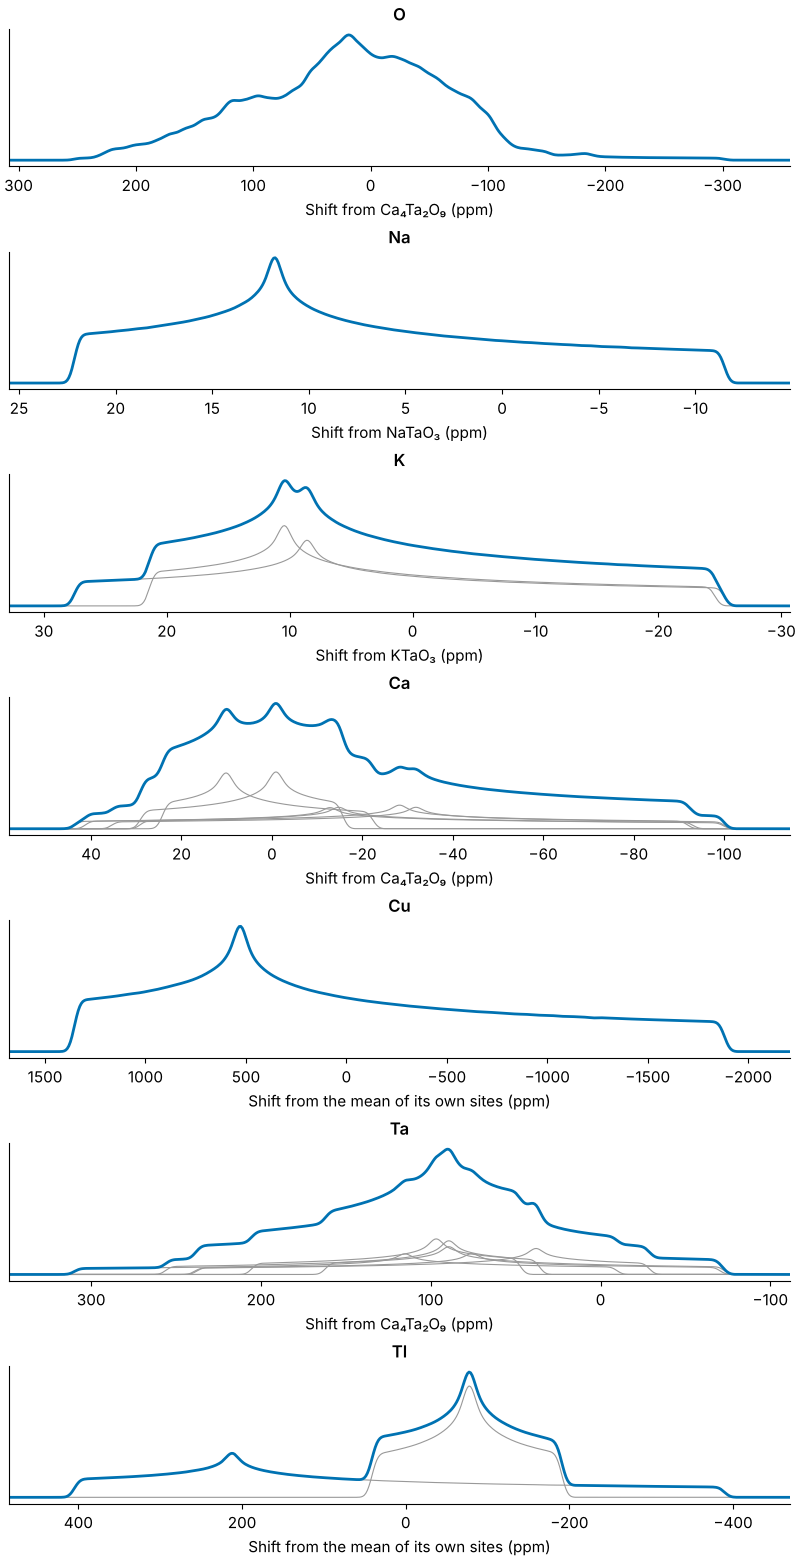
The lines of a powder of K2NaCa6Ta6Tl2CuO24 (S98) at rest, from the shieldings' anisotropy alone. Thick lines are the sums, and thin ones single sites. Quadrupolar and dipolar broadening are left out.

### Wall times

Each is the whole time from the start to the converged result. Like runs can differ several times over from one machine to another.

```
VASP, r²SCAN-L, NMR shieldings, K2NaCa6Ta6Tl2CuO24 (S98), 42 atoms, 600 eV, 8 k-points: 151.5 min on 16 virtual CPU cores (AMD EPYC)
VASP, r²SCAN-L, NMR shieldings, K2NaCa6Ta6Tl2CuO24 (S98), 42 atoms, 600 eV, 2 k-points: 28.3 min on 16 virtual CPU cores (AMD EPYC)
VASP, r²SCAN-L, NMR shieldings, Ca4Ta2O9, 60 atoms, 600 eV, 6 k-points: 79.9 min on 16 virtual CPU cores (AMD EPYC)
VASP, r²SCAN-L, NMR shieldings, Ca4Ta2O9, 60 atoms, 600 eV, 4 k-points: 66.3 min on 16 virtual CPU cores (AMD EPYC)
VASP, r²SCAN-L, NMR shieldings, KTaO3, 5 atoms, 600 eV, 540 k-points: 14.3 min on 16 virtual CPU cores (AMD EPYC)
VASP, r²SCAN-L, NMR shieldings, KTaO3, 5 atoms, 600 eV, 300 k-points: 6.5 min on 16 virtual CPU cores (Intel(R) Xeon(R) Processor @ 2.80GHz)
VASP, r²SCAN-L, NMR shieldings, NaTaO3, 20 atoms, 600 eV, 180 k-points: 53.5 min on 16 virtual CPU cores (AMD EPYC)
VASP, r²SCAN-L, NMR shieldings, NaTaO3, 20 atoms, 600 eV, 75 k-points: 26.2 min on 16 virtual CPU cores (AMD EPYC)
```

## Field gradients at the nuclei of K2NaCa6Ta6Tl2CuO24, polymorph S98

A nucleus with a spin above 1/2 isn't spherical, so its energy depends on its direction in the gradient of the electric field at its site. That gradient is a traceless tensor, zero at a cubic site, and comes mostly from the atom's own p and d electrons close to the nucleus. It is therefore a sensitive mark of how a site is bonded. Its principal values are ordered so that |Vxx| ≤ |Vyy| ≤ |Vzz|, and it is described by Vzz and the asymmetry η = |Vxx − Vyy|/|Vzz|. The sign of Vzz means little where η is near 1.

VASP finds the tensor from the all-electron density that the PAW method rebuilds inside each atom. The structures are held as they were relaxed in r²SCAN+rVV10, and the dispersion term, which hardly touches the density, is left out here. Each run is made in r²SCAN and again in LAK, a meta-GGA of another design, and the difference is the error bar. Each functional has its own zero of total energy, so the two energies can't be compared. The bar shows how far a value hangs on the functional, and leaves out the error of the structure, vibrations and spin–orbit coupling. Like atoms' values are averaged. A gradient under 0.005×10²¹ V/m² is within the numerical noise, and gets no η or coupling.

The coupling C_Q = eQVzz/h sets the levels of H = h C_Q [3Iz² − I(I + 1) + η(Ix² − Iy²)]/(4I(2I − 1)), whose transitions in no magnetic field are the lines of quadrupole resonance. Nuclear constants, which are inputs: ¹⁷O, spin 5/2, Q = -25.6 mb; ²³Na, spin 3/2, Q = 104 mb; ³⁹K, spin 3/2, Q = 60.3 mb; ⁴³Ca, spin 7/2, Q = -40.8 mb; ⁶³Cu, spin 3/2, Q = -220 mb; ¹⁸¹Ta, spin 7/2, Q = 3170 mb. The usual NMR nuclei of Tl have no quadrupole moment, so their gradients split no NMR line.

Polymorph S98 has the space group P1 and 42 atoms in its cell.

For reference, Ca4Ta2O9, KTaO3, NaTaO3, Tl2O and Cu2O are relaxed in the same way and put through the same calculation. They made up the lowest mixture of competing phases at 0 K in the learned potential of the structure search. DFT may favour another mixture, so a sample that split could hold other phases, with other spectra.

### K2NaCa6Ta6Tl2CuO24, polymorph S98

Within 0.02 Å its space group is P1, and its cell of 42 atoms has these vectors in Å, which fix x, y and z: a₁ = (6.7174, 0.0044, -0.0058); a₂ = (-0.0114, 9.8008, -0.0012); a₃ = (-0.0688, -4.8554, 8.5691). Each atom's number in VASP's tables for this cell (a supercell has its own), its site and its fractional coordinates are:

```
  1 O1    0.43853 0.55284 0.75280
  2 O2    0.44760 0.24744 0.79114
  3 O3    0.44864 0.19552 0.45347
  4 O4    0.20982 0.56044 0.02197
  5 O5    0.87106 0.28791 0.82154
  6 O6    0.87917 0.55104 0.72595
  7 O7    0.20621 0.97957 0.53697
  8 O8    0.21783 0.45080 0.44376
  9 O9    0.87784 0.15680 0.47103
 10 O10   0.87272 0.77681 0.64703
 11 O11   0.87884 0.87126 0.22423
 12 O12   0.87803 0.34114 0.11637
 13 O13   0.61599 0.48203 0.48251
 14 O14   0.61818 0.97539 0.51798
 15 O15   0.62306 0.53072 0.00547
 16 O16   0.47570 0.34379 0.14679
 17 O17   0.45547 0.85234 0.19869
 18 O18   0.45810 0.80306 0.66514
 19 O19   0.20581 0.04209 0.83256
 20 O20   0.64601 0.78855 0.92301
 21 O21   0.64590 0.08017 0.86462
 22 O22   0.20517 0.79176 0.94990
 23 O23   0.64110 0.12472 0.21543
 24 O24   0.22819 0.15696 0.20638
 25 Na1   0.17580 0.31271 0.97897
 26 K1    0.15891 0.33491 0.66268
 27 K2    0.92909 0.01942 0.01631
 28 Ca1   0.66209 0.33796 0.66081
 29 Ca2   0.42694 0.99985 0.99652
 30 Ca3   0.91497 0.65645 0.98891
 31 Ca4   0.16620 0.67399 0.67902
 32 Ca5   0.91395 0.02030 0.66902
 33 Ca6   0.16790 0.01363 0.32647
 34 Cu1   0.02714 0.38982 0.28913
 35 Ta1   0.40788 0.01794 0.68623
 36 Ta2   0.67212 0.66910 0.69268
 37 Ta3   0.67830 0.01770 0.33967
 38 Ta4   0.43605 0.30430 0.32633
 39 Ta5   0.40922 0.67111 0.98411
 40 Ta6   0.67369 0.31130 0.97051
 41 Tl1   0.29345 0.65104 0.31546
 42 Tl2   0.76722 0.64252 0.34129
```

(This table is printed above, under “NMR shieldings of K2NaCa6Ta6Tl2CuO24, polymorph S98”.)

The main run is in r²SCAN, on a 4×3×3 mesh of k-points. Its settings, its last cycles and its gradients are:

```
ENCUT = 600
LASPH = True
EDIFF = 8.4e-06
ISMEAR = 0
SIGMA = 0.03
METAGGA = R2SCAN
LEFG = True

       N       E                     dE             d eps       ncg     rms          rms(c)
DAV:  18    -0.780303864919E+03    0.14513E-04   -0.14440E-05  6608   0.329E-02    0.156E-01
DAV:  19    -0.780303846080E+03    0.18839E-04   -0.11783E-05  6440   0.230E-02    0.686E-02
DAV:  20    -0.780303842509E+03    0.35716E-05   -0.15470E-05  6032   0.156E-02
   1 F= -.78030384E+03 E0= -.78030384E+03  d E =-.135435E-71

Electric field gradients (V/A^2)
---------------------------------------------------------------------
 ion       V_xx      V_yy      V_zz      V_xy      V_xz      V_yz
---------------------------------------------------------------------
   1       4.756    -3.254    -1.502     0.824    -9.904   -10.360
   2      -3.373    -5.003     8.376    10.526     7.219     7.498
   3       4.371     9.125   -13.495    -4.834     2.184     3.853
   4     -14.854   -19.280    34.134     2.980     3.179    -0.576
   5       0.039     4.047    -4.087    -4.143     2.724     3.714
   6      11.190     0.685   -11.875     9.395     2.611     2.031
   7     -14.649    21.426    -6.776    -3.523     8.338    19.554
   8      10.577   -12.659     2.082   -20.994    19.631   -24.532
   9       1.629     3.008    -4.638    -5.221    -9.825    -7.291
  10     -11.995   -18.194    30.189     8.919     2.477     2.741
  11      -9.071    17.842    -8.770    -2.288    -7.645   -19.796
  12     -17.790    -2.083    19.873   -12.123    39.909     7.904
  13     -23.951     6.237    17.714     8.415     7.376    -0.837
  14     -20.446     7.689    12.757    -0.738   -11.160   -12.955
  15     -17.723    19.897    -2.174   -10.667     5.349     4.074
  16     -21.439    12.800     8.639    -1.063    -9.095    -2.381
  17     -14.469    -2.892    17.361     4.487     6.437     6.038
  18     -20.337    22.353    -2.016   -10.073     5.973     4.126
  19       5.199    -0.993    -4.206    -7.262    10.437     1.916
  20       1.390    -3.206     1.816     1.510    -8.710    -9.794
  21       4.035   -11.543     7.508     8.260     0.341     7.475
  22       7.676    -2.655    -5.021     7.214     0.981     2.375
  23      -3.611     9.907    -6.296   -11.924     9.146     1.137
  24      -3.541     5.879    -2.338    -6.546    -1.854     6.637
  25      -0.611    -8.220     8.830    -1.306     3.737    -7.279
  26     -31.168    16.523    14.646    -2.672    -3.511     3.569
  27     -26.419    14.965    11.454    -0.266     2.903    -5.204
  28     -19.045    10.414     8.632     2.718    -8.555    -4.378
  29     -20.040    15.625     4.415     3.422     3.837     0.442
  30     -12.641    31.890   -19.249     7.345    -2.730   -10.415
  31     -20.279    26.814    -6.535     5.176     0.044   -10.654
  32     -15.323    -8.247    23.570    -0.528     5.746   -11.614
  33     -11.912     1.050    10.862   -12.127    -0.413    28.153
  34     -13.096    57.361   -44.265    19.953   -61.564    12.710
  35     -30.593    61.502   -30.909   -58.872   102.167    19.186
  36     -26.827     4.862    21.964    87.717     3.557    30.100
  37     -28.781    67.837   -39.056     0.236   -62.530    -5.114
  38      70.546     4.801   -75.347   -52.829   -51.746   -63.737
  39       8.243     6.995   -15.238    64.781    20.187    11.442
  40      44.182    14.550   -58.731   -19.220    53.074    34.217
  41       4.487    -0.762    -3.725   -64.564   -22.110     8.519
  42     -19.254   -24.210    43.464   115.630     6.648    -0.604
```

For an error bar it is repeated in LAK, on a 4×3×3 mesh of k-points. Its settings, its last cycles and its gradients are:

```
ENCUT = 600
LASPH = True
EDIFF = 8.4e-06
ISMEAR = 0
SIGMA = 0.03
METAGGA = LAK
LEFG = True

       N       E                     dE             d eps       ncg     rms          rms(c)
DAV:  14     0.138699453072E+03   -0.15501E-03   -0.20482E-04 11152   0.585E-02    0.133E-01
DAV:  15     0.138699067648E+03   -0.38542E-03   -0.24658E-04  9112   0.813E-02    0.151E-01
DAV:  16     0.138699071925E+03    0.42774E-05   -0.37696E-05  7600   0.336E-02
   1 F= 0.13869907E+03 E0= 0.13869907E+03  d E =-.476874E-76

Electric field gradients (V/A^2)
---------------------------------------------------------------------
 ion       V_xx      V_yy      V_zz      V_xy      V_xz      V_yz
---------------------------------------------------------------------
   1       3.722    -3.891     0.169     1.632    -9.690   -10.234
   2      -4.151    -4.100     8.251     9.950     7.262     8.630
   3       3.500    10.076   -13.576    -5.052     1.141     2.644
   4     -13.239   -17.709    30.948     5.614     1.947    -0.219
   5       1.538     2.460    -3.998    -2.937     1.076     3.229
   6      11.643     0.730   -12.373     7.020     2.514     1.603
   7     -13.014    19.886    -6.872    -3.256    10.481    18.667
   8      10.786   -12.775     1.990   -20.156    16.866   -22.641
   9       2.040     2.997    -5.037    -3.531    -7.470    -6.636
  10     -10.276   -17.677    27.953    10.874     1.157     2.532
  11      -7.495    16.722    -9.226    -3.981    -8.812   -19.061
  12     -16.198    -1.862    18.060   -11.615    38.638     6.600
  13     -23.718     5.568    18.150     7.723     7.914     1.115
  14     -19.749     6.492    13.257    -0.265   -11.514   -13.633
  15     -17.077    20.581    -3.504   -11.094     5.047     3.982
  16     -20.898    11.195     9.703    -0.770    -8.700    -4.036
  17     -14.040    -3.670    17.711     4.365     6.797     7.051
  18     -19.644    22.575    -2.931   -10.668     5.848     3.748
  19       5.770    -1.963    -3.807    -6.021     8.000     1.975
  20       0.633    -4.102     3.469     2.429    -8.572    -9.819
  21       3.046   -10.122     7.075     7.615     0.920     8.570
  22       8.494    -2.448    -6.045     4.925     1.053     1.662
  23      -4.593    11.025    -6.431   -12.028     8.360     0.521
  24      -2.334     4.651    -2.317    -4.180    -0.362     7.226
  25      -0.380    -8.390     8.770    -1.326     3.592    -6.868
  26     -31.310    16.516    14.794    -2.768    -3.496     3.426
  27     -26.740    15.248    11.492    -0.149     2.788    -5.042
  28     -20.105    11.037     9.068     2.761    -8.966    -4.619
  29     -21.135    16.483     4.651     3.607     4.159     0.498
  30     -13.131    33.157   -20.026     7.699    -2.954   -10.872
  31     -21.110    27.710    -6.601     5.454    -0.009   -11.193
  32     -16.074    -8.471    24.545    -0.441     6.069   -12.225
  33     -12.302     1.108    11.194   -12.867    -0.447    29.273
  34     -12.987    61.825   -48.838    22.286   -69.201    13.543
  35     -27.768    59.012   -31.244   -61.555   104.863    17.972
  36     -24.847     5.605    19.242    90.136     3.940    30.331
  37     -26.627    67.775   -41.148     3.002   -63.240    -1.008
  38      75.252     3.578   -78.831   -51.678   -50.074   -66.599
  39      13.026     8.505   -21.531    69.214    20.526    10.420
  40      49.491    11.697   -61.188   -18.857    52.114    34.127
  41       7.847    -1.815    -6.032   -64.641   -21.590     7.281
  42     -15.882   -27.538    43.420   115.973     6.687     0.601
```

At Ta1, atom 35 of the table, the tensor's principal values are 46.61, 101.11 and -147.72 V/Å². As 1 V/Å² is 10²⁰ V/m², Vzz = -14.772×10²¹ V/m², and η = |4.661 − (10.111)|/14.772 = 0.37. Its coupling is C_Q = eQVzz/h = 0.02418 × (3170) × (-14.772) = -1132.299 MHz.

| Site | Atoms | Vzz (10²¹ V/m²) | η |
| --- | --- | --- | --- |
| O1 | 1 | +1.497 ± 0.037 | 1.00 ± 0.18 |
| O2 | 1 | +1.782 ± 0.054 | 0.66 ± 0.12 |
| O3 | 1 | -1.461 ± 0.057 | 0.69 ± 0.16 |
| O4 | 1 | +3.434 ± 0.331 | 0.21 ± 0.17 |
| O5 | 1 | -0.779 ± 0.181 | 0.79 ± <0.01 |
| O6 | 1 | +1.707 ± 0.168 | 0.44 ± 0.21 |
| O7 | 1 | +3.144 ± 0.188 | 0.58 ± 0.16 |
| O8 | 1 | +4.430 ± 0.367 | 0.44 ± 0.07 |
| O9 | 1 | -1.604 ± 0.281 | 0.10 ± 0.02 |
| O10 | 1 | +3.056 ± 0.238 | 0.61 ± 0.20 |
| O11 | 1 | +2.846 ± 0.164 | 0.66 ± 0.19 |
| O12 | 1 | -4.768 ± 0.226 | 0.89 ± 0.01 |
| O13 | 1 | -2.734 ± 0.048 | 0.39 ± 0.10 |
| O14 | 1 | +2.496 ± 0.078 | 0.97 ± 0.10 |
| O15 | 1 | +2.298 ± 0.086 | 0.95 ± 0.11 |
| O16 | 1 | -2.405 ± 0.076 | 0.18 ± 0.14 |
| O17 | 1 | +2.060 ± 0.093 | 0.61 ± 0.11 |
| O18 | 1 | +2.490 ± 0.041 | 0.98 ± 0.06 |
| O19 | 1 | +1.383 ± 0.208 | 0.97 ± 0.09 |
| O20 | 1 | +1.437 ± 0.083 | 0.72 ± 0.18 |
| O21 | 1 | -1.699 ± 0.092 | 0.39 ± 0.16 |
| O22 | 1 | +1.162 ± 0.108 | 0.30 ± 0.02 |
| O23 | 1 | +1.747 ± 0.064 | 0.98 ± 0.12 |
| O24 | 1 | +1.236 ± 0.205 | 0.23 ± 0.25 |
| Na1 | 1 | +1.269 ± 0.036 | 0.72 ± 0.03 |
| K1 | 1 | -3.156 ± 0.015 | 0.24 ± 0.01 |
| K2 | 1 | -2.664 ± 0.030 | 0.41 ± 0.01 |
| Ca1 | 1 | -2.154 ± 0.116 | 0.46 ± <0.01 |
| Ca2 | 1 | -2.093 ± 0.118 | 0.53 ± <0.01 |
| Ca3 | 1 | +3.518 ± 0.144 | 0.22 ± <0.01 |
| Ca4 | 1 | +3.041 ± 0.115 | 0.38 ± <0.01 |
| Ca5 | 1 | +2.809 ± 0.126 | 0.17 ± 0.01 |
| Ca6 | 1 | +3.595 ± 0.145 | 0.56 ± 0.01 |
| Cu1 | 1 | -9.545 ± 1.050 | 0.32 ± 0.02 |
| Ta1 | 1 | -14.772 ± 0.199 | 0.37 ± 0.03 |
| Ta2 | 1 | -10.239 ± 0.095 | 0.72 ± 0.04 |
| Ta3 | 1 | -9.674 ± 0.081 | 0.41 ± 0.02 |
| Ta4 | 1 | -13.525 ± 0.316 | 0.50 ± <0.01 |
| Ta5 | 1 | +7.781 ± 0.678 | 0.49 ± 0.08 |
| Ta6 | 1 | -9.509 ± 0.071 | 0.41 ± 0.06 |
| Tl1 | 1 | +7.277 ± 0.055 | 0.77 ± 0.04 |
| Tl2 | 1 | -13.753 ± 0.039 | 0.37 ± 0.01 |

| Site | Nucleus | C_Q (MHz) | Lines with no applied or hyperfine field (MHz) |
| --- | --- | --- | --- |
| O1 | ¹⁷O | -0.926 ± 0.023 | 0.245, 0.245 |
| O2 | ¹⁷O | -1.10 ± 0.03 | 0.23, 0.31 |
| O3 | ¹⁷O | +0.904 ± 0.035 | 0.192, 0.252 |
| O4 | ¹⁷O | -2.13 ± 0.20 | 0.33, 0.63 |
| O5 | ¹⁷O | +0.482 ± 0.112 | 0.110, 0.132 |
| O6 | ¹⁷O | -1.06 ± 0.10 | 0.19, 0.31 |
| O7 | ¹⁷O | -1.95 ± 0.12 | 0.38, 0.55 |
| O8 | ¹⁷O | -2.74 ± 0.23 | 0.49, 0.79 |
| O9 | ¹⁷O | +0.993 ± 0.174 | 0.151, 0.297 |
| O10 | ¹⁷O | -1.89 ± 0.15 | 0.38, 0.53 |
| O11 | ¹⁷O | -1.76 ± 0.10 | 0.37, 0.49 |
| O12 | ¹⁷O | +2.95 ± 0.14 | 0.73, 0.79 |
| O13 | ¹⁷O | +1.69 ± 0.03 | 0.29, 0.49 |
| O14 | ¹⁷O | -1.54 ± 0.05 | 0.40, 0.41 |
| O15 | ¹⁷O | -1.42 ± 0.05 | 0.37, 0.38 |
| O16 | ¹⁷O | +1.49 ± 0.05 | 0.23, 0.44 |
| O17 | ¹⁷O | -1.27 ± 0.06 | 0.26, 0.36 |
| O18 | ¹⁷O | -1.54 ± 0.03 | 0.40, 0.41 |
| O19 | ¹⁷O | -0.856 ± 0.129 | 0.222, 0.228 |
| O20 | ¹⁷O | -0.890 ± 0.052 | 0.194, 0.246 |
| O21 | ¹⁷O | +1.05 ± 0.06 | 0.18, 0.31 |
| O22 | ¹⁷O | -0.719 ± 0.067 | 0.118, 0.212 |
| O23 | ¹⁷O | -1.08 ± 0.04 | 0.28, 0.29 |
| O24 | ¹⁷O | -0.765 ± 0.127 | 0.121, 0.227 |
| Na1 | ²³Na | +3.19 ± 0.09 | 1.73 |
| K1 | ³⁹K | -4.60 ± 0.02 | 2.32 |
| K2 | ³⁹K | -3.88 ± 0.04 | 2.00 |
| Ca1 | ⁴³Ca | +2.13 ± 0.11 | 0.24, 0.28, 0.45 |
| Ca2 | ⁴³Ca | +2.06 ± 0.12 | 0.25, 0.27, 0.43 |
| Ca3 | ⁴³Ca | -3.47 ± 0.14 | 0.29, 0.48, 0.74 |
| Ca4 | ⁴³Ca | -3.00 ± 0.11 | 0.30, 0.41, 0.63 |
| Ca5 | ⁴³Ca | -2.77 ± 0.12 | 0.22, 0.39, 0.59 |
| Ca6 | ⁴³Ca | -3.55 ± 0.14 | 0.45, 0.46, 0.74 |
| Cu1 | ⁶³Cu | +50.8 ± 5.6 | 25.8 |
| Ta1 | ¹⁸¹Ta | -1132.3 ± 15.3 | 113.4, 153.2, 239.3 |
| Ta2 | ¹⁸¹Ta | -784.8 ± 7.3 | 118.3, 101.9, 158.9 |
| Ta3 | ¹⁸¹Ta | -741.5 ± 6.2 | 78.4, 99.4, 156.1 |
| Ta4 | ¹⁸¹Ta | -1036.7 ± 24.2 | 122.7, 136.8, 216.4 |
| Ta5 | ¹⁸¹Ta | +596.4 ± 52.0 | 69.9, 78.8, 124.6 |
| Ta6 | ¹⁸¹Ta | -728.8 ± 5.4 | 77.1, 97.7, 153.5 |

### Ca4Ta2O9, a competing phase

Within 0.02 Å its space group is P21/c, and its cell of 60 atoms has these vectors in Å, which fix x, y and z: a₁ = (0.0000, -5.5003, 0.0000); a₂ = (-9.7725, 0.0000, -0.0021); a₃ = (-0.2711, 0.0000, -14.0796). Each atom's number in VASP's tables for this cell (a supercell has its own), its site and its fractional coordinates are:

```
  1 O1    0.40688 0.01151 0.26478
  2 O2    0.67864 0.02051 0.10098
  3 O3    0.20284 0.06780 0.62962
  4 O4    0.66955 0.11801 0.55300
  5 O5    0.21001 0.14095 0.09532
  6 O6    0.88007 0.16303 0.89316
  7 O7    0.11692 0.19801 0.42400
  8 O8    0.80224 0.20371 0.25026
  9 O9    0.29247 0.23719 0.78295
 10 O9    0.79247 0.26281 0.71705
 11 O8    0.30224 0.29629 0.24974
 12 O7    0.61692 0.30199 0.07600
 13 O6    0.38007 0.33697 0.60684
 14 O5    0.71001 0.35905 0.40468
 15 O4    0.16955 0.38199 0.94700
 16 O3    0.70284 0.43220 0.87038
 17 O2    0.17864 0.47949 0.39902
 18 O1    0.90688 0.48849 0.23522
 19 O1    0.09312 0.51151 0.76478
 20 O2    0.82136 0.52051 0.60098
 21 O3    0.29716 0.56780 0.12962
 22 O4    0.83045 0.61801 0.05300
 23 O5    0.28999 0.64095 0.59532
 24 O6    0.61993 0.66303 0.39316
 25 O7    0.38308 0.69801 0.92400
 26 O8    0.69776 0.70371 0.75026
 27 O9    0.20753 0.73719 0.28295
 28 O9    0.70753 0.76281 0.21705
 29 O8    0.19776 0.79629 0.74974
 30 O7    0.88308 0.80199 0.57600
 31 O6    0.11993 0.83697 0.10684
 32 O5    0.78999 0.85905 0.90468
 33 O4    0.33045 0.88199 0.44700
 34 O3    0.79716 0.93220 0.37038
 35 O2    0.32136 0.97949 0.89902
 36 O1    0.59312 0.98849 0.73522
 37 Ca1   0.00000 0.00000 0.50000
 38 Ca2   0.00000 0.00000 0.00000
 39 Ca3   0.00338 0.01447 0.77114
 40 Ca4   0.51984 0.15012 0.39558
 41 Ca5   0.48065 0.19386 0.92984
 42 Ca5   0.98065 0.30614 0.57015
 43 Ca4   0.01984 0.34988 0.10442
 44 Ca3   0.50338 0.48553 0.72886
 45 Ca2   0.50000 0.50000 0.50000
 46 Ca3   0.49662 0.51447 0.27114
 47 Ca1   0.50000 0.50000 0.00000
 48 Ca4   0.98016 0.65012 0.89558
 49 Ca5   0.01935 0.69386 0.42984
 50 Ca5   0.51935 0.80614 0.07015
 51 Ca4   0.48016 0.84988 0.60442
 52 Ca3   0.99662 0.98553 0.22886
 53 Ta1   0.50782 0.16219 0.16438
 54 Ta2   0.48905 0.16815 0.66448
 55 Ta1   0.00782 0.33781 0.33562
 56 Ta2   0.98905 0.33185 0.83552
 57 Ta2   0.01095 0.66815 0.16448
 58 Ta1   0.99218 0.66219 0.66438
 59 Ta2   0.51095 0.83185 0.33552
 60 Ta1   0.49218 0.83781 0.83562
```

(This table is printed above, under “NMR shieldings of K2NaCa6Ta6Tl2CuO24, polymorph S98”.)

The main run is in r²SCAN, on a 4×3×2 mesh of k-points. Its settings, its last cycles and its gradients are:

```
ENCUT = 600
LASPH = True
EDIFF = 1.2e-05
ISMEAR = 0
SIGMA = 0.03
METAGGA = R2SCAN
LEFG = True

       N       E                     dE             d eps       ncg     rms          rms(c)
DAV:   7    -0.101798564209E+04    0.16354E-03   -0.64228E-04 11024   0.103E-01    0.183E-01
DAV:   8    -0.101798556052E+04    0.81570E-04   -0.41748E-04 10040   0.742E-02    0.250E-02
DAV:   9    -0.101798555313E+04    0.73885E-05   -0.24346E-05  5752   0.321E-02
   1 F= -.10179856E+04 E0= -.10179856E+04  d E =-.637453E-13

Electric field gradients (V/A^2)
---------------------------------------------------------------------
 ion       V_xx      V_yy      V_zz      V_xy      V_xz      V_yz
---------------------------------------------------------------------
   1      15.122   -13.031    -2.090     2.873   -13.847    -0.614
   2      -9.008     1.392     7.616    -3.449     5.772    12.817
   3       5.724    -0.327    -5.397   -11.793     0.510    -0.296
   4       5.181    -3.384    -1.796    11.007     2.227    -0.575
   5      -6.757    -3.541    10.298     5.126    -7.927    -8.660
   6      -1.566     3.708    -2.142    -3.340     1.048    -9.961
   7      -1.054    -3.629     4.683     0.446     5.661     2.284
   8      -4.108     7.532    -3.424    15.598     2.299     7.484
   9       0.754     8.605    -9.359    -4.600     9.392   -13.294
  10       0.754     8.605    -9.359     4.600     9.392    13.294
  11      -4.108     7.532    -3.424   -15.598     2.299    -7.484
  12      -1.054    -3.629     4.683    -0.446     5.661    -2.284
  13      -1.566     3.708    -2.142     3.340     1.048     9.961
  14      -6.757    -3.541    10.298    -5.126    -7.927     8.660
  15       5.181    -3.384    -1.796   -11.007     2.227     0.575
  16       5.724    -0.327    -5.397    11.793     0.510     0.296
  17      -9.008     1.392     7.616     3.449     5.772   -12.817
  18      15.122   -13.031    -2.090    -2.873   -13.847     0.614
  19      15.122   -13.031    -2.090    -2.873   -13.847     0.614
  20      -9.008     1.392     7.616     3.449     5.772   -12.817
  21       5.724    -0.327    -5.397    11.793     0.510     0.296
  22       5.181    -3.384    -1.796   -11.007     2.227     0.575
  23      -6.757    -3.541    10.298    -5.126    -7.927     8.660
  24      -1.566     3.708    -2.142     3.340     1.048     9.961
  25      -1.054    -3.629     4.683    -0.446     5.661    -2.284
  26      -4.108     7.532    -3.424   -15.598     2.299    -7.484
  27       0.754     8.605    -9.359     4.600     9.392    13.294
  28       0.754     8.605    -9.359    -4.600     9.392   -13.294
  29      -4.108     7.532    -3.424    15.598     2.299     7.484
  30      -1.054    -3.629     4.683     0.446     5.661     2.284
  31      -1.566     3.708    -2.142    -3.340     1.048    -9.961
  32      -6.757    -3.541    10.298     5.126    -7.927    -8.660
  33       5.181    -3.384    -1.796    11.007     2.227    -0.575
  34       5.724    -0.327    -5.397   -11.793     0.510    -0.296
  35      -9.008     1.392     7.616    -3.449     5.772    12.817
  36      15.122   -13.031    -2.090     2.873   -13.847    -0.614
  37       1.306     5.866    -7.172    -1.723    -4.580    -4.481
  38      10.765     7.928   -18.692    -4.128     1.711    -5.833
  39      12.480    -8.942    -3.538    10.067    -8.756    13.453
  40       3.165    -0.894    -2.272   -11.241   -15.918    -8.810
  41       6.659    -8.934     2.275    -2.042   -18.562   -13.655
  42       6.659    -8.934     2.275     2.042   -18.562    13.655
  43       3.165    -0.894    -2.272    11.241   -15.918     8.810
  44      12.480    -8.942    -3.538   -10.067    -8.756   -13.453
  45      10.765     7.928   -18.692     4.128     1.711     5.833
  46      12.480    -8.942    -3.538   -10.067    -8.756   -13.453
  47       1.306     5.866    -7.172     1.723    -4.580     4.481
  48       3.165    -0.894    -2.272    11.241   -15.918     8.810
  49       6.659    -8.934     2.275     2.042   -18.562    13.655
  50       6.659    -8.934     2.275    -2.042   -18.562   -13.655
  51       3.165    -0.894    -2.272   -11.241   -15.918    -8.810
  52      12.480    -8.942    -3.538    10.067    -8.756    13.453
  53      45.303   -52.601     7.298     0.981    23.083   -38.627
  54     -60.555   -41.928   102.483   -37.078     7.500   -16.166
  55      45.303   -52.601     7.298    -0.981    23.083    38.627
  56     -60.555   -41.928   102.483    37.078     7.500    16.166
  57     -60.555   -41.928   102.483    37.078     7.500    16.166
  58      45.303   -52.601     7.298    -0.981    23.083    38.627
  59     -60.555   -41.928   102.483   -37.078     7.500   -16.166
  60      45.303   -52.601     7.298     0.981    23.083   -38.627
```

For an error bar it is repeated in LAK, on a 4×3×2 mesh of k-points. Its settings, its last cycles and its gradients are:

```
ENCUT = 600
LASPH = True
EDIFF = 1.2e-05
ISMEAR = 0
SIGMA = 0.03
METAGGA = LAK
LEFG = True

       N       E                     dE             d eps       ncg     rms          rms(c)
DAV:  11    -0.592219096530E+02    0.25766E-04   -0.41588E-05  6296   0.338E-02    0.138E-01
DAV:  12    -0.592218930587E+02    0.16594E-04   -0.78218E-05  7584   0.301E-02    0.113E-01
DAV:  13    -0.592218905170E+02    0.25417E-05   -0.25869E-05  5864   0.241E-02
   1 F= -.59221891E+02 E0= -.59221891E+02  d E =-.177691E-14

Electric field gradients (V/A^2)
---------------------------------------------------------------------
 ion       V_xx      V_yy      V_zz      V_xy      V_xz      V_yz
---------------------------------------------------------------------
   1      15.438   -13.232    -2.206     2.356   -14.250    -1.185
   2      -8.390     0.749     7.641    -4.386     6.561    12.049
   3       5.779     1.074    -6.852   -10.069     0.800    -0.016
   4       4.645    -3.699    -0.946    10.489     2.667    -1.474
   5      -8.293    -1.919    10.212     4.880    -7.983    -7.196
   6      -0.556     2.743    -2.187    -1.655     0.188    -9.841
   7      -0.556    -4.378     4.934    -0.148     4.572     3.570
   8      -4.662     7.893    -3.231    15.496     2.463     8.188
   9       0.624     9.286    -9.910    -5.178     9.675   -13.570
  10       0.624     9.286    -9.910     5.178     9.675    13.570
  11      -4.662     7.893    -3.231   -15.496     2.463    -8.188
  12      -0.556    -4.378     4.934     0.148     4.572    -3.570
  13      -0.556     2.743    -2.187     1.655     0.188     9.841
  14      -8.293    -1.919    10.212    -4.880    -7.983     7.196
  15       4.645    -3.699    -0.946   -10.489     2.667     1.474
  16       5.779     1.074    -6.852    10.069     0.800     0.016
  17      -8.390     0.749     7.641     4.386     6.561   -12.049
  18      15.438   -13.232    -2.206    -2.356   -14.250     1.185
  19      15.438   -13.232    -2.206    -2.356   -14.250     1.185
  20      -8.390     0.749     7.641     4.386     6.561   -12.049
  21       5.779     1.074    -6.852    10.069     0.800     0.016
  22       4.645    -3.699    -0.946   -10.489     2.667     1.474
  23      -8.293    -1.919    10.212    -4.880    -7.983     7.196
  24      -0.556     2.743    -2.187     1.655     0.188     9.841
  25      -0.556    -4.378     4.934     0.148     4.572    -3.570
  26      -4.662     7.893    -3.231   -15.496     2.463    -8.188
  27       0.624     9.286    -9.910     5.178     9.675    13.570
  28       0.624     9.286    -9.910    -5.178     9.675   -13.570
  29      -4.662     7.893    -3.231    15.496     2.463     8.188
  30      -0.556    -4.378     4.934    -0.148     4.572     3.570
  31      -0.556     2.743    -2.187    -1.655     0.188    -9.841
  32      -8.293    -1.919    10.212     4.880    -7.983    -7.196
  33       4.645    -3.699    -0.946    10.489     2.667    -1.474
  34       5.779     1.074    -6.852   -10.069     0.800    -0.016
  35      -8.390     0.749     7.641    -4.386     6.561    12.049
  36      15.438   -13.232    -2.206     2.356   -14.250    -1.185
  37       1.010     6.197    -7.207    -1.717    -5.016    -4.811
  38      11.467     8.182   -19.650    -4.368     1.827    -6.049
  39      13.289    -9.215    -4.074    10.540    -9.271    14.093
  40       3.429    -1.198    -2.232   -11.763   -16.776    -9.161
  41       6.753    -9.547     2.794    -2.121   -19.308   -14.325
  42       6.753    -9.547     2.794     2.121   -19.308    14.325
  43       3.429    -1.198    -2.232    11.763   -16.776     9.161
  44      13.289    -9.215    -4.074   -10.540    -9.271   -14.093
  45      11.467     8.182   -19.650     4.368     1.827     6.049
  46      13.289    -9.215    -4.074   -10.540    -9.271   -14.093
  47       1.010     6.197    -7.207     1.717    -5.016     4.811
  48       3.429    -1.198    -2.232    11.763   -16.776     9.161
  49       6.753    -9.547     2.794     2.121   -19.308    14.325
  50       6.753    -9.547     2.794    -2.121   -19.308   -14.325
  51       3.429    -1.198    -2.232   -11.763   -16.776    -9.161
  52      13.289    -9.215    -4.074    10.540    -9.271    14.093
  53      47.862   -54.599     6.737     1.040    24.629   -40.136
  54     -64.262   -43.668   107.930   -38.476     6.970   -16.116
  55      47.862   -54.599     6.737    -1.040    24.629    40.136
  56     -64.262   -43.668   107.930    38.476     6.970    16.116
  57     -64.262   -43.668   107.930    38.476     6.970    16.116
  58      47.862   -54.599     6.737    -1.040    24.629    40.136
  59     -64.262   -43.668   107.930   -38.476     6.970   -16.116
  60      47.862   -54.599     6.737     1.040    24.629   -40.136
```

At Ta2, atom 54 of the table, the tensor's principal values are -15.56, -89.56 and 105.12 V/Å². As 1 V/Å² is 10²⁰ V/m², Vzz = 10.512×10²¹ V/m², and η = |-1.556 − (-8.956)|/10.512 = 0.70. Its coupling is C_Q = eQVzz/h = 0.02418 × (3170) × (10.512) = 805.729 MHz.

| Site | Atoms | Vzz (10²¹ V/m²) | η |
| --- | --- | --- | --- |
| O1 | 4 | +2.304 ± 0.053 | 0.17 ± 0.03 |
| O2 | 4 | +1.792 ± 0.090 | 0.70 ± 0.17 |
| O3 | 4 | +1.489 ± 0.110 | 0.27 ± 0.20 |
| O4 | 4 | +1.287 ± 0.095 | 0.75 ± 0.19 |
| O5 | 4 | +1.801 ± 0.103 | 0.19 ± 0.21 |
| O6 | 4 | +1.197 ± 0.137 | 0.63 ± 0.24 |
| O7 | 4 | +0.855 ± 0.028 | 0.20 ± 0.31 |
| O8 | 4 | +2.068 ± 0.041 | 0.50 ± 0.01 |
| O9 | 4 | +1.968 ± 0.094 | 0.89 ± 0.03 |
| Ca1 | 2 | -1.057 ± 0.051 | 0.38 ± 0.02 |
| Ca2 | 2 | -1.994 ± 0.100 | 0.45 ± 0.01 |
| Ca3 | 4 | -2.474 ± 0.124 | 0.40 ± 0.01 |
| Ca4 | 4 | -2.418 ± 0.115 | 0.43 ± 0.02 |
| Ca5 | 4 | +2.502 ± 0.116 | 0.91 ± 0.01 |
| Ta1 | 4 | -7.260 ± 0.302 | 0.62 ± 0.02 |
| Ta2 | 4 | +10.512 ± 0.523 | 0.70 ± <0.01 |

| Site | Nucleus | C_Q (MHz) | Lines with no applied or hyperfine field (MHz) |
| --- | --- | --- | --- |
| O1 | ¹⁷O | -1.43 ± 0.03 | 0.22, 0.43 |
| O2 | ¹⁷O | -1.11 ± 0.06 | 0.24, 0.31 |
| O3 | ¹⁷O | -0.922 ± 0.068 | 0.149, 0.273 |
| O4 | ¹⁷O | -0.796 ± 0.059 | 0.177, 0.220 |
| O5 | ¹⁷O | -1.11 ± 0.06 | 0.17, 0.33 |
| O6 | ¹⁷O | -0.741 ± 0.085 | 0.152, 0.208 |
| O7 | ¹⁷O | -0.529 ± 0.018 | 0.083, 0.158 |
| O8 | ¹⁷O | -1.28 ± 0.03 | 0.24, 0.37 |
| O9 | ¹⁷O | -1.22 ± 0.06 | 0.30, 0.33 |
| Ca1 | ⁴³Ca | +1.04 ± 0.05 | 0.11, 0.14, 0.22 |
| Ca2 | ⁴³Ca | +1.97 ± 0.10 | 0.22, 0.26, 0.41 |
| Ca3 | ⁴³Ca | +2.44 ± 0.12 | 0.25, 0.33, 0.51 |
| Ca4 | ⁴³Ca | +2.38 ± 0.11 | 0.26, 0.32, 0.50 |
| Ca5 | ⁴³Ca | -2.47 ± 0.11 | 0.44, 0.33, 0.48 |
| Ta1 | ¹⁸¹Ta | -556.5 ± 23.2 | 75.6, 72.4, 114.4 |
| Ta2 | ¹⁸¹Ta | +805.7 ± 40.1 | 119.4, 104.6, 163.6 |

### KTaO3, a competing phase

Within 0.02 Å its space group is Pm-3m, and its cell of 5 atoms has these vectors in Å, which fix x, y and z: a₁ = (2.8158, 1.6257, 2.2990); a₂ = (-2.8158, 1.6257, 2.2990); a₃ = (0.0000, -3.2514, 2.2990). Each atom's number in VASP's tables for this cell (a supercell has its own), its site and its fractional coordinates are:

```
  1 O1    0.49089 0.99082 0.99082
  2 O1    0.99082 0.99082 0.49088
  3 O1    0.99082 0.49089 0.99082
  4 K1    0.49065 0.49065 0.49065
  5 Ta1   0.99049 0.99049 0.99049
```

(This table is printed above, under “NMR shieldings of K2NaCa6Ta6Tl2CuO24, polymorph S98”.)

The main run is in r²SCAN, on a 6×6×6 mesh of k-points. Its settings, its last cycles and its gradients are:

```
ENCUT = 600
LASPH = True
EDIFF = 1e-06
ISMEAR = 0
SIGMA = 0.03
METAGGA = R2SCAN
LEFG = True

       N       E                     dE             d eps       ncg     rms          rms(c)
DAV:   6    -0.922844422721E+02    0.44849E-05   -0.13729E-05  3032   0.453E-02    0.116E-02
DAV:   7    -0.922844389686E+02    0.33035E-05   -0.26669E-06  2140   0.199E-02    0.483E-03
DAV:   8    -0.922844390290E+02   -0.60410E-07   -0.29091E-07  1880   0.878E-03
   1 F= -.92284439E+02 E0= -.92284439E+02  d E =-.202931E-12

Electric field gradients (V/A^2)
---------------------------------------------------------------------
 ion       V_xx      V_yy      V_zz      V_xy      V_xz      V_yz
---------------------------------------------------------------------
   1       6.013    -6.010    -0.003    10.412    14.719     8.498
   2     -12.021    12.024    -0.003     0.000     0.000   -16.996
   3       6.013    -6.010    -0.003   -10.412   -14.719     8.498
   4      -0.001    -0.001     0.002    -0.000    -0.000     0.000
   5      -0.034    -0.034     0.068    -0.000     0.000     0.000
```

For an error bar it is repeated in LAK, on a 6×6×6 mesh of k-points. Its settings, its last cycles and its gradients are:

```
ENCUT = 600
LASPH = True
EDIFF = 1e-06
ISMEAR = 0
SIGMA = 0.03
METAGGA = LAK
LEFG = True

       N       E                     dE             d eps       ncg     rms          rms(c)
DAV:   8     0.155401384950E+02    0.28007E-06   -0.18304E-05  2792   0.430E-02    0.249E-02
DAV:   9     0.155401373805E+02   -0.11144E-05   -0.36253E-07  1812   0.889E-03    0.155E-02
DAV:  10     0.155401373405E+02   -0.40038E-07   -0.15342E-07  1684   0.680E-03
   1 F= 0.15540137E+02 E0= 0.15540137E+02  d E =-.391229E-74

Electric field gradients (V/A^2)
---------------------------------------------------------------------
 ion       V_xx      V_yy      V_zz      V_xy      V_xz      V_yz
---------------------------------------------------------------------
   1       6.297    -6.290    -0.007    10.901    15.410     8.897
   2     -12.584    12.590    -0.007    -0.000    -0.000   -17.794
   3       6.297    -6.290    -0.007   -10.901   -15.410     8.897
   4       0.001     0.001    -0.001    -0.000     0.000     0.000
   5      -0.034    -0.034     0.068    -0.000     0.000     0.000
```

At Ta1, atom 5 of the table, the tensor's principal values are -0.03, -0.03 and 0.07 V/Å². As 1 V/Å² is 10²⁰ V/m², Vzz = 0.007×10²¹ V/m², and η = |-0.003 − (-0.003)|/0.007 = 0.00. Its coupling is C_Q = eQVzz/h = 0.02418 × (3170) × (0.007) = 0.521 MHz.

| Site | Atoms | Vzz (10²¹ V/m²) | η |
| --- | --- | --- | --- |
| O1 | 3 | +2.404 ± 0.113 | 0.00 ± <0.01 |
| K1 | 1 | +0.000 ± <0.001 | none |
| Ta1 | 1 | +0.007 ± <0.001 | 0.00 ± <0.01 |

| Site | Nucleus | C_Q (MHz) | Lines with no applied or hyperfine field (MHz) |
| --- | --- | --- | --- |
| O1 | ¹⁷O | -1.49 ± 0.07 | 0.22, 0.45 |
| Ta1 | ¹⁸¹Ta | +0.521 ± <0.001 | 0.037, 0.074, 0.112 |

### NaTaO3, a competing phase

Within 0.02 Å its space group is Pmc21, and its cell of 20 atoms has these vectors in Å, which fix x, y and z: a₁ = (0.0000, 5.4252, 0.0000); a₂ = (0.0000, 0.0000, 5.5072); a₃ = (7.7384, 0.0000, 0.0000). Each atom's number in VASP's tables for this cell (a supercell has its own), its site and its fractional coordinates are:

(This output is printed above, under “NMR shieldings of K2NaCa6Ta6Tl2CuO24, polymorph S98”.)

(This table is printed above, under “NMR shieldings of K2NaCa6Ta6Tl2CuO24, polymorph S98”.)

The main run is in r²SCAN, on a 4×4×3 mesh of k-points. Its settings, its last cycles and its gradients are:

```
ENCUT = 600
LASPH = True
EDIFF = 4e-06
ISMEAR = 0
SIGMA = 0.03
METAGGA = R2SCAN
LEFG = True

       N       E                     dE             d eps       ncg     rms          rms(c)
DAV:   7    -0.348998067399E+03    0.14486E-04   -0.16600E-05  3724   0.305E-02    0.126E-02
DAV:   8    -0.348998059087E+03    0.83124E-05   -0.24628E-06  2280   0.141E-02    0.418E-03
DAV:   9    -0.348998056403E+03    0.26838E-05   -0.95138E-07  2188   0.748E-03
   1 F= -.34899806E+03 E0= -.34899806E+03  d E =-.597036E-13

Electric field gradients (V/A^2)
---------------------------------------------------------------------
 ion       V_xx      V_yy      V_zz      V_xy      V_xz      V_yz
---------------------------------------------------------------------
   1      16.899   -10.295    -6.603     0.000     0.000    -0.902
   2      16.967    -9.972    -6.996     0.000     0.000    -1.174
   3      16.967    -9.972    -6.996     0.000    -0.000     1.174
   4      16.899   -10.295    -6.603     0.000     0.000     0.902
   5      -8.229     4.367     3.863     2.778    -2.004    12.474
   6      -8.149     4.746     3.403    -2.203     2.218    12.342
   7      -8.149     4.746     3.403     2.203    -2.218    12.342
   8      -8.229     4.367     3.863    -2.778     2.004    12.474
   9      -8.229     4.367     3.863     2.778     2.004   -12.474
  10      -8.149     4.746     3.403    -2.203    -2.218   -12.342
  11      -8.149     4.746     3.403     2.203     2.218   -12.342
  12      -8.229     4.367     3.863    -2.778    -2.004   -12.474
  13       1.225    -3.111     1.886    -0.000     0.000     5.604
  14       1.350    -2.751     1.400    -0.000    -0.000     5.346
  15       1.225    -3.111     1.886    -0.000     0.000    -5.604
  16       1.350    -2.751     1.400    -0.000    -0.000    -5.346
  17      -3.571    -2.436     6.007    -5.499   -15.619     5.953
  18      -3.571    -2.436     6.007     5.499    15.619     5.953
  19      -3.571    -2.436     6.007     5.499   -15.619    -5.953
  20      -3.571    -2.436     6.007    -5.499    15.619    -5.953
```

For an error bar it is repeated in LAK, on a 4×4×3 mesh of k-points. Its settings, its last cycles and its gradients are:

```
ENCUT = 600
LASPH = True
EDIFF = 4e-06
ISMEAR = 0
SIGMA = 0.03
METAGGA = LAK
LEFG = True

       N       E                     dE             d eps       ncg     rms          rms(c)
DAV:   9     0.603345375493E+02    0.43141E-04   -0.59270E-06  2600   0.209E-02    0.107E-01
DAV:  10     0.603345505228E+02    0.12973E-04   -0.24814E-06  2072   0.107E-02    0.879E-02
DAV:  11     0.603345533837E+02    0.28609E-05   -0.14949E-06  2018   0.128E-02
   1 F= 0.60334553E+02 E0= 0.60334553E+02  d E =-.516734E-29

Electric field gradients (V/A^2)
---------------------------------------------------------------------
 ion       V_xx      V_yy      V_zz      V_xy      V_xz      V_yz
---------------------------------------------------------------------
   1      17.986   -10.766    -7.220     0.000     0.000    -0.759
   2      18.051   -10.447    -7.604     0.000    -0.000    -1.008
   3      18.051   -10.447    -7.604     0.000    -0.000     1.008
   4      17.986   -10.766    -7.220     0.000     0.000     0.759
   5      -8.812     4.734     4.078     2.496    -1.944    13.310
   6      -8.727     5.042     3.685    -1.982     2.106    13.181
   7      -8.727     5.042     3.685     1.982    -2.106    13.181
   8      -8.812     4.734     4.078    -2.496     1.944    13.310
   9      -8.812     4.734     4.078     2.496     1.944   -13.310
  10      -8.727     5.042     3.685    -1.982    -2.106   -13.181
  11      -8.727     5.042     3.685     1.982     2.106   -13.181
  12      -8.812     4.734     4.078    -2.496    -1.944   -13.310
  13       1.259    -3.095     1.837    -0.000     0.000     5.459
  14       1.383    -2.742     1.360    -0.000    -0.000     5.226
  15       1.259    -3.095     1.837    -0.000     0.000    -5.459
  16       1.383    -2.742     1.360    -0.000    -0.000    -5.226
  17      -3.490    -2.348     5.838    -5.815   -16.749     6.178
  18      -3.490    -2.348     5.838     5.815    16.749     6.178
  19      -3.490    -2.348     5.838     5.815   -16.749    -6.178
  20      -3.490    -2.348     5.838    -5.815    16.749    -6.178
```

At Ta1, atom 17 of the table, the tensor's principal values are -5.21, -15.19 and 20.40 V/Å². As 1 V/Å² is 10²⁰ V/m², Vzz = 2.040×10²¹ V/m², and η = |-0.521 − (-1.519)|/2.040 = 0.49. Its coupling is C_Q = eQVzz/h = 0.02418 × (3170) × (2.040) = 156.362 MHz.

| Site | Atoms | Vzz (10²¹ V/m²) | η |
| --- | --- | --- | --- |
| O1 | 2 | +1.690 ± 0.109 | 0.24 ± 0.03 |
| O2 | 2 | +1.697 ± 0.108 | 0.22 ± 0.03 |
| O3 | 4 | +1.661 ± 0.112 | 0.41 ± 0.05 |
| O4 | 4 | +1.643 ± 0.113 | 0.38 ± 0.05 |
| Na1 | 2 | -0.675 ± 0.013 | 0.64 ± 0.02 |
| Na2 | 2 | -0.641 ± 0.011 | 0.58 ± 0.02 |
| Ta1 | 4 | +2.040 ± 0.114 | 0.49 ± 0.02 |

| Site | Nucleus | C_Q (MHz) | Lines with no applied or hyperfine field (MHz) |
| --- | --- | --- | --- |
| O1 | ¹⁷O | -1.05 ± 0.07 | 0.17, 0.31 |
| O2 | ¹⁷O | -1.05 ± 0.07 | 0.17, 0.31 |
| O3 | ¹⁷O | -1.03 ± 0.07 | 0.18, 0.30 |
| O4 | ¹⁷O | -1.02 ± 0.07 | 0.17, 0.30 |
| Na1 | ²³Na | -1.70 ± 0.03 | 0.90 |
| Na2 | ²³Na | -1.61 ± 0.03 | 0.85 |
| Ta1 | ¹⁸¹Ta | +156.4 ± 8.8 | 18.2, 20.7, 32.7 |

### Tl2O, a competing phase

Within 0.02 Å its space group is R-3m, and its cell of 6 atoms has these vectors in Å, which fix x, y and z: a₁ = (-3.5104, 0.0000, 0.0000); a₂ = (1.7552, -3.0401, 0.0000); a₃ = (1.7552, 1.0134, 12.7663). Each atom's number in VASP's tables for this cell (a supercell has its own), its site and its fractional coordinates are:

```
  1 O1    0.16697 0.58349 0.75046
  2 O1    0.83303 0.41651 0.24954
  3 Tl1   0.57944 0.28972 0.86915
  4 Tl1   0.42057 0.71028 0.13085
  5 Tl2   0.75490 0.87745 0.63235
  6 Tl2   0.24510 0.12255 0.36765
```

| Site | Atoms in the cell | Neighbours (within 1.2 times either atom's nearest, as they are or scaled by covalent radii, with no atom but hydrogen between; a cation among anions lists only those) |
| --- | --- | --- |
| O1 | 2 | 6 Tl at 2.53 Å |
| Tl1 | 2 | 3 O at 2.53 Å |
| Tl2 | 2 | 3 O at 2.53 Å |

The main run is in r²SCAN, on a 8×8×2 mesh of k-points. Its settings, its last cycles and its gradients are:

```
ENCUT = 600
LASPH = True
EDIFF = 1.2e-06
ISMEAR = 0
SIGMA = 0.03
METAGGA = R2SCAN
LEFG = True

       N       E                     dE             d eps       ncg     rms          rms(c)
DAV:   7    -0.228371428890E+03    0.32683E-04   -0.11915E-04  4900   0.990E-02    0.879E-03
DAV:   8    -0.228371435025E+03   -0.61352E-05   -0.41406E-05  4852   0.451E-02    0.939E-03
DAV:   9    -0.228371434183E+03    0.84228E-06   -0.25158E-06  2620   0.204E-02
   1 F= -.22837143E+03 E0= -.22837143E+03  d E =-.151740E-48

Electric field gradients (V/A^2)
---------------------------------------------------------------------
 ion       V_xx      V_yy      V_zz      V_xy      V_xz      V_yz
---------------------------------------------------------------------
   1       6.900     6.901   -13.802    -0.002     0.002     0.001
   2       6.900     6.901   -13.802    -0.002     0.002     0.001
   3      60.578    60.579  -121.157     0.001    -0.000     0.000
   4      60.578    60.579  -121.156     0.001     0.000    -0.000
   5      60.352    60.353  -120.705     0.001     0.000     0.000
   6      60.352    60.353  -120.705     0.001     0.000     0.000
```

For an error bar it is repeated in LAK, on a 8×8×2 mesh of k-points. Its settings, its last cycles and its gradients are:

```
ENCUT = 600
LASPH = True
EDIFF = 1.2e-06
ISMEAR = 0
SIGMA = 0.03
METAGGA = LAK
LEFG = True

       N       E                     dE             d eps       ncg     rms          rms(c)
DAV:   8     0.209356146554E+03    0.11350E-04   -0.66051E-06  3068   0.277E-02    0.269E-03
DAV:   9     0.209356148059E+03    0.15044E-05   -0.13219E-06  2214   0.231E-02    0.672E-04
DAV:  10     0.209356147457E+03   -0.60222E-06   -0.81086E-07  1948   0.165E-02
   1 F= 0.20935615E+03 E0= 0.20935615E+03  d E =-.256008E-74

Electric field gradients (V/A^2)
---------------------------------------------------------------------
 ion       V_xx      V_yy      V_zz      V_xy      V_xz      V_yz
---------------------------------------------------------------------
   1       6.886     6.887   -13.773    -0.002     0.002     0.001
   2       6.886     6.887   -13.773    -0.002     0.002     0.001
   3      66.877    66.878  -133.756     0.001    -0.000    -0.000
   4      66.877    66.878  -133.755     0.001     0.000    -0.000
   5      66.557    66.558  -133.114     0.001     0.000     0.000
   6      66.557    66.558  -133.115     0.001     0.000     0.000
```

At O1, atom 1 of the table, the tensor's principal values are 6.90, 6.90 and -13.80 V/Å². As 1 V/Å² is 10²⁰ V/m², Vzz = -1.380×10²¹ V/m², and η = |0.690 − (0.690)|/1.380 = 0.00. Its coupling is C_Q = eQVzz/h = 0.02418 × (-25.6) × (-1.380) = 0.854 MHz.

| Site | Atoms | Vzz (10²¹ V/m²) | η |
| --- | --- | --- | --- |
| O1 | 2 | -1.380 ± 0.003 | 0.00 ± <0.01 |
| Tl1 | 2 | -12.116 ± 1.260 | 0.00 ± <0.01 |
| Tl2 | 2 | -12.070 ± 1.241 | 0.00 ± <0.01 |

| Site | Nucleus | C_Q (MHz) | Lines with no applied or hyperfine field (MHz) |
| --- | --- | --- | --- |
| O1 | ¹⁷O | +0.854 ± 0.002 | 0.128, 0.256 |

### Cu2O, a competing phase

Within 0.02 Å its space group is Pn-3m, and its cell of 6 atoms has these vectors in Å, which fix x, y and z: a₁ = (4.2335, 0.0000, 0.0000); a₂ = (0.0000, 4.2335, 0.0000); a₃ = (0.0000, 0.0000, 4.2335). Each atom's number in VASP's tables for this cell (a supercell has its own), its site and its fractional coordinates are:

```
  1 O1    0.50000 0.50000 0.50000
  2 O1    0.00000 0.00000 0.00000
  3 Cu1   0.25000 0.25000 0.75000
  4 Cu1   0.75000 0.25000 0.25000
  5 Cu1   0.25000 0.75000 0.25000
  6 Cu1   0.75000 0.75000 0.75000
```

| Site | Atoms in the cell | Neighbours (within 1.2 times either atom's nearest, as they are or scaled by covalent radii, with no atom but hydrogen between; a cation among anions lists only those) |
| --- | --- | --- |
| O1 | 2 | 4 Cu at 1.83 Å |
| Cu1 | 4 | 2 O at 1.83 Å |

The main run is in r²SCAN, on a 6×6×6 mesh of k-points. Its settings, its last cycles and its gradients are:

```
ENCUT = 600
LASPH = True
EDIFF = 1.2e-06
ISMEAR = 0
SIGMA = 0.03
METAGGA = R2SCAN
LEFG = True

       N       E                     dE             d eps       ncg     rms          rms(c)
DAV:  10    -0.583286174175E+02   -0.68963E-05   -0.34451E-07  1184   0.712E-03    0.344E-03
DAV:  11    -0.583286201859E+02   -0.27684E-05   -0.85373E-08  1152   0.273E-03    0.103E-03
DAV:  12    -0.583286204976E+02   -0.31173E-06   -0.36581E-08  1136   0.167E-03
   1 F= -.58328620E+02 E0= -.58328620E+02  d E =-.122884E-25

Electric field gradients (V/A^2)
---------------------------------------------------------------------
 ion       V_xx      V_yy      V_zz      V_xy      V_xz      V_yz
---------------------------------------------------------------------
   1       0.000    -0.000    -0.000    -0.000    -0.000    -0.000
   2      -0.000     0.000     0.000     0.000     0.000    -0.000
   3      -0.000    -0.000     0.000   -43.845    43.845    43.845
   4      -0.000    -0.000     0.000    43.845    43.845   -43.845
   5       0.000    -0.000     0.000    43.845   -43.845    43.845
   6      -0.000    -0.000     0.000   -43.845   -43.845   -43.845
```

For an error bar it is repeated in LAK, on a 6×6×6 mesh of k-points. Its settings, its last cycles and its gradients are:

```
ENCUT = 600
LASPH = True
EDIFF = 1.2e-06
ISMEAR = 0
SIGMA = 0.03
METAGGA = LAK
LEFG = True

       N       E                     dE             d eps       ncg     rms          rms(c)
DAV:  11     0.324133867441E+02   -0.13541E-04   -0.24336E-07  1152   0.353E-03    0.999E-04
DAV:  12     0.324133838316E+02   -0.29125E-05   -0.61153E-08  1184   0.318E-03    0.459E-04
DAV:  13     0.324133848336E+02    0.10020E-05   -0.20128E-08  1104   0.115E-03
   1 F= 0.32413385E+02 E0= 0.32413385E+02  d E =-.258771E-27

Electric field gradients (V/A^2)
---------------------------------------------------------------------
 ion       V_xx      V_yy      V_zz      V_xy      V_xz      V_yz
---------------------------------------------------------------------
   1      -0.000    -0.000    -0.000    -0.000    -0.000    -0.000
   2      -0.000    -0.000    -0.000     0.000     0.000     0.000
   3      -0.000     0.000    -0.000   -50.459    50.459    50.459
   4      -0.000     0.000    -0.000    50.459    50.459   -50.459
   5      -0.000     0.000    -0.000    50.459   -50.459    50.459
   6      -0.000     0.000     0.000   -50.459   -50.459   -50.459
```

At Cu1, atom 3 of the table, the tensor's principal values are 43.84, 43.85 and -87.69 V/Å². As 1 V/Å² is 10²⁰ V/m², Vzz = -8.769×10²¹ V/m², and η = |4.385 − (4.385)|/8.769 = 0.00. Its coupling is C_Q = eQVzz/h = 0.02418 × (-220) × (-8.769) = 46.647 MHz.

| Site | Atoms | Vzz (10²¹ V/m²) | η |
| --- | --- | --- | --- |
| O1 | 2 | +0.000 ± <0.001 | none |
| Cu1 | 4 | -8.769 ± 1.323 | 0.00 ± <0.01 |

| Site | Nucleus | C_Q (MHz) | Lines with no applied or hyperfine field (MHz) |
| --- | --- | --- | --- |
| Cu1 | ⁶³Cu | +46.6 ± 7.0 | 23.3 |

### Pictures

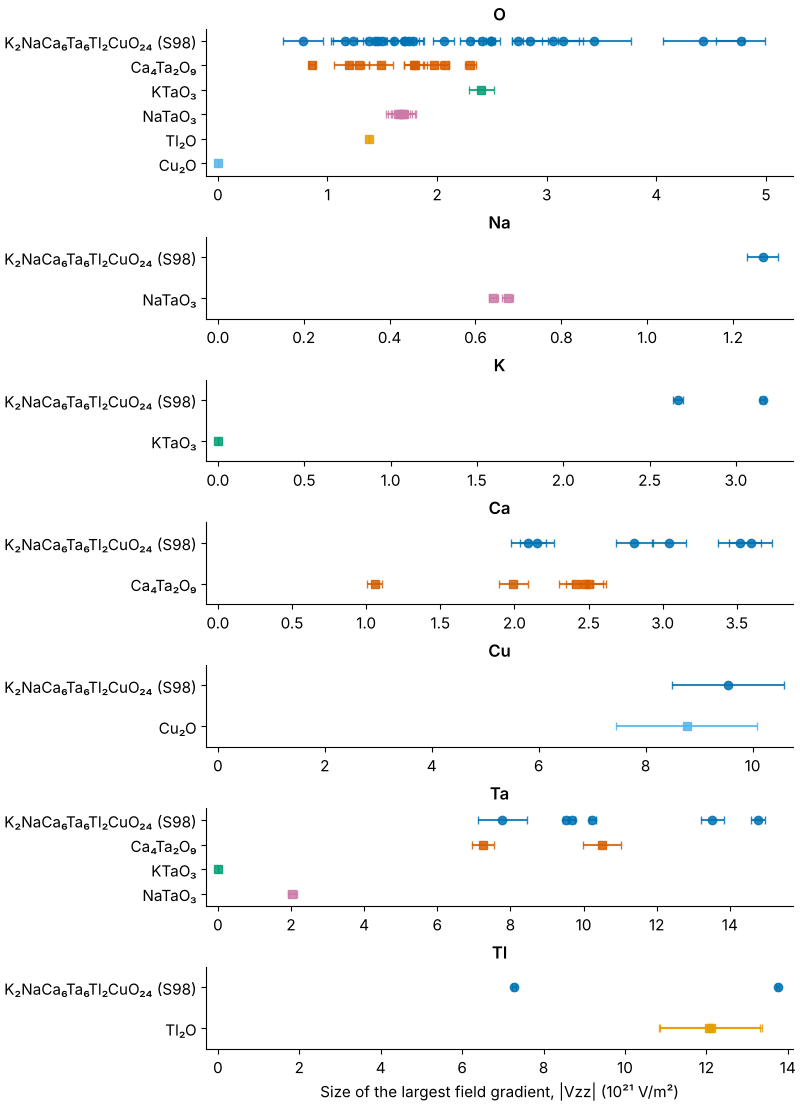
The size of the largest principal field gradient, |Vzz|, at each site of K2NaCa6Ta6Tl2CuO24 (S98), as circles, and of its competing phases, as squares, in VASP's r²SCAN. A bar is the change to LAK. Each element has its own scale.

### Wall times

Each is the whole time from the start to the converged result. Like runs can differ several times over from one machine to another.

```
VASP, r²SCAN, field gradients, K2NaCa6Ta6Tl2CuO24 (S98), 42 atoms, 600 eV, 4×3×3 k-points: 42.6 min on 16 virtual CPU cores (AMD EPYC)
VASP, LAK, field gradients, K2NaCa6Ta6Tl2CuO24 (S98), 42 atoms, 600 eV, 4×3×3 k-points: 30.3 min on 16 virtual CPU cores (AMD EPYC)
VASP, r²SCAN, field gradients, Ca4Ta2O9, 60 atoms, 600 eV, 4×3×2 k-points: 21.9 min on 16 virtual CPU cores (AMD EPYC)
VASP, LAK, field gradients, Ca4Ta2O9, 60 atoms, 600 eV, 4×3×2 k-points: 33.0 min on 16 virtual CPU cores (AMD EPYC)
VASP, r²SCAN, field gradients, KTaO3, 5 atoms, 600 eV, 6×6×6 k-points: 0.35 min on 16 virtual CPU cores (AMD EPYC)
VASP, LAK, field gradients, KTaO3, 5 atoms, 600 eV, 6×6×6 k-points: 0.60 min on 16 virtual CPU cores (Intel(R) Xeon(R) Processor @ 2.80GHz)
VASP, r²SCAN, field gradients, NaTaO3, 20 atoms, 600 eV, 4×4×3 k-points: 2.8 min on 16 virtual CPU cores (Intel(R) Xeon(R) Processor @ 2.80GHz)
VASP, LAK, field gradients, NaTaO3, 20 atoms, 600 eV, 4×4×3 k-points: 3.2 min on 16 virtual CPU cores (AMD EPYC)
VASP, r²SCAN, field gradients, Tl2O, 6 atoms, 600 eV, 8×8×2 k-points: 1.2 min on 16 virtual CPU cores (AMD EPYC)
VASP, LAK, field gradients, Tl2O, 6 atoms, 600 eV, 8×8×2 k-points: 1.3 min on 16 virtual CPU cores (AMD EPYC)
VASP, r²SCAN, field gradients, Cu2O, 6 atoms, 600 eV, 6×6×6 k-points: 2.4 min on 16 virtual CPU cores (Intel(R) Xeon(R) Processor)
VASP, LAK, field gradients, Cu2O, 6 atoms, 600 eV, 6×6×6 k-points: 0.50 min on 16 virtual CPU cores (AMD EPYC)
```

Further known sources of error: the PAW files or their frozen cores.

## Core-level photoemission of K2NaCa6Ta6Tl2CuO24, polymorph S98

A core electron's binding energy is the cost of taking it out, and has two parts. The first is the depth of its level in the ground state, which follows the electrostatic potential at the atom. The second is the energy that the other electrons gain as they screen the hole. The second's change between crystals can outweigh the first's, so both are calculated. What the hole adds to the depth is E(hole) − E(ground) + the level in that supercell + the images' correction, or in a metal less the Fermi level in place of that correction. Softer PAW files move the zero of all levels, so a supercell's level differs from that in the crystal's own cell.

The depths come from the crystal's own cell, in r²SCAN at a cutoff of 500 eV, on the structure that r²SCAN+rVV10 relaxed. They are repeated in LAK, a meta-GGA of another design, for an error bar. A level includes exchange and correlation, and feels the potential over its own shell, so its shifts differ from shell to shell, and from those of the electrostatic potential at the core. The holes are made one at a time in supercells, in the same functional at 450 eV with the atoms held, and with softer PAW files for the atoms that only screen. They are made on sites that are picked to differ in depth and in neighbours, and each other site takes the screening of the one that is most like it in both.

Every energy with a hole holds a constant of that atom's PAW file, so the sums below aren't binding energies, and only their differences between crystals or sites have meaning. Each crystal's energies are counted from its own valence top, or from its Fermi level if it has no gap. A spectrometer counts from the Fermi level, whose place in a gap depends on the sample, so a measurement would shift all of one insulator's lines together, and their spacings are the safer test. Spin–orbit partners, multiplets and satellites aren't calculated.

Polymorph S98 has the space group P1 and 42 atoms in its cell.

For reference, Ca4Ta2O9, KTaO3, NaTaO3, Tl2O and Cu2O are relaxed in the same way and put through the same calculation. They made up the lowest mixture of competing phases at 0 K in the learned potential of the structure search. DFT may favour another mixture, so a sample that split could hold other phases, with other spectra.

### K2NaCa6Ta6Tl2CuO24, polymorph S98

Within 0.02 Å its space group is P1, and its cell of 42 atoms has these vectors in Å, which fix x, y and z: a₁ = (6.7174, 0.0044, -0.0058); a₂ = (-0.0114, 9.8008, -0.0012); a₃ = (-0.0688, -4.8554, 8.5691). Each atom's number in VASP's tables for this cell (a supercell has its own), its site and its fractional coordinates are:

(This output is printed above, under “Field gradients at the nuclei of K2NaCa6Ta6Tl2CuO24, polymorph S98”.)

(This table is printed above, under “NMR shieldings of K2NaCa6Ta6Tl2CuO24, polymorph S98”.)

The ground state in r²SCAN, on a 4×3×3 mesh, where the highest filled level is at 5.1488 and the lowest empty one at 6.7251 eV. Its core levels, by atom, are:

```
       N       E                     dE             d eps       ncg     rms          rms(c)
DAV:  16    -0.780267988342E+03   -0.77663E-05   -0.10833E-05  6224   0.198E-02
   1 F= -.78026799E+03 E0= -.78026799E+03  d E =-.141515E-51

the core state eigenenergies are
   1-  1s   -512.6357
   2-  1s   -512.6358
   3-  1s   -512.5946
   4-  1s   -512.7380
   5-  1s   -512.3610
   6-  1s   -512.4471
   7-  1s   -512.6886
   8-  1s   -512.8692
   9-  1s   -512.3750
  10-  1s   -512.8007
  11-  1s   -512.6545
  12-  1s   -513.0621
  13-  1s   -512.9583
  14-  1s   -512.7851
  15-  1s   -512.9378
  16-  1s   -512.8892
  17-  1s   -512.9015
  18-  1s   -512.9313
  19-  1s   -512.3313
  20-  1s   -512.6841
  21-  1s   -512.7008
  22-  1s   -512.5012
  23-  1s   -512.5798
  24-  1s   -512.2434
  25-  1s  -1040.6843  2s    -49.9159
  26-  1s  -3548.3117  2s   -352.8524  2p   -279.8025
  27-  1s  -3548.1400  2s   -352.6808  2p   -279.6309
  28-  1s  -3976.1096  2s   -412.8485  2p   -333.5910
  29-  1s  -3976.1322  2s   -412.8682  2p   -333.6110
  30-  1s  -3976.3262  2s   -413.0639  2p   -333.8067
  31-  1s  -3976.5274  2s   -413.2584  2p   -334.0020
  32-  1s  -3976.4210  2s   -413.1528  2p   -333.8963
  33-  1s  -3976.3780  2s   -413.1134  2p   -333.8564
  34-  1s  -8903.2797  2s  -1073.6939  2p   -929.3433  3s   -113.7916  3p    -70.4143
  35-  1s -67523.9021  2s -11632.4142  2p -10201.0030  3s  -2675.0702  3p  -2247.9320
       3d  -1750.8052  4s   -548.4494  4p   -407.4693  4d   -226.5297  4f    -25.4732
  36-  1s -67523.9772  2s -11632.4913  2p -10201.0801  3s  -2675.1484  3p  -2248.0102
       3d  -1750.8834  4s   -548.5296  4p   -407.5498  4d   -226.6106  4f    -25.5548
  37-  1s -67523.8727  2s -11632.3831  2p -10200.9720  3s  -2675.0377  3p  -2247.8995
       3d  -1750.7729  4s   -548.4145  4p   -407.4341  4d   -226.4941  4f    -25.4366
  38-  1s -67524.0943  2s -11632.6082  2p -10201.1974  3s  -2675.2569  3p  -2248.1187
       3d  -1750.9933  4s   -548.6216  4p   -407.6402  4d   -226.6992  4f    -25.6349
  39-  1s -67523.9345  2s -11632.4475  2p -10201.0362  3s  -2675.1049  3p  -2247.9667
       3d  -1750.8397  4s   -548.4868  4p   -407.5070  4d   -226.5678  4f    -25.5125
  40-  1s -67523.9951  2s -11632.5067  2p -10201.0957  3s  -2675.1598  3p  -2248.0217
       3d  -1750.8953  4s   -548.5345  4p   -407.5541  4d   -226.6140  4f    -25.5551
  41-  1s -85805.3375  2s -15313.6539  2p -13177.5755  3s  -3668.6655  3p  -3052.2470
       3d  -2415.7365  4s   -823.8542  4p   -620.7308  4d   -382.4647  4f   -118.6953
       5p    -72.3381
  42-  1s -85805.2439  2s -15313.5613  2p -13177.4829  3s  -3668.5736  3p  -3052.1551
       3d  -2415.6446  4s   -823.7629  4p   -620.6397  4d   -382.3737  4f   -118.6043
       5p    -72.2474
```

The ground state in LAK, on a 4×3×3 mesh, where the highest filled level is at 5.4359 and the lowest empty one at 7.0574 eV. Its core levels, by atom, are:

```
       N       E                     dE             d eps       ncg     rms          rms(c)
DAV:  14     0.138606215861E+03    0.54787E-05   -0.62815E-05  9264   0.412E-02
   1 F= 0.13860622E+03 E0= 0.13860622E+03  d E =-.939335E-47

the core state eigenenergies are
   1-  1s   -513.0754
   2-  1s   -513.0934
   3-  1s   -513.0467
   4-  1s   -513.2082
   5-  1s   -512.8217
   6-  1s   -512.9010
   7-  1s   -513.1487
   8-  1s   -513.3019
   9-  1s   -512.8435
  10-  1s   -513.2661
  11-  1s   -513.1258
  12-  1s   -513.4913
  13-  1s   -513.4028
  14-  1s   -513.2219
  15-  1s   -513.3896
  16-  1s   -513.3470
  17-  1s   -513.3426
  18-  1s   -513.3829
  19-  1s   -512.7922
  20-  1s   -513.1329
  21-  1s   -513.1524
  22-  1s   -512.9514
  23-  1s   -513.0447
  24-  1s   -512.6933
  25-  1s  -1042.2762  2s    -51.4705
  26-  1s  -3554.2478  2s   -355.7444  2p   -282.7371
  27-  1s  -3554.0823  2s   -355.5789  2p   -282.5715
  28-  1s  -3982.8423  2s   -416.0456  2p   -336.9366
  29-  1s  -3982.8682  2s   -416.0685  2p   -336.9598
  30-  1s  -3983.0416  2s   -416.2437  2p   -337.1350
  31-  1s  -3983.2477  2s   -416.4422  2p   -337.3343
  32-  1s  -3983.1389  2s   -416.3337  2p   -337.2258
  33-  1s  -3983.0845  2s   -416.2842  2p   -337.1758
  34-  1s  -8914.2703  2s  -1078.6654  2p   -935.0294  3s   -116.1154  3p    -72.3645
  35-  1s -67556.2333  2s -11652.0898  2p -10222.4908  3s  -2683.5396  3p  -2256.8639
       3d  -1761.0144  4s   -552.4777  4p   -411.4704  4d   -230.4822  4f    -28.4316
  36-  1s -67556.3132  2s -11652.1723  2p -10222.5732  3s  -2683.6235  3p  -2256.9477
       3d  -1761.0981  4s   -552.5641  4p   -411.5570  4d   -230.5691  4f    -28.5186
  37-  1s -67556.2043  2s -11652.0588  2p -10222.4599  3s  -2683.5068  3p  -2256.8310
       3d  -1760.9817  4s   -552.4418  4p   -411.4341  4d   -230.4456  4f    -28.3938
  38-  1s -67556.4332  2s -11652.2922  2p -10222.6935  3s  -2683.7347  3p  -2257.0588
       3d  -1761.2107  4s   -552.6583  4p   -411.6495  4d   -230.6595  4f    -28.5982
  39-  1s -67556.2685  2s -11652.1260  2p -10222.5269  3s  -2683.5774  3p  -2256.9016
       3d  -1761.0519  4s   -552.5185  4p   -411.5114  4d   -230.5236  4f    -28.4741
  40-  1s -67556.3328  2s -11652.1891  2p -10222.5903  3s  -2683.6358  3p  -2256.9600
       3d  -1761.1110  4s   -552.5690  4p   -411.5612  4d   -230.5723  4f    -28.5177
  41-  1s -85840.0934  2s -15335.7999  2p -13202.0510  3s  -3678.6354  3p  -3062.8260
       3d  -2427.6452  4s   -828.5552  4p   -625.3714  4d   -387.1775  4f   -122.8537
       5p    -73.7144
  42-  1s -85839.9911  2s -15335.6991  2p -13201.9501  3s  -3678.5357  3p  -3062.7263
       3d  -2427.5454  4s   -828.4569  4p   -625.2734  4d   -387.0796  4f   -122.7560
       5p    -73.6201
```

A level's depth is the highest filled level less its own energy:

| Site | Shell | Depth in r²SCAN (eV) | Depth in LAK (eV) |
| --- | --- | --- | --- |
| O1 | 1s | 517.785 | 518.511 |
| O2 | 1s | 517.785 | 518.529 |
| O3 | 1s | 517.743 | 518.483 |
| O4 | 1s | 517.887 | 518.644 |
| O5 | 1s | 517.510 | 518.258 |
| O6 | 1s | 517.596 | 518.337 |
| O7 | 1s | 517.837 | 518.585 |
| O8 | 1s | 518.018 | 518.738 |
| O9 | 1s | 517.524 | 518.279 |
| O10 | 1s | 517.950 | 518.702 |
| O11 | 1s | 517.803 | 518.562 |
| O12 | 1s | 518.211 | 518.927 |
| O13 | 1s | 518.107 | 518.839 |
| O14 | 1s | 517.934 | 518.658 |
| O15 | 1s | 518.087 | 518.825 |
| O16 | 1s | 518.038 | 518.783 |
| O17 | 1s | 518.050 | 518.778 |
| O18 | 1s | 518.080 | 518.819 |
| O19 | 1s | 517.480 | 518.228 |
| O20 | 1s | 517.833 | 518.569 |
| O21 | 1s | 517.850 | 518.588 |
| O22 | 1s | 517.650 | 518.387 |
| O23 | 1s | 517.729 | 518.481 |
| O24 | 1s | 517.392 | 518.129 |
| Na1 | 1s | 1045.833 | 1047.712 |
| K1 | 2p | 284.951 | 288.173 |
| K2 | 2p | 284.780 | 288.007 |
| Ca1 | 2p | 338.740 | 342.373 |
| Ca2 | 2p | 338.760 | 342.396 |
| Ca3 | 2p | 338.955 | 342.571 |
| Ca4 | 2p | 339.151 | 342.770 |
| Ca5 | 2p | 339.045 | 342.662 |
| Ca6 | 2p | 339.005 | 342.612 |
| Cu1 | 2p | 934.492 | 940.465 |
| Ta1 | 4f | 30.622 | 33.867 |
| Ta2 | 4f | 30.704 | 33.954 |
| Ta3 | 4f | 30.585 | 33.830 |
| Ta4 | 4f | 30.784 | 34.034 |
| Ta5 | 4f | 30.661 | 33.910 |
| Ta6 | 4f | 30.704 | 33.954 |
| Tl1 | 4f | 123.844 | 128.290 |
| Tl2 | 4f | 123.753 | 128.192 |

Its holes are made in a supercell of 84 atoms, in which a hole's images lie at least 9.9 Å away. The electron leaves the cell, whose charge a uniform background cancels.

The charge's images are screened by the electrons' permittivity, which r²SCAN gives, for independent particles and at zero frequency, as:

```
  frequency dependent      REAL DIELECTRIC FUNCTION (independent particle, no local field effects) density-density
     E(ev)        X           Y           Z
  ------------------------------------------------
    0.000000    4.990015    4.624515    4.508002
```

Only the diagonal is shown and used.

With it, Ewald's sum for a point charge in this supercell gives 0.421 eV, which the images have taken off the hole's energy and is added back.

A hole in O4's 1s shell, on a 3×2×2 mesh. The settings with the hole are below, and then the last cycles without it and with it.

```
ENCUT = 450
LREAL = Auto
NBANDS = 303
ISMEAR = 0
SIGMA = 0.03
METAGGA = R2SCAN
ICORELEVEL = 2
CLNT = 1
CLN = 1
CLL = 0
CLZ = 1
NELECT = 580.0

       N       E                     dE             d eps       ncg     rms          rms(c)
DAV:  12    -0.145954092169E+04   -0.11130E-03   -0.17656E-03  6010   0.104E-01    0.702E-02
DAV:  13    -0.145954092455E+04   -0.28643E-05   -0.17000E-04  3170   0.413E-02
   1 F= -.14595409E+04 E0= -.14595409E+04  d E =-.106444E-33
the core state eigenenergies are
   1-  1s   -515.2317

       N       E                     dE             d eps       ncg     rms          rms(c)
DAV:  15    -0.158994576293E+04    0.20344E-03   -0.30914E-03  6600   0.178E-01    0.587E-02
DAV:  16    -0.158994577414E+04   -0.11214E-04   -0.42806E-04  4300   0.865E-02
   1 F= -.15899458E+04 E0= -.15899458E+04  d E =-.338327E-14
```

VASP's list of core levels for the supercell without the hole has it at -515.2317 eV. So the hole adds (-1589.946) − (-1459.541) + (-515.232) + 0.421 = -645.215 eV to the level's depth.

A hole in O8's 1s shell, on a 3×2×2 mesh. The settings with the hole are below, and then the last cycles without it and with it.

```
ENCUT = 450
LREAL = Auto
NBANDS = 303
ISMEAR = 0
SIGMA = 0.03
METAGGA = R2SCAN
ICORELEVEL = 2
CLNT = 1
CLN = 1
CLL = 0
CLZ = 1
NELECT = 580.0

       N       E                     dE             d eps       ncg     rms          rms(c)
DAV:  10    -0.145953392523E+04   -0.17963E-03   -0.94711E-04  6230   0.116E-01    0.433E-02
DAV:  11    -0.145953388133E+04    0.43905E-04   -0.16524E-04  3040   0.109E-01
   1 F= -.14595339E+04 E0= -.14595339E+04  d E =-.114405E-11
the core state eigenenergies are
   1-  1s   -515.3841

       N       E                     dE             d eps       ncg     rms          rms(c)
DAV:  14    -0.158986809739E+04    0.31446E-03   -0.16195E-03  7290   0.212E-01    0.103E-01
DAV:  15    -0.158986806488E+04    0.32509E-04   -0.41217E-04  4080   0.120E-01
   1 F= -.15898681E+04 E0= -.15898681E+04  d E =-.307165E-13
```

VASP's list of core levels for the supercell without the hole has it at -515.3841 eV. So the hole adds (-1589.868) − (-1459.534) + (-515.384) + 0.421 = -645.297 eV to the level's depth.

A hole in O11's 1s shell, on a 3×2×2 mesh. The settings with the hole are below, and then the last cycles without it and with it.

```
ENCUT = 450
LREAL = Auto
NBANDS = 303
ISMEAR = 0
SIGMA = 0.03
METAGGA = R2SCAN
ICORELEVEL = 2
CLNT = 1
CLN = 1
CLL = 0
CLZ = 1
NELECT = 580.0

       N       E                     dE             d eps       ncg     rms          rms(c)
DAV:   9    -0.145953739494E+04   -0.55830E-05   -0.12419E-03  6050   0.147E-01    0.590E-02
DAV:  10    -0.145953742086E+04   -0.25914E-04   -0.24916E-04  3240   0.116E-01
   1 F= -.14595374E+04 E0= -.14595374E+04  d E =-.512935E-34
the core state eigenenergies are
   1-  1s   -515.1709

       N       E                     dE             d eps       ncg     rms          rms(c)
DAV:  15    -0.158993350702E+04    0.39463E-04   -0.13249E-03  6850   0.102E-01    0.380E-02
DAV:  16    -0.158993350547E+04    0.15483E-05   -0.12051E-04  3280   0.511E-02
   1 F= -.15899335E+04 E0= -.15899335E+04  d E =-.151665E-14
```

VASP's list of core levels for the supercell without the hole has it at -515.1709 eV. So the hole adds (-1589.934) − (-1459.537) + (-515.171) + 0.421 = -645.146 eV to the level's depth.

A hole in O12's 1s shell, on a 3×2×2 mesh. The settings with the hole are below, and then the last cycles without it and with it.

```
ENCUT = 450
LREAL = Auto
NBANDS = 303
ISMEAR = 0
SIGMA = 0.03
METAGGA = R2SCAN
ICORELEVEL = 2
CLNT = 1
CLN = 1
CLL = 0
CLZ = 1
NELECT = 580.0

       N       E                     dE             d eps       ncg     rms          rms(c)
DAV:  12    -0.145952962181E+04    0.11202E-03   -0.61276E-04  3770   0.224E-01    0.139E-02
DAV:  13    -0.145952965634E+04   -0.34534E-04   -0.38141E-04  4590   0.489E-02
   1 F= -.14595297E+04 E0= -.14595297E+04  d E =-.766820E-30
the core state eigenenergies are
   1-  1s   -515.5712

       N       E                     dE             d eps       ncg     rms          rms(c)
DAV:  15    -0.158963937006E+04    0.70930E-03   -0.17181E-03  6360   0.368E-01    0.975E-02
DAV:  16    -0.158963937056E+04   -0.50540E-06   -0.58948E-04  4490   0.664E-02
   1 F= -.15896394E+04 E0= -.15896394E+04  d E =-.480034E-29
```

VASP's list of core levels for the supercell without the hole has it at -515.5712 eV. So the hole adds (-1589.639) − (-1459.530) + (-515.571) + 0.421 = -645.260 eV to the level's depth.

A hole in O13's 1s shell, on a 3×2×2 mesh. The settings with the hole are below, and then the last cycles without it and with it.

```
ENCUT = 450
LREAL = Auto
NBANDS = 303
ISMEAR = 0
SIGMA = 0.03
METAGGA = R2SCAN
ICORELEVEL = 2
CLNT = 1
CLN = 1
CLL = 0
CLZ = 1
NELECT = 580.0

       N       E                     dE             d eps       ncg     rms          rms(c)
DAV:  10    -0.145953063300E+04   -0.42357E-04   -0.12710E-03  5590   0.214E-01    0.287E-02
DAV:  11    -0.145953062481E+04    0.81878E-05   -0.13471E-04  3020   0.836E-02
   1 F= -.14595306E+04 E0= -.14595306E+04  d E =-.899515E-12
the core state eigenenergies are
   1-  1s   -515.4676

       N       E                     dE             d eps       ncg     rms          rms(c)
DAV:  14    -0.158984853989E+04   -0.89123E-04   -0.12639E-03  5410   0.105E-01    0.600E-02
DAV:  15    -0.158984854237E+04   -0.24828E-05   -0.67872E-05  3040   0.516E-02
   1 F= -.15898485E+04 E0= -.15898485E+04  d E =-.467952E-13
```

VASP's list of core levels for the supercell without the hole has it at -515.4676 eV. So the hole adds (-1589.849) − (-1459.531) + (-515.468) + 0.421 = -645.364 eV to the level's depth.

A hole in O22's 1s shell, on a 3×2×2 mesh. The settings with the hole are below, and then the last cycles without it and with it.

```
ENCUT = 450
LREAL = Auto
NBANDS = 303
ISMEAR = 0
SIGMA = 0.03
METAGGA = R2SCAN
ICORELEVEL = 2
CLNT = 1
CLN = 1
CLL = 0
CLZ = 1
NELECT = 580.0

       N       E                     dE             d eps       ncg     rms          rms(c)
DAV:   8    -0.145953779860E+04   -0.10343E-03   -0.25158E-03  6990   0.206E-01    0.671E-02
DAV:   9    -0.145953775184E+04    0.46762E-04   -0.43443E-04  3630   0.142E-01
   1 F= -.14595378E+04 E0= -.14595378E+04  d E =-.940186E-35
the core state eigenenergies are
   1-  1s   -515.0084

       N       E                     dE             d eps       ncg     rms          rms(c)
DAV:  15    -0.159002752673E+04   -0.16178E-04   -0.12450E-03  6410   0.104E-01    0.453E-02
DAV:  16    -0.159002750338E+04    0.23349E-04   -0.84944E-05  3040   0.530E-02
   1 F= -.15900275E+04 E0= -.15900275E+04  d E =-.484026E-34
```

VASP's list of core levels for the supercell without the hole has it at -515.0084 eV. So the hole adds (-1590.028) − (-1459.538) + (-515.008) + 0.421 = -645.077 eV to the level's depth.

A hole in O23's 1s shell, on a 3×2×2 mesh. The settings with the hole are below, and then the last cycles without it and with it.

```
ENCUT = 450
LREAL = Auto
NBANDS = 303
ISMEAR = 0
SIGMA = 0.03
METAGGA = R2SCAN
ICORELEVEL = 2
CLNT = 1
CLN = 1
CLL = 0
CLZ = 1
NELECT = 580.0

       N       E                     dE             d eps       ncg     rms          rms(c)
DAV:  10    -0.145953776729E+04   -0.35195E-04   -0.18389E-03  6320   0.254E-01    0.527E-02
DAV:  11    -0.145953771643E+04    0.50855E-04   -0.18472E-04  3020   0.940E-02
   1 F= -.14595377E+04 E0= -.14595377E+04  d E =-.183854E-31
the core state eigenenergies are
   1-  1s   -515.0809

       N       E                     dE             d eps       ncg     rms          rms(c)
DAV:  14    -0.158997394215E+04    0.39267E-03   -0.36454E-03  7030   0.175E-01    0.527E-02
DAV:  15    -0.158997400270E+04   -0.60554E-04   -0.50361E-04  4840   0.776E-02
   1 F= -.15899740E+04 E0= -.15899740E+04  d E =-.130533E-34
```

VASP's list of core levels for the supercell without the hole has it at -515.0809 eV. So the hole adds (-1589.974) − (-1459.538) + (-515.081) + 0.421 = -645.096 eV to the level's depth.

A hole in O24's 1s shell, on a 3×2×2 mesh. The settings with the hole are below, and then the last cycles without it and with it.

```
ENCUT = 450
LREAL = Auto
NBANDS = 303
ISMEAR = 0
SIGMA = 0.03
METAGGA = R2SCAN
ICORELEVEL = 2
CLNT = 1
CLN = 1
CLL = 0
CLZ = 1
NELECT = 580.0

       N       E                     dE             d eps       ncg     rms          rms(c)
DAV:  11    -0.145953796766E+04   -0.44435E-04   -0.89147E-04  5680   0.153E-01    0.563E-02
DAV:  12    -0.145953791388E+04    0.53779E-04   -0.26076E-04  3160   0.149E-01
   1 F= -.14595379E+04 E0= -.14595379E+04  d E =-.289359E-34
the core state eigenenergies are
   1-  1s   -514.7419

       N       E                     dE             d eps       ncg     rms          rms(c)
DAV:  15    -0.159041171422E+04   -0.53375E-04   -0.10670E-03  6580   0.102E-01    0.532E-02
DAV:  16    -0.159041168185E+04    0.32366E-04   -0.17424E-04  3360   0.814E-02
   1 F= -.15904117E+04 E0= -.15904117E+04  d E =-.293705E-17
```

VASP's list of core levels for the supercell without the hole has it at -514.7419 eV. So the hole adds (-1590.412) − (-1459.538) + (-514.742) + 0.421 = -645.194 eV to the level's depth.

A hole in Na1's 1s shell, on a 3×2×2 mesh. The settings with the hole are below, and then the last cycles without it and with it.

```
ENCUT = 450
LREAL = Auto
NBANDS = 306
ISMEAR = 0
SIGMA = 0.03
NELECT = 586.0
METAGGA = R2SCAN
ICORELEVEL = 2
CLNT = 2
CLN = 1
CLL = 0
CLZ = 1

       N       E                     dE             d eps       ncg     rms          rms(c)
DAV:  10    -0.145944960856E+04   -0.48701E-04   -0.22921E-03  6770   0.247E-01    0.468E-02
DAV:  11    -0.145944957732E+04    0.31238E-04   -0.17337E-04  3150   0.535E-02
   1 F= -.14594496E+04 E0= -.14594496E+04  d E =-.345233E-20
the core state eigenenergies are
  49-  1s  -1043.0870  2s    -52.3132

       N       E                     dE             d eps       ncg     rms          rms(c)
DAV:  17    -0.164520803595E+04   -0.12081E-03   -0.59873E-04  5500   0.570E-02    0.409E-02
DAV:  18    -0.164520802353E+04    0.12419E-04   -0.54961E-05  3010   0.263E-02
   1 F= -.16452080E+04 E0= -.16452080E+04  d E =-.109366E-31
```

VASP's list of core levels for the supercell without the hole has it at -1043.0870 eV. So the hole adds (-1645.208) − (-1459.450) + (-1043.087) + 0.421 = -1228.424 eV to the level's depth.

A hole in K1's 2p shell, on a 3×2×2 mesh. The settings with the hole are below, and then the last cycles without it and with it.

```
ENCUT = 450
LREAL = Auto
NBANDS = 304
ISMEAR = 0
SIGMA = 0.03
NELECT = 582.0
METAGGA = R2SCAN
ICORELEVEL = 2
CLNT = 3
CLN = 2
CLL = 1
CLZ = 1

       N       E                     dE             d eps       ncg     rms          rms(c)
DAV:   8    -0.146215311260E+04   -0.11596E-03   -0.45222E-03  7608   0.311E-01    0.112E-01
DAV:   9    -0.146215305007E+04    0.62535E-04   -0.29982E-04  3352   0.968E-02
   1 F= -.14621531E+04 E0= -.14621531E+04  d E =-.373863E-23
the core state eigenenergies are
  51-  1s  -3550.5358  2s   -355.0835  2p   -282.0329

       N       E                     dE             d eps       ncg     rms          rms(c)
DAV:  20    -0.160356125978E+04   -0.35154E-03   -0.41528E-03  7176   0.264E-01    0.210E-01
DAV:  21    -0.160356122857E+04    0.31213E-04   -0.69974E-04  5264   0.724E-02
   1 F= -.16035612E+04 E0= -.16035612E+04  d E =-.162838E-26
```

VASP's list of core levels for the supercell without the hole has it at -282.0329 eV. So the hole adds (-1603.561) − (-1462.153) + (-282.033) + 0.421 = -423.020 eV to the level's depth.

A hole in K2's 2p shell, on a 3×2×2 mesh. The settings with the hole are below, and then the last cycles without it and with it.

```
ENCUT = 450
LREAL = Auto
NBANDS = 304
ISMEAR = 0
SIGMA = 0.03
NELECT = 582.0
METAGGA = R2SCAN
ICORELEVEL = 2
CLNT = 3
CLN = 2
CLL = 1
CLZ = 1

       N       E                     dE             d eps       ncg     rms          rms(c)
DAV:  10    -0.146215314884E+04    0.98299E-04   -0.17031E-03  5888   0.113E-01    0.471E-02
DAV:  11    -0.146215319054E+04   -0.41699E-04   -0.31449E-04  3808   0.529E-02
   1 F= -.14621532E+04 E0= -.14621532E+04  d E =-.124061E-11
the core state eigenenergies are
  51-  1s  -3550.3649  2s   -354.9130  2p   -281.8624

       N       E                     dE             d eps       ncg     rms          rms(c)
DAV:  45    -0.160371549080E+04   -0.26771E-04   -0.18792E-03  6720   0.122E-01    0.952E-02
DAV:  46    -0.160371547148E+04    0.19317E-04   -0.78160E-05  2880   0.521E-02
   1 F= -.16037155E+04 E0= -.16037155E+04  d E =-.118849E-27
```

VASP's list of core levels for the supercell without the hole has it at -281.8624 eV. So the hole adds (-1603.715) − (-1462.153) + (-281.862) + 0.421 = -423.003 eV to the level's depth.

A hole in Ca1's 2p shell, on a 3×2×2 mesh. The settings with the hole are below, and then the last cycles without it and with it.

```
ENCUT = 450
LREAL = Auto
NBANDS = 304
ISMEAR = 0
SIGMA = 0.03
NELECT = 582.0
METAGGA = R2SCAN
ICORELEVEL = 2
CLNT = 4
CLN = 2
CLL = 1
CLZ = 1

       N       E                     dE             d eps       ncg     rms          rms(c)
DAV:  10    -0.146452814959E+04    0.14549E-03   -0.55864E-04  4904   0.953E-02    0.559E-02
DAV:  11    -0.146452816409E+04   -0.14508E-04   -0.44835E-04  4272   0.709E-02
   1 F= -.14645282E+04 E0= -.14645282E+04  d E =-.215763E-24
the core state eigenenergies are
  55-  1s  -3978.4049  2s   -415.1644  2p   -335.9047

       N       E                     dE             d eps       ncg     rms          rms(c)
DAV:  15    -0.163533329151E+04    0.38626E-04   -0.26855E-03  6624   0.141E-01    0.595E-02
DAV:  16    -0.163533328016E+04    0.11348E-04   -0.22326E-04  3368   0.649E-02
   1 F= -.16353333E+04 E0= -.16353333E+04  d E =-.570911E-12
```

VASP's list of core levels for the supercell without the hole has it at -335.9047 eV. So the hole adds (-1635.333) − (-1464.528) + (-335.905) + 0.421 = -506.289 eV to the level's depth.

A hole in Ca3's 2p shell, on a 3×2×2 mesh. The settings with the hole are below, and then the last cycles without it and with it.

```
ENCUT = 450
LREAL = Auto
NBANDS = 304
ISMEAR = 0
SIGMA = 0.03
NELECT = 582.0
METAGGA = R2SCAN
ICORELEVEL = 2
CLNT = 4
CLN = 2
CLL = 1
CLZ = 1

       N       E                     dE             d eps       ncg     rms          rms(c)
DAV:  11    -0.146453101364E+04   -0.59133E-04   -0.16515E-03  5904   0.968E-02    0.501E-02
DAV:  12    -0.146453098734E+04    0.26299E-04   -0.12873E-04  3104   0.431E-02
   1 F= -.14645310E+04 E0= -.14645310E+04  d E =-.365130E-12
the core state eigenenergies are
  55-  1s  -3978.6176  2s   -415.3757  2p   -336.1163

       N       E                     dE             d eps       ncg     rms          rms(c)
DAV:  15    -0.163505309465E+04    0.27297E-04   -0.10341E-03  6296   0.102E-01    0.144E-01
DAV:  16    -0.163505306140E+04    0.33253E-04   -0.46823E-04  4648   0.737E-02
   1 F= -.16350531E+04 E0= -.16350531E+04  d E =-.121758E-10
```

VASP's list of core levels for the supercell without the hole has it at -336.1163 eV. So the hole adds (-1635.053) − (-1464.531) + (-336.116) + 0.421 = -506.217 eV to the level's depth.

A hole in Ca4's 2p shell, on a 3×2×2 mesh. The settings with the hole are below, and then the last cycles without it and with it.

```
ENCUT = 450
LREAL = Auto
NBANDS = 304
ISMEAR = 0
SIGMA = 0.03
NELECT = 582.0
METAGGA = R2SCAN
ICORELEVEL = 2
CLNT = 4
CLN = 2
CLL = 1
CLZ = 1

       N       E                     dE             d eps       ncg     rms          rms(c)
DAV:  10    -0.146452420392E+04    0.22266E-03   -0.17066E-03  5760   0.134E-01    0.571E-02
DAV:  11    -0.146452420813E+04   -0.42187E-05   -0.32727E-04  3712   0.763E-02
   1 F= -.14645242E+04 E0= -.14645242E+04  d E =-.119595E-33
the core state eigenenergies are
  55-  1s  -3978.8200  2s   -415.5719  2p   -336.3133

       N       E                     dE             d eps       ncg     rms          rms(c)
DAV:  15    -0.163489646663E+04   -0.18109E-03   -0.20559E-03  7160   0.114E-01    0.163E-01
DAV:  16    -0.163489638482E+04    0.81809E-04   -0.22312E-04  3160   0.803E-02
   1 F= -.16348964E+04 E0= -.16348964E+04  d E =-.342567E-11
```

VASP's list of core levels for the supercell without the hole has it at -336.3133 eV. So the hole adds (-1634.896) − (-1464.524) + (-336.313) + 0.421 = -506.264 eV to the level's depth.

A hole in Ca5's 2p shell, on a 3×2×2 mesh. The settings with the hole are below, and then the last cycles without it and with it.

```
ENCUT = 450
LREAL = Auto
NBANDS = 304
ISMEAR = 0
SIGMA = 0.03
NELECT = 582.0
METAGGA = R2SCAN
ICORELEVEL = 2
CLNT = 4
CLN = 2
CLL = 1
CLZ = 1

       N       E                     dE             d eps       ncg     rms          rms(c)
DAV:   8    -0.146452425938E+04   -0.19509E-03   -0.29623E-03  7328   0.175E-01    0.850E-02
DAV:   9    -0.146452419410E+04    0.65274E-04   -0.43481E-04  3216   0.165E-01
   1 F= -.14645242E+04 E0= -.14645242E+04  d E =-.343530E-16
the core state eigenenergies are
  55-  1s  -3978.7152  2s   -415.4675  2p   -336.2088

       N       E                     dE             d eps       ncg     rms          rms(c)
DAV:  16    -0.163497403419E+04   -0.83305E-04   -0.92087E-04  5784   0.902E-02    0.858E-02
DAV:  17    -0.163497397199E+04    0.62206E-04   -0.11009E-04  2872   0.551E-02
   1 F= -.16349740E+04 E0= -.16349740E+04  d E =-.109697E-10
```

VASP's list of core levels for the supercell without the hole has it at -336.2088 eV. So the hole adds (-1634.974) − (-1464.524) + (-336.209) + 0.421 = -506.237 eV to the level's depth.

A hole in Cu1's 2p shell, on a 3×2×2 mesh. The settings with the hole are below, and then the last cycles without it and with it.

```
ENCUT = 450
LREAL = Auto
NBANDS = 303
ISMEAR = 0
SIGMA = 0.03
METAGGA = R2SCAN
ICORELEVEL = 2
CLNT = 5
CLN = 2
CLL = 1
CLZ = 1
NELECT = 580.0

       N       E                     dE             d eps       ncg     rms          rms(c)
DAV:  28    -0.145959860541E+04    0.38508E-04   -0.96594E-04  5352   0.878E-02    0.379E-01
DAV:  29    -0.145959858786E+04    0.17546E-04   -0.10216E-04  2832   0.433E-02
   1 F= -.14595986E+04 E0= -.14595986E+04  d E =-.404881E-21
the core state eigenenergies are
  67-  1s  -8905.7264  2s  -1076.1401  2p   -931.7896  3s   -116.2339  3p    -72.8564

       N       E                     dE             d eps       ncg     rms          rms(c)
DAV:  14    -0.173002411388E+04    0.23535E-03   -0.43779E-03  6192   0.164E-01    0.949E-02
DAV:  15    -0.173002406073E+04    0.53147E-04   -0.70285E-04  4448   0.133E-01
   1 F= -.17300241E+04 E0= -.17300241E+04  d E =-.495040E-20
```

VASP's list of core levels for the supercell without the hole has it at -931.7896 eV. So the hole adds (-1730.024) − (-1459.599) + (-931.790) + 0.421 = -1201.794 eV to the level's depth.

A hole in Ta3's 4f shell, on a 3×2×2 mesh. The settings with the hole are below, and then the last cycles without it and with it.

```
ENCUT = 450
LREAL = Auto
NBANDS = 304
ISMEAR = 0
SIGMA = 0.03
NELECT = 582.0
METAGGA = R2SCAN
ICORELEVEL = 2
CLNT = 6
CLN = 4
CLL = 3
CLZ = 1

       N       E                     dE             d eps       ncg     rms          rms(c)
DAV:  11    -0.146214624209E+04   -0.31613E-04   -0.16913E-03  6592   0.131E-01    0.391E-02
DAV:  12    -0.146214623494E+04    0.71501E-05   -0.17467E-04  3040   0.874E-02
   1 F= -.14621462E+04 E0= -.14621462E+04  d E =-.675516E-35
the core state eigenenergies are
  69-  1s -67526.2160  2s -11634.7213  2p -10203.3108  3s  -2677.3698  3p  -2250.2316
       3d  -1753.1057  4s   -550.7375  4p   -409.7562  4d   -228.8151  4f    -27.7529

       N       E                     dE             d eps       ncg     rms          rms(c)
DAV:   5    -0.165754361965E+04    0.25298E-04   -0.95736E-04  4000   0.669E-02    0.573E-01
DAV:   6    -0.165754362172E+04   -0.20727E-05   -0.24841E-05  2952   0.142E-02
   1 F= -.16575436E+04 E0= -.16575436E+04  d E =-.946566E-17
```

VASP's list of core levels for the supercell without the hole has it at -27.7529 eV. So the hole adds (-1657.544) − (-1462.146) + (-27.753) + 0.421 = -222.729 eV to the level's depth.

The hole in Ta4 gave nothing, since the electrons didn't settle.

A hole in Tl1's 4f shell, on a 3×2×2 mesh. The settings with the hole are below, and then the last cycles without it and with it.

```
ENCUT = 450
LREAL = Auto
NBANDS = 309
ISMEAR = 0
SIGMA = 0.03
NELECT = 592.0
METAGGA = R2SCAN
ICORELEVEL = 2
CLNT = 7
CLN = 4
CLL = 3
CLZ = 1

       N       E                     dE             d eps       ncg     rms          rms(c)
DAV:   9    -0.145931048040E+04   -0.26502E-04   -0.19095E-03  7360   0.188E-01    0.736E-02
DAV:  10    -0.145931039643E+04    0.83972E-04   -0.14537E-04  3008   0.788E-02
   1 F= -.14593104E+04 E0= -.14593104E+04  d E =-.317278E-15
the core state eigenenergies are
  81-  1s -85807.7617  2s -15316.0809  2p -13180.0022  3s  -3671.0961  3p  -3054.6777
       3d  -2418.1667  4s   -826.2904  4p   -623.1676  4d   -384.9020  4f   -121.1331
       5p    -74.7835

       N       E                     dE             d eps       ncg     rms          rms(c)
DAV:  18    -0.170673903828E+04   -0.86809E-04   -0.11402E-03  6656   0.816E-02    0.734E-02
DAV:  19    -0.170673899444E+04    0.43844E-04   -0.10639E-04  3048   0.740E-02
   1 F= -.17067390E+04 E0= -.17067390E+04  d E =-.532711E-27
```

VASP's list of core levels for the supercell without the hole has it at -121.1331 eV. So the hole adds (-1706.739) − (-1459.310) + (-121.133) + 0.421 = -368.140 eV to the level's depth.

A hole in Tl2's 4f shell, on a 3×2×2 mesh. The settings with the hole are below, and then the last cycles without it and with it.

```
ENCUT = 450
LREAL = Auto
NBANDS = 309
ISMEAR = 0
SIGMA = 0.03
NELECT = 592.0
METAGGA = R2SCAN
ICORELEVEL = 2
CLNT = 7
CLN = 4
CLL = 3
CLZ = 1

       N       E                     dE             d eps       ncg     rms          rms(c)
DAV:  10    -0.145930196646E+04    0.29844E-03   -0.14715E-03  5960   0.134E-01    0.688E-02
DAV:  11    -0.145930197730E+04   -0.10836E-04   -0.41758E-04  4376   0.644E-02
   1 F= -.14593020E+04 E0= -.14593020E+04  d E =-.422939-107
the core state eigenenergies are
  81-  1s -85807.6679  2s -15315.9882  2p -13179.9095  3s  -3671.0041  3p  -3054.5856
       3d  -2418.0747  4s   -826.1990  4p   -623.0763  4d   -384.8108  4f   -121.0420
       5p    -74.6928

       N       E                     dE             d eps       ncg     rms          rms(c)
DAV:  19    -0.170683486260E+04    0.24670E-03   -0.12018E-03  5328   0.254E-01    0.974E-02
DAV:  20    -0.170683481707E+04    0.45527E-04   -0.55571E-04  3776   0.160E-01
   1 F= -.17068348E+04 E0= -.17068348E+04  d E =-.110205E-46
```

VASP's list of core levels for the supercell without the hole has it at -121.0420 eV. So the hole adds (-1706.835) − (-1459.302) + (-121.042) + 0.421 = -368.154 eV to the level's depth.

| Site | Depth (eV) | Hole taken from | What it adds (eV) | Sum (eV) |
| --- | --- | --- | --- | --- |
| O1 | 517.785 | O23 | -645.096 | -127.311 |
| O2 | 517.785 | O23 | -645.096 | -127.311 |
| O3 | 517.743 | O23 | -645.096 | -127.353 |
| O4 | 517.887 | O4 | -645.215 | -127.329 |
| O5 | 517.510 | O24 | -645.194 | -127.685 |
| O6 | 517.596 | O22 | -645.077 | -127.481 |
| O7 | 517.837 | O11 | -645.146 | -127.308 |
| O8 | 518.018 | O8 | -645.297 | -127.279 |
| O9 | 517.524 | O24 | -645.194 | -127.671 |
| O10 | 517.950 | O11 | -645.146 | -127.196 |
| O11 | 517.803 | O11 | -645.146 | -127.342 |
| O12 | 518.211 | O12 | -645.260 | -127.049 |
| O13 | 518.107 | O13 | -645.364 | -127.257 |
| O14 | 517.934 | O13 | -645.364 | -127.430 |
| O15 | 518.087 | O13 | -645.364 | -127.278 |
| O16 | 518.038 | O13 | -645.364 | -127.326 |
| O17 | 518.050 | O13 | -645.364 | -127.314 |
| O18 | 518.080 | O13 | -645.364 | -127.284 |
| O19 | 517.480 | O24 | -645.194 | -127.714 |
| O20 | 517.833 | O23 | -645.096 | -127.263 |
| O21 | 517.850 | O23 | -645.096 | -127.246 |
| O22 | 517.650 | O22 | -645.077 | -127.427 |
| O23 | 517.729 | O23 | -645.096 | -127.367 |
| O24 | 517.392 | O24 | -645.194 | -127.802 |
| Na1 | 1045.833 | Na1 | -1228.424 | -182.591 |
| K1 | 284.951 | K1 | -423.020 | -138.069 |
| K2 | 284.780 | K2 | -423.003 | -138.224 |
| Ca1 | 338.740 | Ca1 | -506.289 | -167.549 |
| Ca2 | 338.760 | Ca1 | -506.289 | -167.529 |
| Ca3 | 338.955 | Ca3 | -506.217 | -167.262 |
| Ca4 | 339.151 | Ca4 | -506.264 | -167.113 |
| Ca5 | 339.045 | Ca5 | -506.237 | -167.192 |
| Ca6 | 339.005 | Ca3 | -506.217 | -167.212 |
| Cu1 | 934.492 | Cu1 | -1201.794 | -267.302 |
| Ta1 | 30.622 | Ta3 | -222.729 | -192.107 |
| Ta2 | 30.704 | Ta3 | -222.729 | -192.025 |
| Ta3 | 30.585 | Ta3 | -222.729 | -192.144 |
| Ta4 | 30.784 | Ta3 | -222.729 | -191.945 |
| Ta5 | 30.661 | Ta3 | -222.729 | -192.068 |
| Ta6 | 30.704 | Ta3 | -222.729 | -192.025 |
| Tl1 | 123.844 | Tl1 | -368.140 | -244.296 |
| Tl2 | 123.753 | Tl2 | -368.154 | -244.400 |

### Ca4Ta2O9, a competing phase

Within 0.02 Å its space group is P21/c, and its cell of 60 atoms has these vectors in Å, which fix x, y and z: a₁ = (0.0000, -5.5003, 0.0000); a₂ = (-9.7725, 0.0000, -0.0021); a₃ = (-0.2711, 0.0000, -14.0796). Each atom's number in VASP's tables for this cell (a supercell has its own), its site and its fractional coordinates are:

(This output is printed above, under “Field gradients at the nuclei of K2NaCa6Ta6Tl2CuO24, polymorph S98”.)

(This table is printed above, under “NMR shieldings of K2NaCa6Ta6Tl2CuO24, polymorph S98”.)

The ground state in r²SCAN, on a 4×3×2 mesh, where the highest filled level is at 4.6603 and the lowest empty one at 9.1651 eV. Its core levels, by atom, are:

```
       N       E                     dE             d eps       ncg     rms          rms(c)
DAV:  10    -0.101790064794E+04    0.16804E-05   -0.19382E-05  5736   0.213E-02
   1 F= -.10179006E+04 E0= -.10179006E+04  d E =-.279581E-69

the core state eigenenergies are
   1-  1s   -511.6466
   2-  1s   -511.5265
   3-  1s   -511.4908
   4-  1s   -511.5983
   5-  1s   -511.4971
   6-  1s   -511.3835
   7-  1s   -511.5414
   8-  1s   -511.7548
   9-  1s   -511.7055
  10-  1s   -511.7055
  11-  1s   -511.7548
  12-  1s   -511.5414
  13-  1s   -511.3835
  14-  1s   -511.4971
  15-  1s   -511.5983
  16-  1s   -511.4908
  17-  1s   -511.5265
  18-  1s   -511.6466
  19-  1s   -511.6466
  20-  1s   -511.5265
  21-  1s   -511.4908
  22-  1s   -511.5983
  23-  1s   -511.4971
  24-  1s   -511.3835
  25-  1s   -511.5414
  26-  1s   -511.7548
  27-  1s   -511.7055
  28-  1s   -511.7055
  29-  1s   -511.7548
  30-  1s   -511.5414
  31-  1s   -511.3835
  32-  1s   -511.4971
  33-  1s   -511.5983
  34-  1s   -511.4908
  35-  1s   -511.5265
  36-  1s   -511.6466
  37-  1s  -3974.5393  2s   -411.3267  2p   -332.0641
  38-  1s  -3974.4483  2s   -411.2381  2p   -331.9752
  39-  1s  -3975.6155  2s   -412.3372  2p   -333.0819
  40-  1s  -3975.7089  2s   -412.4295  2p   -333.1742
  41-  1s  -3975.7965  2s   -412.5139  2p   -333.2590
  42-  1s  -3975.7965  2s   -412.5139  2p   -333.2590
  43-  1s  -3975.7089  2s   -412.4295  2p   -333.1742
  44-  1s  -3975.6155  2s   -412.3372  2p   -333.0819
  45-  1s  -3974.4483  2s   -411.2381  2p   -331.9752
  46-  1s  -3975.6155  2s   -412.3372  2p   -333.0819
  47-  1s  -3974.5393  2s   -411.3267  2p   -332.0641
  48-  1s  -3975.7089  2s   -412.4295  2p   -333.1742
  49-  1s  -3975.7965  2s   -412.5139  2p   -333.2590
  50-  1s  -3975.7965  2s   -412.5139  2p   -333.2590
  51-  1s  -3975.7089  2s   -412.4295  2p   -333.1742
  52-  1s  -3975.6155  2s   -412.3372  2p   -333.0819
  53-  1s -67522.8117  2s -11631.3333  2p -10199.9216  3s  -2673.9956  3p  -2246.8575
       3d  -1749.7301  4s   -547.3908  4p   -406.4128  4d   -225.4758  4f    -24.4248
  54-  1s -67522.8050  2s -11631.3284  2p -10199.9166  3s  -2673.9917  3p  -2246.8536
       3d  -1749.7261  4s   -547.3892  4p   -406.4114  4d   -225.4749  4f    -24.4245
  55-  1s -67522.8117  2s -11631.3333  2p -10199.9216  3s  -2673.9956  3p  -2246.8575
       3d  -1749.7301  4s   -547.3908  4p   -406.4128  4d   -225.4758  4f    -24.4248
  56-  1s -67522.8050  2s -11631.3284  2p -10199.9166  3s  -2673.9917  3p  -2246.8536
       3d  -1749.7261  4s   -547.3892  4p   -406.4114  4d   -225.4749  4f    -24.4245
  57-  1s -67522.8050  2s -11631.3284  2p -10199.9166  3s  -2673.9917  3p  -2246.8536
       3d  -1749.7261  4s   -547.3892  4p   -406.4114  4d   -225.4749  4f    -24.4245
  58-  1s -67522.8117  2s -11631.3333  2p -10199.9216  3s  -2673.9956  3p  -2246.8575
       3d  -1749.7301  4s   -547.3908  4p   -406.4128  4d   -225.4758  4f    -24.4248
  59-  1s -67522.8050  2s -11631.3284  2p -10199.9166  3s  -2673.9917  3p  -2246.8536
       3d  -1749.7261  4s   -547.3892  4p   -406.4114  4d   -225.4749  4f    -24.4245
  60-  1s -67522.8117  2s -11631.3333  2p -10199.9216  3s  -2673.9956  3p  -2246.8575
       3d  -1749.7301  4s   -547.3908  4p   -406.4128  4d   -225.4758  4f    -24.4248
```

The ground state in LAK, on a 4×3×2 mesh, where the highest filled level is at 4.8241 and the lowest empty one at 9.5550 eV. Its core levels, by atom, are:

```
       N       E                     dE             d eps       ncg     rms          rms(c)
DAV:  12    -0.593493932689E+02   -0.27933E-05   -0.86866E-06  5448   0.183E-02
   1 F= -.59349393E+02 E0= -.59349393E+02  d E =-.163283E-14

the core state eigenenergies are
   1-  1s   -512.1017
   2-  1s   -511.9958
   3-  1s   -511.9543
   4-  1s   -512.0643
   5-  1s   -511.9590
   6-  1s   -511.8480
   7-  1s   -512.0092
   8-  1s   -512.2045
   9-  1s   -512.1535
  10-  1s   -512.1535
  11-  1s   -512.2045
  12-  1s   -512.0092
  13-  1s   -511.8480
  14-  1s   -511.9590
  15-  1s   -512.0643
  16-  1s   -511.9543
  17-  1s   -511.9958
  18-  1s   -512.1017
  19-  1s   -512.1017
  20-  1s   -511.9958
  21-  1s   -511.9543
  22-  1s   -512.0643
  23-  1s   -511.9590
  24-  1s   -511.8480
  25-  1s   -512.0092
  26-  1s   -512.2045
  27-  1s   -512.1535
  28-  1s   -512.1535
  29-  1s   -512.2045
  30-  1s   -512.0092
  31-  1s   -511.8480
  32-  1s   -511.9590
  33-  1s   -512.0643
  34-  1s   -511.9543
  35-  1s   -511.9958
  36-  1s   -512.1017
  37-  1s  -3981.2339  2s   -414.4865  2p   -335.3727
  38-  1s  -3981.1365  2s   -414.3917  2p   -335.2777
  39-  1s  -3982.3699  2s   -415.5518  2p   -336.4452
  40-  1s  -3982.4539  2s   -415.6347  2p   -336.5282
  41-  1s  -3982.5424  2s   -415.7201  2p   -336.6139
  42-  1s  -3982.5424  2s   -415.7201  2p   -336.6139
  43-  1s  -3982.4539  2s   -415.6347  2p   -336.5282
  44-  1s  -3982.3699  2s   -415.5518  2p   -336.4452
  45-  1s  -3981.1365  2s   -414.3917  2p   -335.2777
  46-  1s  -3982.3699  2s   -415.5518  2p   -336.4452
  47-  1s  -3981.2339  2s   -414.4865  2p   -335.3727
  48-  1s  -3982.4539  2s   -415.6347  2p   -336.5282
  49-  1s  -3982.5424  2s   -415.7201  2p   -336.6139
  50-  1s  -3982.5424  2s   -415.7201  2p   -336.6139
  51-  1s  -3982.4539  2s   -415.6347  2p   -336.5282
  52-  1s  -3982.3699  2s   -415.5518  2p   -336.4452
  53-  1s -67555.1466  2s -11651.0136  2p -10221.4140  3s  -2682.4704  3p  -2255.7947
       3d  -1759.9445  4s   -551.4255  4p   -410.4202  4d   -229.4346  4f    -27.3887
  54-  1s -67555.1377  2s -11651.0069  2p -10221.4071  3s  -2682.4647  3p  -2255.7890
       3d  -1759.9387  4s   -551.4225  4p   -410.4175  4d   -229.4323  4f    -27.3866
  55-  1s -67555.1466  2s -11651.0136  2p -10221.4140  3s  -2682.4704  3p  -2255.7947
       3d  -1759.9445  4s   -551.4255  4p   -410.4202  4d   -229.4346  4f    -27.3887
  56-  1s -67555.1377  2s -11651.0069  2p -10221.4071  3s  -2682.4647  3p  -2255.7890
       3d  -1759.9387  4s   -551.4225  4p   -410.4175  4d   -229.4323  4f    -27.3866
  57-  1s -67555.1377  2s -11651.0069  2p -10221.4071  3s  -2682.4647  3p  -2255.7890
       3d  -1759.9387  4s   -551.4225  4p   -410.4175  4d   -229.4323  4f    -27.3866
  58-  1s -67555.1466  2s -11651.0136  2p -10221.4140  3s  -2682.4704  3p  -2255.7947
       3d  -1759.9445  4s   -551.4255  4p   -410.4202  4d   -229.4346  4f    -27.3887
  59-  1s -67555.1377  2s -11651.0069  2p -10221.4071  3s  -2682.4647  3p  -2255.7890
       3d  -1759.9387  4s   -551.4225  4p   -410.4175  4d   -229.4323  4f    -27.3866
  60-  1s -67555.1466  2s -11651.0136  2p -10221.4140  3s  -2682.4704  3p  -2255.7947
       3d  -1759.9445  4s   -551.4255  4p   -410.4202  4d   -229.4346  4f    -27.3887
```

A level's depth is the highest filled level less its own energy:

| Site | Shell | Depth in r²SCAN (eV) | Depth in LAK (eV) |
| --- | --- | --- | --- |
| O1 | 1s | 516.307 | 516.926 |
| O2 | 1s | 516.187 | 516.820 |
| O3 | 1s | 516.151 | 516.778 |
| O4 | 1s | 516.259 | 516.888 |
| O5 | 1s | 516.157 | 516.783 |
| O6 | 1s | 516.044 | 516.672 |
| O7 | 1s | 516.202 | 516.833 |
| O8 | 1s | 516.415 | 517.029 |
| O9 | 1s | 516.366 | 516.978 |
| Ca1 | 2p | 336.724 | 340.197 |
| Ca2 | 2p | 336.635 | 340.102 |
| Ca3 | 2p | 337.742 | 341.269 |
| Ca4 | 2p | 337.834 | 341.352 |
| Ca5 | 2p | 337.919 | 341.438 |
| Ta1 | 4f | 29.085 | 32.213 |
| Ta2 | 4f | 29.085 | 32.211 |

Its holes are made in a supercell of 120 atoms, in which a hole's images lie at least 11.0 Å away. The electron leaves the cell, whose charge a uniform background cancels.

The charge's images are screened by the electrons' permittivity, which r²SCAN gives, for independent particles and at zero frequency, as:

```
  frequency dependent      REAL DIELECTRIC FUNCTION (independent particle, no local field effects) density-density
     E(ev)        X           Y           Z          XY          YZ          ZX
  --------------------------------------------------------------------------------------------------------------
    0.000000    4.245844    4.304036    4.161002    0.000000    0.000000    0.021909
```

With it, Ewald's sum for a point charge in this supercell gives 0.408 eV, which the images have taken off the hole's energy and is added back.

A hole in O6's 1s shell, on a 2×2×2 mesh. The settings with the hole are below, and then the last cycles without it and with it.

```
ENCUT = 450
LREAL = Auto
NBANDS = 450
ISMEAR = 0
SIGMA = 0.03
METAGGA = R2SCAN
ICORELEVEL = 2
CLNT = 1
CLN = 1
CLL = 0
CLZ = 1
NELECT = 864.0

       N       E                     dE             d eps       ncg     rms          rms(c)
DAV:  10    -0.183389525293E+04    0.85719E-04   -0.12558E-03  7050   0.708E-02    0.180E-02
DAV:  11    -0.183389525771E+04   -0.47875E-05   -0.10591E-04  4320   0.295E-02
   1 F= -.18338953E+04 E0= -.18338953E+04  d E =-.275550E-25
the core state eigenenergies are
   1-  1s   -514.1366

       N       E                     dE             d eps       ncg     rms          rms(c)
DAV:  18    -0.196511012830E+04   -0.33243E-04   -0.15993E-03  9885   0.115E-01    0.932E-02
DAV:  19    -0.196511006661E+04    0.61693E-04   -0.19519E-04  4890   0.670E-02
   1 F= -.19651101E+04 E0= -.19651101E+04  d E =-.197875E-28
```

VASP's list of core levels for the supercell without the hole has it at -514.1366 eV. So the hole adds (-1965.110) − (-1833.895) + (-514.137) + 0.408 = -644.943 eV to the level's depth.

A hole in O7's 1s shell, on a 2×2×2 mesh. The settings with the hole are below, and then the last cycles without it and with it.

```
ENCUT = 450
LREAL = Auto
NBANDS = 450
ISMEAR = 0
SIGMA = 0.03
METAGGA = R2SCAN
ICORELEVEL = 2
CLNT = 1
CLN = 1
CLL = 0
CLZ = 1
NELECT = 864.0

       N       E                     dE             d eps       ncg     rms          rms(c)
DAV:  10    -0.183389506872E+04    0.81987E-04   -0.12049E-03  7065   0.703E-02    0.186E-02
DAV:  11    -0.183389507710E+04   -0.83870E-05   -0.10502E-04  4320   0.286E-02
   1 F= -.18338951E+04 E0= -.18338951E+04  d E =-.148603E-23
the core state eigenenergies are
   1-  1s   -514.2966

       N       E                     dE             d eps       ncg     rms          rms(c)
DAV:  17    -0.196498447335E+04    0.79383E-04   -0.22423E-03 10455   0.152E-01    0.745E-02
DAV:  18    -0.196498444417E+04    0.29178E-04   -0.50961E-04  5355   0.786E-02
   1 F= -.19649844E+04 E0= -.19649844E+04  d E =-.235495E-14
```

VASP's list of core levels for the supercell without the hole has it at -514.2966 eV. So the hole adds (-1964.984) − (-1833.895) + (-514.297) + 0.408 = -644.978 eV to the level's depth.

A hole in O8's 1s shell, on a 2×2×2 mesh. The settings with the hole are below, and then the last cycles without it and with it.

```
ENCUT = 450
LREAL = Auto
NBANDS = 450
ISMEAR = 0
SIGMA = 0.03
METAGGA = R2SCAN
ICORELEVEL = 2
CLNT = 1
CLN = 1
CLL = 0
CLZ = 1
NELECT = 864.0

       N       E                     dE             d eps       ncg     rms          rms(c)
DAV:   7    -0.183388856813E+04   -0.59097E-03   -0.89026E-03 10170   0.186E-01    0.969E-02
DAV:   8    -0.183388846164E+04    0.10648E-03   -0.18520E-04  4440   0.551E-02
   1 F= -.18338885E+04 E0= -.18338885E+04  d E =-.105378E-25
the core state eigenenergies are
   1-  1s   -514.5315

       N       E                     dE             d eps       ncg     rms          rms(c)
DAV:  16    -0.196484920102E+04    0.67766E-04   -0.30565E-03  8040   0.306E-01    0.821E-02
DAV:  17    -0.196484927689E+04   -0.75872E-04   -0.90868E-04  7155   0.774E-02
   1 F= -.19648493E+04 E0= -.19648493E+04  d E =-.145810E-11
```

VASP's list of core levels for the supercell without the hole has it at -514.5315 eV. So the hole adds (-1964.849) − (-1833.888) + (-514.532) + 0.408 = -645.084 eV to the level's depth.

A hole in O9's 1s shell, on a 2×2×2 mesh. The settings with the hole are below, and then the last cycles without it and with it.

```
ENCUT = 450
LREAL = Auto
NBANDS = 450
ISMEAR = 0
SIGMA = 0.03
METAGGA = R2SCAN
ICORELEVEL = 2
CLNT = 1
CLN = 1
CLL = 0
CLZ = 1
NELECT = 864.0

       N       E                     dE             d eps       ncg     rms          rms(c)
DAV:   9    -0.183388842723E+04    0.12944E-04   -0.13697E-03  7725   0.794E-02    0.236E-02
DAV:  10    -0.183388841876E+04    0.84679E-05   -0.15008E-04  4770   0.314E-02
   1 F= -.18338884E+04 E0= -.18338884E+04  d E =-.950006E-22
the core state eigenenergies are
   1-  1s   -514.4536

       N       E                     dE             d eps       ncg     rms          rms(c)
DAV:  17    -0.196488318236E+04   -0.66422E-04   -0.12016E-03  9795   0.967E-02    0.298E-02
DAV:  18    -0.196488320666E+04   -0.24302E-04   -0.41788E-04  5355   0.812E-02
   1 F= -.19648832E+04 E0= -.19648832E+04  d E =-.107294E-35
```

VASP's list of core levels for the supercell without the hole has it at -514.4536 eV. So the hole adds (-1964.883) − (-1833.888) + (-514.454) + 0.408 = -645.040 eV to the level's depth.

A hole in Ca2's 2p shell, on a 2×2×2 mesh. The settings with the hole are below, and then the last cycles without it and with it.

```
ENCUT = 450
LREAL = Auto
NBANDS = 451
ISMEAR = 0
SIGMA = 0.03
NELECT = 866.0
METAGGA = R2SCAN
ICORELEVEL = 2
CLNT = 2
CLN = 2
CLL = 1
CLZ = 1

       N       E                     dE             d eps       ncg     rms          rms(c)
DAV:   7    -0.183889844562E+04    0.17947E-03   -0.18624E-03  9680   0.124E-01    0.114E-01
DAV:   8    -0.183889834813E+04    0.97493E-04   -0.73188E-04  7248   0.692E-02
   1 F= -.18388983E+04 E0= -.18388983E+04  d E =-.515635E-28
the core state eigenenergies are
  73-  1s  -3976.9988  2s   -413.8081  2p   -334.5432

       N       E                     dE             d eps       ncg     rms          rms(c)
DAV:  21    -0.201091777433E+04   -0.20133E-03   -0.28836E-03 10160   0.118E-01    0.135E-01
DAV:  22    -0.201091773023E+04    0.44105E-04   -0.11511E-04  4128   0.739E-02
   1 F= -.20109177E+04 E0= -.20109177E+04  d E =-.163358E-46
```

VASP's list of core levels for the supercell without the hole has it at -334.5432 eV. So the hole adds (-2010.918) − (-1838.898) + (-334.543) + 0.408 = -506.154 eV to the level's depth.

A hole in Ca3's 2p shell, on a 2×2×2 mesh. The settings with the hole are below, and then the last cycles without it and with it.

```
ENCUT = 450
LREAL = Auto
NBANDS = 451
ISMEAR = 0
SIGMA = 0.03
NELECT = 866.0
METAGGA = R2SCAN
ICORELEVEL = 2
CLNT = 2
CLN = 2
CLL = 1
CLZ = 1

       N       E                     dE             d eps       ncg     rms          rms(c)
DAV:   7    -0.183887727522E+04   -0.59708E-03   -0.10528E-02 10552   0.194E-01    0.132E-01
DAV:   8    -0.183887725671E+04    0.18510E-04   -0.30935E-04  4712   0.731E-02
   1 F= -.18388773E+04 E0= -.18388773E+04  d E =-.563244E-19
the core state eigenenergies are
  73-  1s  -3978.1748  2s   -414.9152  2p   -335.6579

       N       E                     dE             d eps       ncg     rms          rms(c)
DAV:  21    -0.200983146332E+04    0.15682E-03   -0.13649E-03  7432   0.137E-01    0.994E-02
DAV:  22    -0.200983141904E+04    0.44275E-04   -0.43788E-04  5464   0.833E-02
   1 F= -.20098314E+04 E0= -.20098314E+04  d E =-.159293E-24
```

VASP's list of core levels for the supercell without the hole has it at -335.6579 eV. So the hole adds (-2009.831) − (-1838.877) + (-335.658) + 0.408 = -506.204 eV to the level's depth.

A hole in Ca4's 2p shell, on a 2×2×2 mesh. The settings with the hole are below, and then the last cycles without it and with it.

```
ENCUT = 450
LREAL = Auto
NBANDS = 451
ISMEAR = 0
SIGMA = 0.03
NELECT = 866.0
METAGGA = R2SCAN
ICORELEVEL = 2
CLNT = 2
CLN = 2
CLL = 1
CLZ = 1

       N       E                     dE             d eps       ncg     rms          rms(c)
DAV:   7    -0.183888097664E+04   -0.62928E-03   -0.99011E-03 10432   0.191E-01    0.134E-01
DAV:   8    -0.183888096521E+04    0.11434E-04   -0.33138E-04  4728   0.747E-02
   1 F= -.18388810E+04 E0= -.18388810E+04  d E =-.304847E-30
the core state eigenenergies are
  73-  1s  -3978.2692  2s   -415.0087  2p   -335.7514

       N       E                     dE             d eps       ncg     rms          rms(c)
DAV:  26    -0.200976622846E+04   -0.12505E-03   -0.15788E-03  8120   0.895E-02    0.714E-02
DAV:  27    -0.200976622789E+04    0.57148E-06   -0.15810E-04  4280   0.409E-02
   1 F= -.20097662E+04 E0= -.20097662E+04  d E =-.651843E-29
```

VASP's list of core levels for the supercell without the hole has it at -335.7514 eV. So the hole adds (-2009.766) − (-1838.881) + (-335.751) + 0.408 = -506.228 eV to the level's depth.

A hole in Ca5's 2p shell, on a 2×2×2 mesh. The settings with the hole are below, and then the last cycles without it and with it.

```
ENCUT = 450
LREAL = Auto
NBANDS = 451
ISMEAR = 0
SIGMA = 0.03
NELECT = 866.0
METAGGA = R2SCAN
ICORELEVEL = 2
CLNT = 2
CLN = 2
CLL = 1
CLZ = 1

       N       E                     dE             d eps       ncg     rms          rms(c)
DAV:   7    -0.183888066122E+04   -0.64714E-03   -0.88119E-03 10576   0.183E-01    0.131E-01
DAV:   8    -0.183888058544E+04    0.75783E-04   -0.20045E-04  4344   0.642E-02
   1 F= -.18388806E+04 E0= -.18388806E+04  d E =-.104293E-20
the core state eigenenergies are
  73-  1s  -3978.3599  2s   -415.0959  2p   -335.8390

       N       E                     dE             d eps       ncg     rms          rms(c)
DAV:  30    -0.200969646907E+04   -0.27417E-03   -0.45646E-03 10200   0.172E-01    0.139E-01
DAV:  31    -0.200969639720E+04    0.71871E-04   -0.24624E-04  4208   0.669E-02
   1 F= -.20096964E+04 E0= -.20096964E+04  d E =-.485094E-14
```

VASP's list of core levels for the supercell without the hole has it at -335.8390 eV. So the hole adds (-2009.696) − (-1838.881) + (-335.839) + 0.408 = -506.247 eV to the level's depth.

The hole in Ta2 gave nothing, since the electrons didn't settle.

| Site | Depth (eV) | Hole taken from | What it adds (eV) | Sum (eV) |
| --- | --- | --- | --- | --- |
| O1 | 516.307 | O8 | -645.084 | -128.777 |
| O2 | 516.187 | O7 | -644.978 | -128.791 |
| O3 | 516.151 | O7 | -644.978 | -128.827 |
| O4 | 516.259 | O7 | -644.978 | -128.719 |
| O5 | 516.157 | O7 | -644.978 | -128.820 |
| O6 | 516.044 | O6 | -644.943 | -128.899 |
| O7 | 516.202 | O7 | -644.978 | -128.776 |
| O8 | 516.415 | O8 | -645.084 | -128.669 |
| O9 | 516.366 | O9 | -645.040 | -128.674 |
| Ca1 | 336.724 | Ca2 | -506.154 | -169.430 |
| Ca2 | 336.635 | Ca2 | -506.154 | -169.519 |
| Ca3 | 337.742 | Ca3 | -506.204 | -168.462 |
| Ca4 | 337.834 | Ca4 | -506.228 | -168.394 |
| Ca5 | 337.919 | Ca5 | -506.247 | -168.327 |

### KTaO3, a competing phase

Within 0.02 Å its space group is Pm-3m, and its cell of 5 atoms has these vectors in Å, which fix x, y and z: a₁ = (2.8158, 1.6257, 2.2990); a₂ = (-2.8158, 1.6257, 2.2990); a₃ = (0.0000, -3.2514, 2.2990). Each atom's number in VASP's tables for this cell (a supercell has its own), its site and its fractional coordinates are:

```
  1 O1    0.49089 0.99082 0.99082
  2 O1    0.99082 0.99082 0.49088
  3 O1    0.99082 0.49089 0.99082
  4 K1    0.49065 0.49065 0.49065
  5 Ta1   0.99049 0.99049 0.99049
```

(This table is printed above, under “NMR shieldings of K2NaCa6Ta6Tl2CuO24, polymorph S98”.)

The ground state in r²SCAN, on a 6×6×6 mesh, where the highest filled level is at 4.7088 and the lowest empty one at 7.3396 eV. Its core levels, by atom, are:

```
       N       E                     dE             d eps       ncg     rms          rms(c)
DAV:   8    -0.922796958074E+02   -0.47130E-06   -0.17124E-07  1848   0.569E-03
   1 F= -.92279696E+02 E0= -.92279696E+02  d E =-.154007E-12

the core state eigenenergies are
   1-  1s   -512.1479
   2-  1s   -512.1479
   3-  1s   -512.1479
   4-  1s  -3547.4322  2s   -351.9697  2p   -278.9201
   5-  1s -67523.6626  2s -11632.1865  2p -10200.7754  3s  -2674.8356  3p  -2247.6975
       3d  -1750.5725  4s   -548.2057  4p   -407.2253  4d   -226.2858  4f    -25.2219
```

The ground state in LAK, on a 6×6×6 mesh, where the highest filled level is at 4.8782 and the lowest empty one at 7.7632 eV. Its core levels, by atom, are:

```
       N       E                     dE             d eps       ncg     rms          rms(c)
DAV:   9     0.155294351361E+02   -0.83130E-06   -0.23308E-07  1704   0.606E-03
   1 F= 0.15529435E+02 E0= 0.15529435E+02  d E =-.251496E-74

the core state eigenenergies are
   1-  1s   -512.6078
   2-  1s   -512.6078
   3-  1s   -512.6078
   4-  1s  -3553.4203  2s   -354.9134  2p   -281.9064
   5-  1s -67556.0048  2s -11651.8758  2p -10222.2767  3s  -2683.3195  3p  -2256.6437
       3d  -1760.7959  4s   -552.2501  4p   -411.2424  4d   -230.2537  4f    -28.1906
```

A level's depth is the highest filled level less its own energy:

| Site | Shell | Depth in r²SCAN (eV) | Depth in LAK (eV) |
| --- | --- | --- | --- |
| O1 | 1s | 516.857 | 517.486 |
| K1 | 2p | 283.629 | 286.785 |
| Ta1 | 4f | 29.931 | 33.069 |

Its holes are made in a supercell of 45 atoms, in which a hole's images lie at least 8.9 Å away. The electron leaves the cell, whose charge a uniform background cancels.

The charge's images are screened by the electrons' permittivity, which r²SCAN gives, for independent particles and at zero frequency, as:

```
  frequency dependent      REAL DIELECTRIC FUNCTION (independent particle, no local field effects) density-density
     E(ev)        X           Y           Z
  ------------------------------------------------
    0.000000    4.939755    4.939755    4.939565
```

Only the diagonal is shown and used.

With it, Ewald's sum for a point charge in this supercell gives 0.507 eV, which the images have taken off the hole's energy and is added back.

A hole in O1's 1s shell, on a 2×2×2 mesh. The settings with the hole are below, and then the last cycles without it and with it.

```
ENCUT = 450
LREAL = Auto
NBANDS = 170
ISMEAR = 0
SIGMA = 0.03
METAGGA = R2SCAN
ICORELEVEL = 2
CLNT = 1
CLN = 1
CLL = 0
CLZ = 1
NELECT = 324.0

       N       E                     dE             d eps       ncg     rms          rms(c)
DAV:   6    -0.783344917677E+03   -0.23386E-04   -0.15456E-03  3472   0.117E-01    0.524E-02
DAV:   7    -0.783344912582E+03    0.50955E-05   -0.13272E-04  2364   0.424E-02
   1 F= -.78334491E+03 E0= -.78334491E+03  d E =-.398788E-17
the core state eigenenergies are
   1-  1s   -516.7816

       N       E                     dE             d eps       ncg     rms          rms(c)
DAV:  12    -0.912282326128E+03    0.13297E-04   -0.12224E-03  3046   0.992E-02    0.578E-02
DAV:  13    -0.912282359125E+03   -0.32997E-04   -0.20287E-04  2472   0.495E-02
   1 F= -.91228236E+03 E0= -.91228236E+03  d E =-.401037E-22
```

VASP's list of core levels for the supercell without the hole has it at -516.7816 eV. So the hole adds (-912.282) − (-783.345) + (-516.782) + 0.507 = -645.212 eV to the level's depth.

A hole in K1's 2p shell, on a 2×2×2 mesh. The settings with the hole are below, and then the last cycles without it and with it.

```
ENCUT = 450
LREAL = Auto
NBANDS = 171
ISMEAR = 0
SIGMA = 0.03
NELECT = 326.0
METAGGA = R2SCAN
ICORELEVEL = 2
CLNT = 2
CLN = 2
CLL = 1
CLZ = 1

       N       E                     dE             d eps       ncg     rms          rms(c)
DAV:   6    -0.785961280336E+03   -0.33164E-04   -0.14040E-03  3360   0.128E-01    0.615E-02
DAV:   7    -0.785961292244E+03   -0.11908E-04   -0.24631E-04  2644   0.546E-02
   1 F= -.78596129E+03 E0= -.78596129E+03  d E =-.578870E-17
the core state eigenenergies are
  28-  1s  -3551.6585  2s   -356.2028  2p   -283.1525

       N       E                     dE             d eps       ncg     rms          rms(c)
DAV:  16    -0.926338426415E+03   -0.34057E-04   -0.70854E-04  3517   0.745E-02    0.115E-01
DAV:  17    -0.926338383906E+03    0.42509E-04   -0.81897E-05  1960   0.393E-02
   1 F= -.92633838E+03 E0= -.92633838E+03  d E =-.477512E-28
```

VASP's list of core levels for the supercell without the hole has it at -283.1525 eV. So the hole adds (-926.338) − (-785.961) + (-283.152) + 0.507 = -423.023 eV to the level's depth.

A hole in Ta1's 4f shell, on a 2×2×2 mesh. The settings with the hole are below, and then the last cycles without it and with it.

```
ENCUT = 450
LREAL = Auto
NBANDS = 171
ISMEAR = 0
SIGMA = 0.03
NELECT = 326.0
METAGGA = R2SCAN
ICORELEVEL = 2
CLNT = 3
CLN = 4
CLL = 3
CLZ = 1

       N       E                     dE             d eps       ncg     rms          rms(c)
DAV:   8    -0.785977480946E+03   -0.31144E-05   -0.53000E-04  2560   0.626E-02    0.650E-02
DAV:   9    -0.785977459481E+03    0.21465E-04   -0.70157E-05  1736   0.331E-02
   1 F= -.78597746E+03 E0= -.78597746E+03  d E =-.452223E-23
the core state eigenenergies are
  37-  1s -67528.0510  2s -11636.5700  2p -10205.1594  3s  -2679.2131  3p  -2252.0749
       3d  -1754.9506  4s   -552.5743  4p   -411.5931  4d   -230.6524  4f    -29.5839

       N       E                     dE             d eps       ncg     rms          rms(c)
DAV:  11    -0.979749889855E+03   -0.51772E-04   -0.58377E-05  1888   0.257E-02    0.328E-01
DAV:  12    -0.979749920669E+03   -0.30814E-04   -0.18960E-04  2285   0.401E-02
   1 F= -.97974992E+03 E0= -.97974992E+03  d E =-.820987E-13
```

VASP's list of core levels for the supercell without the hole has it at -29.5839 eV. So the hole adds (-979.750) − (-785.977) + (-29.584) + 0.507 = -222.849 eV to the level's depth.

| Site | Depth (eV) | Hole taken from | What it adds (eV) | Sum (eV) |
| --- | --- | --- | --- | --- |
| O1 | 516.857 | O1 | -645.212 | -128.355 |
| K1 | 283.629 | K1 | -423.023 | -139.394 |
| Ta1 | 29.931 | Ta1 | -222.849 | -192.919 |

### NaTaO3, a competing phase

Within 0.02 Å its space group is Pmc21, and its cell of 20 atoms has these vectors in Å, which fix x, y and z: a₁ = (0.0000, 5.4252, 0.0000); a₂ = (0.0000, 0.0000, 5.5072); a₃ = (7.7384, 0.0000, 0.0000). Each atom's number in VASP's tables for this cell (a supercell has its own), its site and its fractional coordinates are:

(This output is printed above, under “NMR shieldings of K2NaCa6Ta6Tl2CuO24, polymorph S98”.)

(This table is printed above, under “NMR shieldings of K2NaCa6Ta6Tl2CuO24, polymorph S98”.)

The ground state in r²SCAN, on a 4×4×3 mesh, where the highest filled level is at 3.5447 and the lowest empty one at 6.8511 eV. Its core levels, by atom, are:

```
       N       E                     dE             d eps       ncg     rms          rms(c)
DAV:   7    -0.348969599044E+03    0.10107E-05   -0.13275E-05  3496   0.268E-02
   1 F= -.34896960E+03 E0= -.34896960E+03  d E =-.110720E-12

the core state eigenenergies are
   1-  1s   -513.0066
   2-  1s   -513.0070
   3-  1s   -513.0070
   4-  1s   -513.0066
   5-  1s   -513.0134
   6-  1s   -513.0164
   7-  1s   -513.0164
   8-  1s   -513.0134
   9-  1s   -513.0134
  10-  1s   -513.0164
  11-  1s   -513.0164
  12-  1s   -513.0134
  13-  1s  -1041.2136  2s    -50.3988
  14-  1s  -1041.2076  2s    -50.3926
  15-  1s  -1041.2136  2s    -50.3988
  16-  1s  -1041.2076  2s    -50.3926
  17-  1s -67524.3044  2s -11632.8353  2p -10201.4236  3s  -2675.4951  3p  -2248.3570
       3d  -1751.2306  4s   -548.8901  4p   -407.9125  4d   -226.9765  4f    -25.9228
  18-  1s -67524.3044  2s -11632.8353  2p -10201.4236  3s  -2675.4951  3p  -2248.3570
       3d  -1751.2306  4s   -548.8901  4p   -407.9125  4d   -226.9765  4f    -25.9228
  19-  1s -67524.3044  2s -11632.8353  2p -10201.4236  3s  -2675.4951  3p  -2248.3570
       3d  -1751.2306  4s   -548.8901  4p   -407.9125  4d   -226.9765  4f    -25.9228
  20-  1s -67524.3044  2s -11632.8353  2p -10201.4236  3s  -2675.4951  3p  -2248.3570
       3d  -1751.2306  4s   -548.8901  4p   -407.9125  4d   -226.9765  4f    -25.9228
```

The ground state in LAK, on a 4×4×3 mesh, where the highest filled level is at 3.6982 and the lowest empty one at 7.2672 eV. Its core levels, by atom, are:

```
       N       E                     dE             d eps       ncg     rms          rms(c)
DAV:  11     0.602575136702E+02    0.30646E-05   -0.63575E-07  2010   0.674E-03
   1 F= 0.60257514E+02 E0= 0.60257514E+02  d E =-.121469E-16

the core state eigenenergies are
   1-  1s   -513.4819
   2-  1s   -513.4809
   3-  1s   -513.4809
   4-  1s   -513.4819
   5-  1s   -513.4891
   6-  1s   -513.4923
   7-  1s   -513.4923
   8-  1s   -513.4891
   9-  1s   -513.4891
  10-  1s   -513.4923
  11-  1s   -513.4923
  12-  1s   -513.4891
  13-  1s  -1042.8379  2s    -51.9989
  14-  1s  -1042.8329  2s    -51.9926
  15-  1s  -1042.8379  2s    -51.9989
  16-  1s  -1042.8329  2s    -51.9926
  17-  1s -67556.6429  2s -11652.5216  2p -10222.9218  3s  -2683.9766  3p  -2257.3008
       3d  -1761.4514  4s   -552.9327  4p   -411.9279  4d   -230.9429  4f    -28.8912
  18-  1s -67556.6429  2s -11652.5216  2p -10222.9218  3s  -2683.9766  3p  -2257.3008
       3d  -1761.4514  4s   -552.9327  4p   -411.9279  4d   -230.9429  4f    -28.8912
  19-  1s -67556.6429  2s -11652.5216  2p -10222.9218  3s  -2683.9766  3p  -2257.3008
       3d  -1761.4514  4s   -552.9327  4p   -411.9279  4d   -230.9429  4f    -28.8912
  20-  1s -67556.6429  2s -11652.5216  2p -10222.9218  3s  -2683.9766  3p  -2257.3008
       3d  -1761.4514  4s   -552.9327  4p   -411.9279  4d   -230.9429  4f    -28.8912
```

A level's depth is the highest filled level less its own energy:

| Site | Shell | Depth in r²SCAN (eV) | Depth in LAK (eV) |
| --- | --- | --- | --- |
| O1 | 1s | 516.551 | 517.180 |
| O2 | 1s | 516.552 | 517.179 |
| O3 | 1s | 516.558 | 517.187 |
| O4 | 1s | 516.561 | 517.191 |
| Na1 | 1s | 1044.758 | 1046.536 |
| Na2 | 1s | 1044.752 | 1046.531 |
| Ta1 | 4f | 29.467 | 32.589 |

Its holes are made in a supercell of 80 atoms, in which a hole's images lie at least 10.9 Å away. The electron leaves the cell, whose charge a uniform background cancels.

The charge's images are screened by the electrons' permittivity, which r²SCAN gives, for independent particles and at zero frequency, as:

```
  frequency dependent      REAL DIELECTRIC FUNCTION (independent particle, no local field effects) density-density
     E(ev)        X           Y           Z
  ------------------------------------------------
    0.000000    4.754848    4.735658    4.790342
```

Only the diagonal is shown and used.

With it, Ewald's sum for a point charge in this supercell gives 0.448 eV, which the images have taken off the hole's energy and is added back.

A hole in O3's 1s shell, on a 2×2×2 mesh. The settings with the hole are below, and then the last cycles without it and with it.

```
ENCUT = 450
LREAL = Auto
NBANDS = 252
ISMEAR = 0
SIGMA = 0.03
METAGGA = R2SCAN
ICORELEVEL = 2
CLNT = 1
CLN = 1
CLL = 0
CLZ = 1
NELECT = 480.0

       N       E                     dE             d eps       ncg     rms          rms(c)
DAV:   6    -0.135503020480E+04    0.31190E-03   -0.32077E-03  5560   0.157E-01    0.129E-01
DAV:   7    -0.135503022650E+04   -0.21698E-04   -0.79716E-04  4956   0.699E-02
   1 F= -.13550302E+04 E0= -.13550302E+04  d E =-.955066E-20
the core state eigenenergies are
   1-  1s   -515.1565

       N       E                     dE             d eps       ncg     rms          rms(c)
DAV:  12    -0.148545435183E+04    0.74546E-04   -0.11217E-03  3952   0.780E-02    0.674E-02
DAV:  13    -0.148545433884E+04    0.12993E-04   -0.17184E-04  2624   0.361E-02
   1 F= -.14854543E+04 E0= -.14854543E+04  d E =-.994756E-21
```

VASP's list of core levels for the supercell without the hole has it at -515.1565 eV. So the hole adds (-1485.454) − (-1355.030) + (-515.157) + 0.448 = -645.132 eV to the level's depth.

A hole in Na2's 1s shell, on a 2×2×2 mesh. The settings with the hole are below, and then the last cycles without it and with it.

```
ENCUT = 450
LREAL = Auto
NBANDS = 255
ISMEAR = 0
SIGMA = 0.03
NELECT = 486.0
METAGGA = R2SCAN
ICORELEVEL = 2
CLNT = 2
CLN = 1
CLL = 0
CLZ = 1

       N       E                     dE             d eps       ncg     rms          rms(c)
DAV:   6    -0.135496201413E+04    0.38275E-03   -0.54958E-03  3704   0.146E-01    0.854E-02
DAV:   7    -0.135496203529E+04   -0.21161E-04   -0.20006E-04  2048   0.376E-02
   1 F= -.13549620E+04 E0= -.13549620E+04  d E =-.212034E-18
the core state eigenenergies are
  49-  1s  -1043.2058  2s    -52.3861

       N       E                     dE             d eps       ncg     rms          rms(c)
DAV:  14    -0.154052499834E+04    0.11560E-03   -0.58037E-04  3096   0.598E-02    0.198E-02
DAV:  15    -0.154052498326E+04    0.15081E-04   -0.37365E-05  1752   0.178E-02
   1 F= -.15405250E+04 E0= -.15405250E+04  d E =-.140843E-17
```

VASP's list of core levels for the supercell without the hole has it at -1043.2058 eV. So the hole adds (-1540.525) − (-1354.962) + (-1043.206) + 0.448 = -1228.320 eV to the level's depth.

The hole in Ta1 gave nothing, since the electrons didn't settle.

| Site | Depth (eV) | Hole taken from | What it adds (eV) | Sum (eV) |
| --- | --- | --- | --- | --- |
| O1 | 516.551 | O3 | -645.132 | -128.581 |
| O2 | 516.552 | O3 | -645.132 | -128.581 |
| O3 | 516.558 | O3 | -645.132 | -128.574 |
| O4 | 516.561 | O3 | -645.132 | -128.571 |
| Na1 | 1044.758 | Na2 | -1228.320 | -183.562 |
| Na2 | 1044.752 | Na2 | -1228.320 | -183.568 |

### Tl2O, a competing phase

Within 0.02 Å its space group is R-3m, and its cell of 6 atoms has these vectors in Å, which fix x, y and z: a₁ = (-3.5104, 0.0000, 0.0000); a₂ = (1.7552, -3.0401, 0.0000); a₃ = (1.7552, 1.0134, 12.7663). Each atom's number in VASP's tables for this cell (a supercell has its own), its site and its fractional coordinates are:

```
  1 O1    0.16697 0.58349 0.75046
  2 O1    0.83303 0.41651 0.24954
  3 Tl1   0.57944 0.28972 0.86915
  4 Tl1   0.42057 0.71028 0.13085
  5 Tl2   0.75490 0.87745 0.63235
  6 Tl2   0.24510 0.12255 0.36765
```

(This table is printed above, under “Field gradients at the nuclei of K2NaCa6Ta6Tl2CuO24, polymorph S98”.)

The ground state in r²SCAN, on a 8×8×2 mesh, where the highest filled level is at 1.8712 and the lowest empty one at 2.7114 eV. Its core levels, by atom, are:

```
       N       E                     dE             d eps       ncg     rms          rms(c)
DAV:   9    -0.228368350413E+03   -0.10314E-05   -0.74768E-07  1980   0.174E-02
   1 F= -.22836835E+03 E0= -.22836835E+03  d E =-.138750E-48

the core state eigenenergies are
   1-  1s   -516.0118
   2-  1s   -516.0118
   3-  1s -85808.2949  2s -15316.6091  2p -13180.5303  3s  -3671.6230  3p  -3055.2045
       3d  -2418.6938  4s   -826.8127  4p   -623.6892  4d   -385.4229  4f   -121.6536
       5p    -75.2901
   4-  1s -85808.2943  2s -15316.6085  2p -13180.5298  3s  -3671.6225  3p  -3055.2040
       3d  -2418.6932  4s   -826.8122  4p   -623.6886  4d   -385.4223  4f   -121.6530
       5p    -75.2895
   5-  1s -85808.2778  2s -15316.5922  2p -13180.5134  3s  -3671.6061  3p  -3055.1876
       3d  -2418.6769  4s   -826.7959  4p   -623.6723  4d   -385.4060  4f   -121.6368
       5p    -75.2733
   6-  1s -85808.2784  2s -15316.5927  2p -13180.5140  3s  -3671.6067  3p  -3055.1882
       3d  -2418.6775  4s   -826.7964  4p   -623.6729  4d   -385.4066  4f   -121.6373
       5p    -75.2739
```

The ground state in LAK, on a 8×8×2 mesh, where the highest filled level is at 2.1569 and the lowest empty one at 3.1876 eV. Its core levels, by atom, are:

```
       N       E                     dE             d eps       ncg     rms          rms(c)
DAV:  10     0.209345247058E+03   -0.12586E-06   -0.61407E-07  1948   0.138E-02
   1 F= 0.20934525E+03 E0= 0.20934525E+03  d E =-.919139E-77

the core state eigenenergies are
   1-  1s   -516.1828
   2-  1s   -516.1828
   3-  1s -85842.9424  2s -15338.6484  2p -13204.8990  3s  -3681.4892  3p  -3065.6799
       3d  -2430.4985  4s   -831.4151  4p   -628.2314  4d   -390.0376  4f   -125.7150
       5p    -76.5880
   4-  1s -85842.9418  2s -15338.6479  2p -13204.8984  3s  -3681.4886  3p  -3065.6793
       3d  -2430.4980  4s   -831.4146  4p   -628.2309  4d   -390.0370  4f   -125.7144
       5p    -76.5874
   5-  1s -85842.9213  2s -15338.6274  2p -13204.8780  3s  -3681.4683  3p  -3065.6589
       3d  -2430.4776  4s   -831.3943  4p   -628.2106  4d   -390.0168  4f   -125.6942
       5p    -76.5672
   6-  1s -85842.9219  2s -15338.6280  2p -13204.8786  3s  -3681.4688  3p  -3065.6595
       3d  -2430.4781  4s   -831.3949  4p   -628.2112  4d   -390.0173  4f   -125.6948
       5p    -76.5678
```

A level's depth is the highest filled level less its own energy:

| Site | Shell | Depth in r²SCAN (eV) | Depth in LAK (eV) |
| --- | --- | --- | --- |
| O1 | 1s | 517.883 | 518.340 |
| Tl1 | 4f | 123.525 | 127.872 |
| Tl2 | 4f | 123.508 | 127.851 |

Its holes are made in a supercell of 42 atoms, in which a hole's images lie at least 9.3 Å away. The electron leaves the cell, whose charge a uniform background cancels.

The charge's images are screened by the electrons' permittivity, which r²SCAN gives, for independent particles and at zero frequency, as:

```
  frequency dependent      REAL DIELECTRIC FUNCTION (independent particle, no local field effects) density-density
     E(ev)        X           Y           Z          XY          YZ          ZX
  --------------------------------------------------------------------------------------------------------------
    0.000000   12.967753   12.967753   12.131004    0.000000   -0.000000    0.000000
```

With it, Ewald's sum for a point charge in this supercell gives 0.154 eV, which the images have taken off the hole's energy and is added back.

A hole in O1's 1s shell, on a 3×3×2 mesh. The settings with the hole are below, and then the last cycles without it and with it.

```
ENCUT = 450
LREAL = Auto
NBANDS = 92
ISMEAR = 0
SIGMA = 0.03
METAGGA = R2SCAN
ICORELEVEL = 2
CLNT = 1
CLN = 1
CLL = 0
CLZ = 1
NELECT = 168.0

       N       E                     dE             d eps       ncg     rms          rms(c)
DAV:   9    -0.160404600942E+04   -0.51918E-04   -0.29454E-04  1952   0.624E-02    0.274E-02
DAV:  10    -0.160404601567E+04   -0.62581E-05   -0.28737E-05  1072   0.243E-02
   1 F= -.16040460E+04 E0= -.16040460E+04  d E =-.130538E-10
the core state eigenenergies are
   1-  1s   -515.0852

       N       E                     dE             d eps       ncg     rms          rms(c)
DAV:  18    -0.173579880214E+04    0.94331E-04   -0.25837E-03  2824   0.178E-01    0.381E-02
DAV:  19    -0.173579881651E+04   -0.14362E-04   -0.11821E-04  1416   0.489E-02
   1 F= -.17357988E+04 E0= -.17357988E+04  d E =-.227179E-20
```

VASP's list of core levels for the supercell without the hole has it at -515.0852 eV. So the hole adds (-1735.799) − (-1604.046) + (-515.085) + 0.154 = -646.684 eV to the level's depth.

A hole in Tl2's 4f shell, on a 3×3×2 mesh. The settings with the hole are below, and then the last cycles without it and with it.

```
ENCUT = 450
LREAL = Auto
NBANDS = 98
ISMEAR = 0
SIGMA = 0.03
NELECT = 180.0
METAGGA = R2SCAN
ICORELEVEL = 2
CLNT = 2
CLN = 4
CLL = 3
CLZ = 1

       N       E                     dE             d eps       ncg     rms          rms(c)
DAV:   8    -0.160386610920E+04    0.57136E-04   -0.66781E-04  2600   0.757E-02    0.332E-02
DAV:   9    -0.160386610240E+04    0.67918E-05   -0.14198E-04  1578   0.556E-02
   1 F= -.16038661E+04 E0= -.16038661E+04  d E =-.921366E-35
the core state eigenenergies are
  15-  1s -85807.3564  2s -15315.6734  2p -13179.5945  3s  -3670.6905  3p  -3054.2720
       3d  -2417.7610  4s   -825.8848  4p   -622.7618  4d   -384.4959  4f   -120.7270
       5p    -74.3681

       N       E                     dE             d eps       ncg     rms          rms(c)
DAV:  14    -0.185189725144E+04    0.46377E-04   -0.60619E-04  2624   0.921E-02    0.225E-02
DAV:  15    -0.185189723378E+04    0.17660E-04   -0.11760E-04  1520   0.500E-02
   1 F= -.18518972E+04 E0= -.18518972E+04  d E =-.892939E-35
```

VASP's list of core levels for the supercell without the hole has it at -120.7270 eV. So the hole adds (-1851.897) − (-1603.866) + (-120.727) + 0.154 = -368.604 eV to the level's depth.

| Site | Depth (eV) | Hole taken from | What it adds (eV) | Sum (eV) |
| --- | --- | --- | --- | --- |
| O1 | 517.883 | O1 | -646.684 | -128.801 |
| Tl1 | 123.525 | Tl2 | -368.604 | -245.079 |
| Tl2 | 123.508 | Tl2 | -368.604 | -245.096 |

### Cu2O, a competing phase

Within 0.02 Å its space group is Pn-3m, and its cell of 6 atoms has these vectors in Å, which fix x, y and z: a₁ = (4.2335, 0.0000, 0.0000); a₂ = (0.0000, 4.2335, 0.0000); a₃ = (0.0000, 0.0000, 4.2335). Each atom's number in VASP's tables for this cell (a supercell has its own), its site and its fractional coordinates are:

```
  1 O1    0.50000 0.50000 0.50000
  2 O1    0.00000 0.00000 0.00000
  3 Cu1   0.25000 0.25000 0.75000
  4 Cu1   0.75000 0.25000 0.25000
  5 Cu1   0.25000 0.75000 0.25000
  6 Cu1   0.75000 0.75000 0.75000
```

| Site | Atoms in the cell | Neighbours (within 1.2 times either atom's nearest, as they are or scaled by covalent radii, with no atom but hydrogen between; a cation among anions lists only those) |
| --- | --- | --- |
| O1 | 2 | 4 Cu at 1.83 Å |
| Cu1 | 4 | 2 O at 1.83 Å |

The ground state in r²SCAN, on a 6×6×6 mesh, where the highest filled level is at 3.7351 and the lowest empty one at 4.5436 eV. Its core levels, by atom, are:

```
       N       E                     dE             d eps       ncg     rms          rms(c)
DAV:  10    -0.584196762619E+02    0.10566E-05   -0.17812E-07  1280   0.366E-03
   1 F= -.58419676E+02 E0= -.58419676E+02  d E =-.177607E-31

the core state eigenenergies are
   1-  1s   -516.6769
   2-  1s   -516.6769
   3-  1s  -8905.7702  2s  -1076.1798  2p   -931.8305  3s   -116.2373  3p    -72.8571
   4-  1s  -8905.7702  2s  -1076.1798  2p   -931.8305  3s   -116.2373  3p    -72.8571
   5-  1s  -8905.7702  2s  -1076.1798  2p   -931.8305  3s   -116.2373  3p    -72.8571
   6-  1s  -8905.7702  2s  -1076.1798  2p   -931.8305  3s   -116.2373  3p    -72.8571
```

The ground state in LAK, on a 6×6×6 mesh, where the highest filled level is at 4.1448 and the lowest empty one at 5.1297 eV. Its core levels, by atom, are:

```
       N       E                     dE             d eps       ncg     rms          rms(c)
DAV:  11     0.323221225151E+02    0.11502E-05   -0.71204E-08  1184   0.275E-03
   1 F= 0.32322123E+02 E0= 0.32322123E+02  d E =-.737370E-28

the core state eigenenergies are
   1-  1s   -516.8631
   2-  1s   -516.8631
   3-  1s  -8916.6125  2s  -1081.0088  2p   -937.3730  3s   -118.4463  3p    -74.6945
   4-  1s  -8916.6125  2s  -1081.0088  2p   -937.3730  3s   -118.4463  3p    -74.6945
   5-  1s  -8916.6125  2s  -1081.0088  2p   -937.3730  3s   -118.4463  3p    -74.6945
   6-  1s  -8916.6125  2s  -1081.0088  2p   -937.3730  3s   -118.4463  3p    -74.6945
```

A level's depth is the highest filled level less its own energy:

| Site | Shell | Depth in r²SCAN (eV) | Depth in LAK (eV) |
| --- | --- | --- | --- |
| O1 | 1s | 520.412 | 521.008 |
| Cu1 | 2p | 935.566 | 941.518 |

Its holes are made in a supercell of 48 atoms, in which a hole's images lie at least 8.5 Å away. The electron leaves the cell, whose charge a uniform background cancels.

The charge's images are screened by the electrons' permittivity, which r²SCAN gives, for independent particles and at zero frequency, as:

```
  frequency dependent      REAL DIELECTRIC FUNCTION (independent particle, no local field effects) density-density
     E(ev)        X           Y           Z          XY          YZ          ZX
  --------------------------------------------------------------------------------------------------------------
    0.000000    8.352131    8.352131    8.352131    0.000000   -0.000000    0.000000
```

With it, Ewald's sum for a point charge in this supercell gives 0.293 eV, which the images have taken off the hole's energy and is added back.

A hole in O1's 1s shell, on a 3×3×3 mesh. The settings with the hole are below, and then the last cycles without it and with it.

```
ENCUT = 450
LREAL = Auto
NBANDS = 232
ISMEAR = 0
SIGMA = 0.03
METAGGA = R2SCAN
ICORELEVEL = 2
CLNT = 1
CLN = 1
CLL = 0
CLZ = 1
NELECT = 448.0

       N       E                     dE             d eps       ncg     rms          rms(c)
DAV:  11    -0.465574873131E+03    0.57805E-04   -0.71674E-04  6104   0.217E-01    0.270E-02
DAV:  12    -0.465574887184E+03   -0.14053E-04   -0.42427E-04  4560   0.151E-01
   1 F= -.46557489E+03 E0= -.46557489E+03  d E =-.625606E-19
the core state eigenenergies are
   1-  1s   -515.7120

       N       E                     dE             d eps       ncg     rms          rms(c)
DAV:  16    -0.595927675536E+03   -0.18307E-04   -0.59607E-04  5752   0.235E-01    0.348E-02
DAV:  17    -0.595927685093E+03   -0.95568E-05   -0.11945E-04  2848   0.143E-01
   1 F= -.59592769E+03 E0= -.59592769E+03  d E =-.443168E-14
```

VASP's list of core levels for the supercell without the hole has it at -515.7120 eV. So the hole adds (-595.928) − (-465.575) + (-515.712) + 0.293 = -645.772 eV to the level's depth.

A hole in Cu1's 2p shell, on a 3×3×3 mesh. The settings with the hole are below, and then the last cycles without it and with it.

```
ENCUT = 450
LREAL = Auto
NBANDS = 232
ISMEAR = 0
SIGMA = 0.03
METAGGA = R2SCAN
ICORELEVEL = 2
CLNT = 2
CLN = 2
CLL = 1
CLZ = 1
NELECT = 448.0

       N       E                     dE             d eps       ncg     rms          rms(c)
DAV:  10    -0.465652146179E+03   -0.14005E-03   -0.11639E-03 10072   0.275E-01    0.416E-02
DAV:  11    -0.465652129567E+03    0.16611E-04   -0.25760E-04  5832   0.197E-01
   1 F= -.46565213E+03 E0= -.46565213E+03  d E =-.326103E-19
the core state eigenenergies are
  17-  1s  -8904.7362  2s  -1075.1464  2p   -930.7970  3s   -115.2040  3p    -71.8237

       N       E                     dE             d eps       ncg     rms          rms(c)
DAV:  14    -0.737323997121E+03   -0.19960E-03   -0.11154E-03  7952   0.166E-01    0.191E-01
DAV:  15    -0.737323999810E+03   -0.26886E-05   -0.23479E-04  5184   0.117E-01
   1 F= -.73732400E+03 E0= -.73732400E+03  d E =-.905064E-11
```

VASP's list of core levels for the supercell without the hole has it at -930.7970 eV. So the hole adds (-737.324) − (-465.652) + (-930.797) + 0.293 = -1202.176 eV to the level's depth.

| Site | Depth (eV) | Hole taken from | What it adds (eV) | Sum (eV) |
| --- | --- | --- | --- | --- |
| O1 | 520.412 | O1 | -645.772 | -125.360 |
| Cu1 | 935.566 | Cu1 | -1202.176 | -266.611 |

### Shifts

The mean of O's sums in Ca4Ta2O9, weighted by atoms, is -128.773 eV. So O1's line lies at -127.311 − (-128.773) = +1.46 eV from it. The column without the hole is the same difference of the depths alone, and the error bar is how much that changes in LAK.

| Element | Reference | Mean of its sums (eV) |
| --- | --- | --- |
| O | Ca4Ta2O9 | -128.773 |
| Na | NaTaO3 | -183.565 |
| K | KTaO3 | -139.394 |
| Ca | Ca4Ta2O9 | -168.664 |
| Cu | Cu2O | -266.611 |
| Ta | KTaO3 | -192.919 |
| Tl | Tl2O | -245.088 |

| Line | Phase | Site | Atoms | Reference | Shift (eV) | That shell's level, without the hole (eV) | Own hole |
| --- | --- | --- | --- | --- | --- | --- | --- |
| O 1s | S98 | O1 | 1 | Ca4Ta2O9 | +1.46 ± 0.10 | +1.55 | no |
| O 1s | S98 | O2 | 1 | Ca4Ta2O9 | +1.46 ± 0.12 | +1.55 | no |
| O 1s | S98 | O3 | 1 | Ca4Ta2O9 | +1.42 ± 0.11 | +1.51 | no |
| O 1s | S98 | O4 | 1 | Ca4Ta2O9 | +1.44 ± 0.13 | +1.65 | yes |
| O 1s | S98 | O5 | 1 | Ca4Ta2O9 | +1.09 ± 0.12 | +1.28 | no |
| O 1s | S98 | O6 | 1 | Ca4Ta2O9 | +1.29 ± 0.12 | +1.36 | no |
| O 1s | S98 | O7 | 1 | Ca4Ta2O9 | +1.46 ± 0.12 | +1.61 | no |
| O 1s | S98 | O8 | 1 | Ca4Ta2O9 | +1.49 ± 0.10 | +1.79 | yes |
| O 1s | S98 | O9 | 1 | Ca4Ta2O9 | +1.10 ± 0.13 | +1.29 | no |
| O 1s | S98 | O10 | 1 | Ca4Ta2O9 | +1.58 ± 0.13 | +1.72 | no |
| O 1s | S98 | O11 | 1 | Ca4Ta2O9 | +1.43 ± 0.13 | +1.57 | yes |
| O 1s | S98 | O12 | 1 | Ca4Ta2O9 | +1.72 ± 0.09 | +1.98 | yes |
| O 1s | S98 | O13 | 1 | Ca4Ta2O9 | +1.52 ± 0.11 | +1.88 | yes |
| O 1s | S98 | O14 | 1 | Ca4Ta2O9 | +1.34 ± 0.10 | +1.70 | no |
| O 1s | S98 | O15 | 1 | Ca4Ta2O9 | +1.49 ± 0.11 | +1.85 | no |
| O 1s | S98 | O16 | 1 | Ca4Ta2O9 | +1.45 ± 0.12 | +1.81 | no |
| O 1s | S98 | O17 | 1 | Ca4Ta2O9 | +1.46 ± 0.10 | +1.82 | no |
| O 1s | S98 | O18 | 1 | Ca4Ta2O9 | +1.49 ± 0.11 | +1.85 | no |
| O 1s | S98 | O19 | 1 | Ca4Ta2O9 | +1.06 ± 0.12 | +1.25 | no |
| O 1s | S98 | O20 | 1 | Ca4Ta2O9 | +1.51 ± 0.11 | +1.60 | no |
| O 1s | S98 | O21 | 1 | Ca4Ta2O9 | +1.53 ± 0.11 | +1.62 | no |
| O 1s | S98 | O22 | 1 | Ca4Ta2O9 | +1.35 ± 0.11 | +1.42 | yes |
| O 1s | S98 | O23 | 1 | Ca4Ta2O9 | +1.41 ± 0.13 | +1.50 | yes |
| O 1s | S98 | O24 | 1 | Ca4Ta2O9 | +0.97 ± 0.11 | +1.16 | yes |
| O 1s | Ca4Ta2O9 | O1 | 4 | Ca4Ta2O9 | +0.00 ± 0.01 | +0.07 | no |
| O 1s | Ca4Ta2O9 | O2 | 4 | Ca4Ta2O9 | -0.02 ± 0.01 | -0.05 | no |
| O 1s | Ca4Ta2O9 | O3 | 4 | Ca4Ta2O9 | -0.05 ± <0.01 | -0.08 | no |
| O 1s | Ca4Ta2O9 | O4 | 4 | Ca4Ta2O9 | +0.05 ± 0.01 | +0.03 | no |
| O 1s | Ca4Ta2O9 | O5 | 4 | Ca4Ta2O9 | -0.05 ± <0.01 | -0.07 | no |
| O 1s | Ca4Ta2O9 | O6 | 4 | Ca4Ta2O9 | -0.13 ± <0.01 | -0.19 | yes |
| O 1s | Ca4Ta2O9 | O7 | 4 | Ca4Ta2O9 | +0.00 ± 0.01 | -0.03 | yes |
| O 1s | Ca4Ta2O9 | O8 | 4 | Ca4Ta2O9 | +0.10 ± 0.01 | +0.18 | yes |
| O 1s | Ca4Ta2O9 | O9 | 4 | Ca4Ta2O9 | +0.10 ± 0.01 | +0.13 | yes |
| O 1s | KTaO3 | O1 | 3 | Ca4Ta2O9 | +0.42 ± <0.01 | +0.62 | yes |
| O 1s | NaTaO3 | O1 | 2 | Ca4Ta2O9 | +0.19 ± <0.01 | +0.32 | no |
| O 1s | NaTaO3 | O2 | 2 | Ca4Ta2O9 | +0.19 ± <0.01 | +0.32 | no |
| O 1s | NaTaO3 | O3 | 4 | Ca4Ta2O9 | +0.20 ± <0.01 | +0.33 | yes |
| O 1s | NaTaO3 | O4 | 4 | Ca4Ta2O9 | +0.20 ± <0.01 | +0.33 | no |
| O 1s | Tl2O | O1 | 2 | Ca4Ta2O9 | -0.03 ± 0.17 | +1.65 | yes |
| O 1s | Cu2O | O1 | 2 | Ca4Ta2O9 | +3.41 ± 0.03 | +4.18 | yes |
| Na 1s | S98 | Na1 | 1 | NaTaO3 | +0.97 ± 0.10 | +1.08 | yes |
| Na 1s | NaTaO3 | Na1 | 2 | NaTaO3 | +0.00 ± <0.01 | +0.00 | no |
| Na 1s | NaTaO3 | Na2 | 2 | NaTaO3 | +0.00 ± <0.01 | +0.00 | yes |
| K 2p | S98 | K1 | 1 | KTaO3 | +1.33 ± 0.07 | +1.32 | yes |
| K 2p | S98 | K2 | 1 | KTaO3 | +1.17 ± 0.07 | +1.15 | yes |
| Ca 2p | S98 | Ca1 | 1 | Ca4Ta2O9 | +1.12 ± 0.12 | +1.20 | yes |
| Ca 2p | S98 | Ca2 | 1 | Ca4Ta2O9 | +1.14 ± 0.13 | +1.22 | no |
| Ca 2p | S98 | Ca3 | 1 | Ca4Ta2O9 | +1.40 ± 0.11 | +1.41 | yes |
| Ca 2p | S98 | Ca4 | 1 | Ca4Ta2O9 | +1.55 ± 0.11 | +1.61 | yes |
| Ca 2p | S98 | Ca5 | 1 | Ca4Ta2O9 | +1.47 ± 0.11 | +1.50 | yes |
| Ca 2p | S98 | Ca6 | 1 | Ca4Ta2O9 | +1.45 ± 0.10 | +1.46 | no |
| Ca 2p | Ca4Ta2O9 | Ca1 | 2 | Ca4Ta2O9 | -0.77 ± 0.04 | -0.82 | no |
| Ca 2p | Ca4Ta2O9 | Ca2 | 2 | Ca4Ta2O9 | -0.85 ± 0.04 | -0.91 | yes |
| Ca 2p | Ca4Ta2O9 | Ca3 | 4 | Ca4Ta2O9 | +0.20 ± 0.02 | +0.20 | yes |
| Ca 2p | Ca4Ta2O9 | Ca4 | 4 | Ca4Ta2O9 | +0.27 ± 0.01 | +0.29 | yes |
| Ca 2p | Ca4Ta2O9 | Ca5 | 4 | Ca4Ta2O9 | +0.34 ± 0.01 | +0.38 | yes |
| Cu 2p | S98 | Cu1 | 1 | Cu2O | -0.69 ± 0.02 | -1.07 | yes |
| Ta 4f | S98 | Ta1 | 1 | KTaO3 | +0.81 ± 0.11 | +0.69 | no |
| Ta 4f | S98 | Ta2 | 1 | KTaO3 | +0.89 ± 0.11 | +0.77 | no |
| Ta 4f | S98 | Ta3 | 1 | KTaO3 | +0.77 ± 0.11 | +0.65 | yes |
| Ta 4f | S98 | Ta4 | 1 | KTaO3 | +0.97 ± 0.11 | +0.85 | no |
| Ta 4f | S98 | Ta5 | 1 | KTaO3 | +0.85 ± 0.11 | +0.73 | no |
| Ta 4f | S98 | Ta6 | 1 | KTaO3 | +0.89 ± 0.11 | +0.77 | no |
| Tl 4f | S98 | Tl1 | 1 | Tl2O | +0.79 ± 0.10 | +0.33 | yes |
| Tl 4f | S98 | Tl2 | 1 | Tl2O | +0.69 ± 0.09 | +0.24 | yes |
| Tl 4f | Tl2O | Tl1 | 2 | Tl2O | +0.01 ± <0.01 | +0.01 | no |
| Tl 4f | Tl2O | Tl2 | 2 | Tl2O | -0.01 ± <0.01 | -0.01 | yes |

The spacing of two elements' lines needs no valence top, and no correction for images while both holes stay compact, so its change from a competing phase is the surer mark. Its error bar is how much the same change, taken from the depths alone, differs in LAK.

| Lines | Phase | Competing phase | Difference of the mean sums (eV) | The same in the competing phase (eV) | Change (eV) |
| --- | --- | --- | --- | --- | --- |
| Na 1s − O 1s | S98 | NaTaO3 | -55.215 | -54.990 | -0.23 ± 0.01 |
| K 2p − O 1s | S98 | KTaO3 | -10.770 | -11.038 | +0.27 ± 0.04 |
| Ca 2p − O 1s | S98 | Ca4Ta2O9 | -39.933 | -39.892 | -0.04 ± <0.01 |
| Cu 2p − O 1s | S98 | Cu2O | -139.926 | -141.250 | +1.32 ± 0.12 |
| Ta 4f − O 1s | S98 | KTaO3 | -64.676 | -64.563 | -0.11 ± <0.01 |
| Tl 4f − O 1s | S98 | Tl2O | -116.972 | -116.287 | -0.69 ± 0.19 |
| Ta 4f − K 2p | S98 | KTaO3 | -53.906 | -53.525 | -0.38 ± 0.04 |

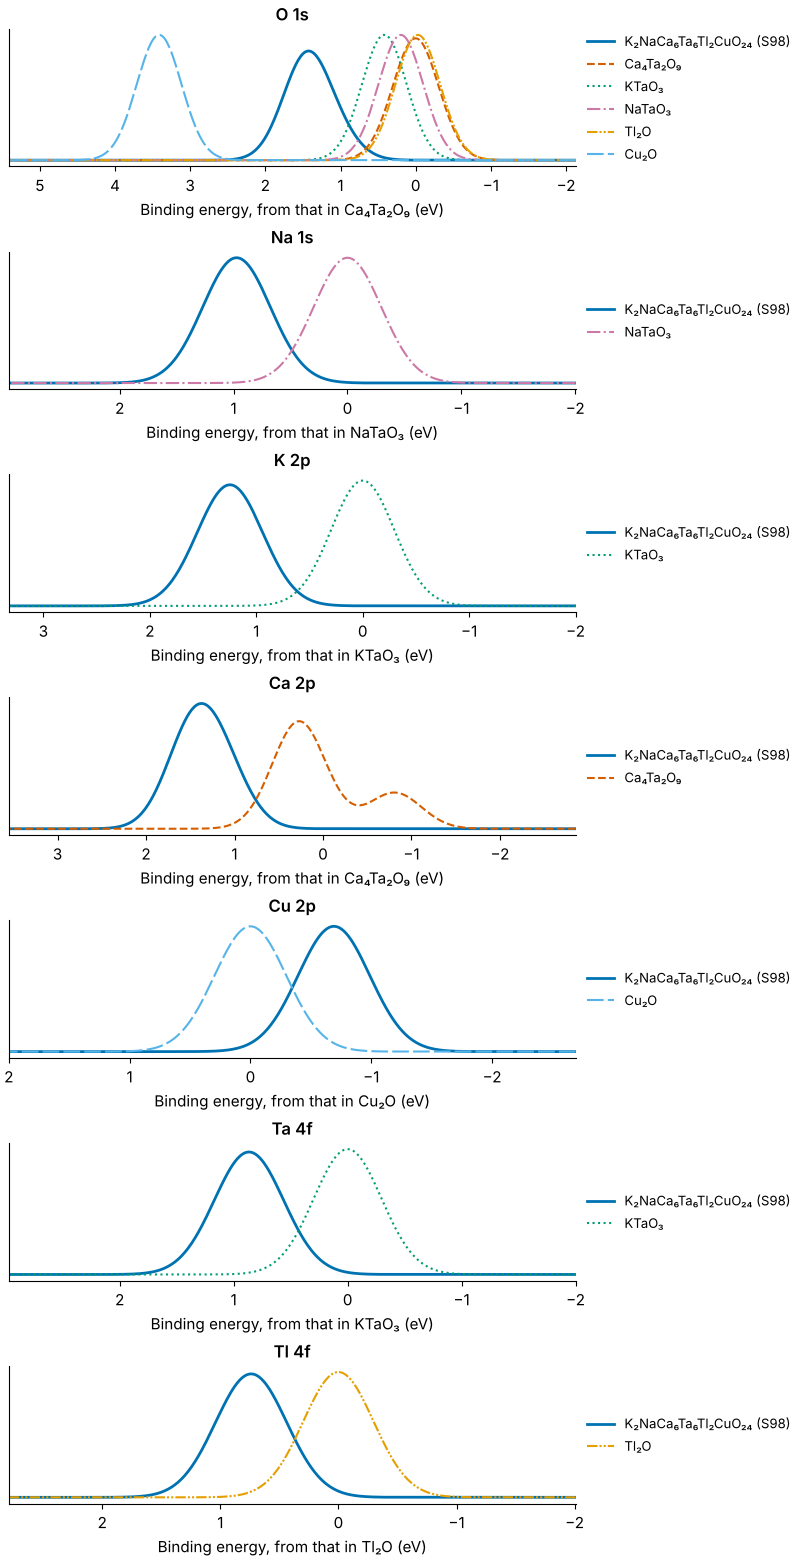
The core-level photoemission lines of K2NaCa6Ta6Tl2CuO24 (S98) and of its competing phases, with a core hole, in r²SCAN. Each crystal's energies are counted from its own valence top, or Fermi level if it has no gap, so unless both are metals, an offset between two crystals' lines includes the difference between those zeros. Each panel's zero is the mean line of the phase that its axis names. Lines are drawn 0.7 eV wide, without spin–orbit partners or satellites.

### Wall times

Each is the whole time from the start to the converged result. Like runs can differ several times over from one machine to another.

```
VASP, r²SCAN, core levels, K2NaCa6Ta6Tl2CuO24 (S98), 42 atoms, 500 eV, 4×3×3 k-points: 89.0 min on 16 virtual CPU cores (Intel(R) Xeon(R) Processor @ 2.80GHz)
VASP, LAK, core levels, K2NaCa6Ta6Tl2CuO24 (S98), 42 atoms, 500 eV, 4×3×3 k-points: 62.7 min on 16 virtual CPU cores (Intel(R) Xeon(R) Processor)
VASP, r²SCAN, permittivity, K2NaCa6Ta6Tl2CuO24 (S98), 42 atoms, 450 eV, 4×3×3 k-points: 18.7 min on 16 virtual CPU cores (AMD EPYC)
VASP, r²SCAN, ground state, a hole in O4's 1s and its K edge, K2NaCa6Ta6Tl2CuO24 (S98), 84 atoms, 450 eV, 3×2×2 k-points, then 960 bands on 3×3×3: 23.5 min on 60 virtual CPU cores (Intel(R) Xeon(R) Processor)
VASP, r²SCAN, ground state, a hole in O8's 1s and its K edge, K2NaCa6Ta6Tl2CuO24 (S98), 84 atoms, 450 eV, 3×2×2 k-points, then 960 bands on 3×3×3: 27.1 min on 60 virtual CPU cores (AMD EPYC)
VASP, r²SCAN, ground state, a hole in O11's 1s and its K edge, K2NaCa6Ta6Tl2CuO24 (S98), 84 atoms, 450 eV, 3×2×2 k-points, then 960 bands on 3×3×3: 42.3 min on 60 virtual CPU cores (AMD EPYC)
VASP, r²SCAN, ground state, a hole in O12's 1s and its K edge, K2NaCa6Ta6Tl2CuO24 (S98), 84 atoms, 450 eV, 3×2×2 k-points, then 960 bands on 3×3×3: 25.1 min on 60 virtual CPU cores (Intel(R) Xeon(R) Processor)
VASP, r²SCAN, ground state, a hole in O13's 1s and its K edge, K2NaCa6Ta6Tl2CuO24 (S98), 84 atoms, 450 eV, 3×2×2 k-points, then 960 bands on 3×3×3: 29.2 min on 60 virtual CPU cores (Intel(R) Xeon(R) Processor)
VASP, r²SCAN, ground state, a hole in O22's 1s and its K edge, K2NaCa6Ta6Tl2CuO24 (S98), 84 atoms, 450 eV, 3×2×2 k-points, then 960 bands on 3×3×3: 27.0 min on 60 virtual CPU cores (AMD EPYC)
VASP, r²SCAN, ground state, a hole in O23's 1s and its K edge, K2NaCa6Ta6Tl2CuO24 (S98), 84 atoms, 450 eV, 3×2×2 k-points, then 960 bands on 3×3×3: 22.1 min on 60 virtual CPU cores (Intel(R) Xeon(R) Processor)
VASP, r²SCAN, ground state, a hole in O24's 1s and its K edge, K2NaCa6Ta6Tl2CuO24 (S98), 84 atoms, 450 eV, 3×2×2 k-points, then 960 bands on 3×3×3: 23.1 min on 60 virtual CPU cores (Intel(R) Xeon(R) Processor)
VASP, r²SCAN, ground state, a hole in Na1's 1s and its K edge, K2NaCa6Ta6Tl2CuO24 (S98), 84 atoms, 450 eV, 3×2×2 k-points, then 960 bands on 3×3×3: 33.4 min on 60 virtual CPU cores (AMD EPYC)
VASP, r²SCAN, ground state and a hole in K1's 2p, K2NaCa6Ta6Tl2CuO24 (S98), 84 atoms, 450 eV, 3×2×2 k-points: 33.0 min on 16 virtual CPU cores (Intel(R) Xeon(R) Processor)
VASP, r²SCAN, ground state and a hole in K2's 2p, K2NaCa6Ta6Tl2CuO24 (S98), 84 atoms, 450 eV, 3×2×2 k-points: 111.5 min on 16 virtual CPU cores (AMD EPYC)
VASP, r²SCAN, ground state and a hole in Ca1's 2p, K2NaCa6Ta6Tl2CuO24 (S98), 84 atoms, 450 eV, 3×2×2 k-points: 25.0 min on 16 virtual CPU cores (AMD EPYC)
VASP, r²SCAN, ground state and a hole in Ca3's 2p, K2NaCa6Ta6Tl2CuO24 (S98), 84 atoms, 450 eV, 3×2×2 k-points: 104.5 min on 16 virtual CPU cores (Intel(R) Xeon(R) Processor)
VASP, r²SCAN, ground state and a hole in Ca4's 2p, K2NaCa6Ta6Tl2CuO24 (S98), 84 atoms, 450 eV, 3×2×2 k-points: 32.6 min on 16 virtual CPU cores (AMD EPYC)
VASP, r²SCAN, ground state and a hole in Ca5's 2p, K2NaCa6Ta6Tl2CuO24 (S98), 84 atoms, 450 eV, 3×2×2 k-points: 39.6 min on 16 virtual CPU cores (AMD EPYC)
VASP, r²SCAN, ground state and a hole in Cu1's 2p, K2NaCa6Ta6Tl2CuO24 (S98), 84 atoms, 450 eV, 3×2×2 k-points: 36.0 min on 16 virtual CPU cores (AMD EPYC)
VASP, r²SCAN, ground state and a hole in Ta3's 4f, K2NaCa6Ta6Tl2CuO24 (S98), 84 atoms, 450 eV, 3×2×2 k-points: 179.5 min on 16 virtual CPU cores (Intel(R) Xeon(R) Processor)
VASP, r²SCAN, ground state and a hole in Tl1's 4f, K2NaCa6Ta6Tl2CuO24 (S98), 84 atoms, 450 eV, 3×2×2 k-points: 29.0 min on 16 virtual CPU cores (AMD EPYC)
VASP, r²SCAN, ground state and a hole in Tl2's 4f, K2NaCa6Ta6Tl2CuO24 (S98), 84 atoms, 450 eV, 3×2×2 k-points: 23.2 min on 16 virtual CPU cores (AMD EPYC)
VASP, r²SCAN, core levels, Ca4Ta2O9, 60 atoms, 500 eV, 4×3×2 k-points: 16.6 min on 16 virtual CPU cores (Intel(R) Xeon(R) Processor)
VASP, LAK, core levels, Ca4Ta2O9, 60 atoms, 500 eV, 4×3×2 k-points: 22.3 min on 16 virtual CPU cores (AMD EPYC)
VASP, r²SCAN, permittivity, Ca4Ta2O9, 60 atoms, 450 eV, 4×2×2 k-points: 41.8 min on 16 virtual CPU cores (AMD EPYC)
VASP, r²SCAN, ground state, a hole in O6's 1s and its K edge, Ca4Ta2O9, 120 atoms, 450 eV, 2×2×2 k-points, then 1320 bands on 3×3×2: 39.8 min on 60 virtual CPU cores (Intel(R) Xeon(R) Processor)
VASP, r²SCAN, ground state, a hole in O7's 1s and its K edge, Ca4Ta2O9, 120 atoms, 450 eV, 2×2×2 k-points, then 1320 bands on 3×3×2: 56.5 min on 60 virtual CPU cores (AMD EPYC)
VASP, r²SCAN, ground state, a hole in O8's 1s and its K edge, Ca4Ta2O9, 120 atoms, 450 eV, 2×2×2 k-points, then 1320 bands on 3×3×2: 99.5 min on 60 virtual CPU cores (Intel(R) Xeon(R) Processor)
VASP, r²SCAN, ground state, a hole in O9's 1s and its K edge, Ca4Ta2O9, 120 atoms, 450 eV, 2×2×2 k-points, then 1320 bands on 3×3×2: 49.1 min on 60 virtual CPU cores (Intel(R) Xeon(R) Processor)
VASP, r²SCAN, ground state and a hole in Ca2's 2p, Ca4Ta2O9, 120 atoms, 450 eV, 2×2×2 k-points: 56.3 min on 16 virtual CPU cores (Intel(R) Xeon(R) Processor)
VASP, r²SCAN, ground state and a hole in Ca3's 2p, Ca4Ta2O9, 120 atoms, 450 eV, 2×2×2 k-points: 74.4 min on 16 virtual CPU cores (AMD EPYC)
VASP, r²SCAN, ground state and a hole in Ca4's 2p, Ca4Ta2O9, 120 atoms, 450 eV, 2×2×2 k-points: 81.0 min on 16 virtual CPU cores (Intel(R) Xeon(R) Processor @ 2.80GHz)
VASP, r²SCAN, ground state and a hole in Ca5's 2p, Ca4Ta2O9, 120 atoms, 450 eV, 2×2×2 k-points: 65.8 min on 16 virtual CPU cores (AMD EPYC)
VASP, r²SCAN, core levels, KTaO3, 5 atoms, 500 eV, 6×6×6 k-points: 0.32 min on 16 virtual CPU cores (AMD EPYC)
VASP, LAK, core levels, KTaO3, 5 atoms, 500 eV, 6×6×6 k-points: 0.42 min on 16 virtual CPU cores (AMD EPYC)
VASP, r²SCAN, permittivity, KTaO3, 5 atoms, 450 eV, 7×7×7 k-points: 0.45 min on 16 virtual CPU cores (Intel(R) Xeon(R) Processor @ 2.80GHz)
VASP, r²SCAN, ground state, a hole in O1's 1s and its K edge, KTaO3, 45 atoms, 450 eV, 2×2×2 k-points, then 496 bands on 3×3×3: 11.2 min on 16 virtual CPU cores (AMD EPYC)
VASP, r²SCAN, ground state and a hole in K1's 2p, KTaO3, 45 atoms, 450 eV, 2×2×2 k-points: 7.6 min on 16 virtual CPU cores (AMD EPYC)
VASP, r²SCAN, ground state and a hole in Ta1's 4f, KTaO3, 45 atoms, 450 eV, 2×2×2 k-points: 4.5 min on 16 virtual CPU cores (AMD EPYC)
VASP, r²SCAN, core levels, NaTaO3, 20 atoms, 500 eV, 4×4×3 k-points: 1.5 min on 16 virtual CPU cores (AMD EPYC)
VASP, LAK, core levels, NaTaO3, 20 atoms, 500 eV, 4×4×3 k-points: 2.0 min on 16 virtual CPU cores (AMD EPYC)
VASP, r²SCAN, permittivity, NaTaO3, 20 atoms, 450 eV, 4×4×3 k-points: 1.3 min on 16 virtual CPU cores (Intel(R) Xeon(R) Processor)
VASP, r²SCAN, ground state, a hole in O3's 1s and its K edge, NaTaO3, 80 atoms, 450 eV, 2×2×2 k-points, then 768 bands on 3×3×3: 23.4 min on 16 virtual CPU cores (AMD EPYC)
VASP, r²SCAN, ground state, a hole in Na2's 1s and its K edge, NaTaO3, 80 atoms, 450 eV, 2×2×2 k-points, then 768 bands on 3×3×3: 19.6 min on 16 virtual CPU cores (AMD EPYC)
VASP, r²SCAN, core levels, Tl2O, 6 atoms, 500 eV, 8×8×2 k-points: 0.78 min on 16 virtual CPU cores (AMD EPYC)
VASP, LAK, core levels, Tl2O, 6 atoms, 500 eV, 8×8×2 k-points: 1.1 min on 16 virtual CPU cores (Intel(R) Xeon(R) Processor)
VASP, r²SCAN, permittivity, Tl2O, 6 atoms, 450 eV, 11×11×3 k-points: 1.9 min on 16 virtual CPU cores (AMD EPYC)
VASP, r²SCAN, ground state, a hole in O1's 1s and its K edge, Tl2O, 42 atoms, 450 eV, 3×3×2 k-points, then 624 bands on 3×3×2: 12.0 min on 16 virtual CPU cores (Intel(R) Xeon(R) Processor)
VASP, r²SCAN, ground state and a hole in Tl2's 4f, Tl2O, 42 atoms, 450 eV, 3×3×2 k-points: 8.0 min on 16 virtual CPU cores (Intel(R) Xeon(R) Processor @ 2.80GHz)
VASP, r²SCAN, core levels, Cu2O, 6 atoms, 500 eV, 6×6×6 k-points: 0.47 min on 16 virtual CPU cores (AMD EPYC)
VASP, LAK, core levels, Cu2O, 6 atoms, 500 eV, 6×6×6 k-points: 0.42 min on 16 virtual CPU cores (AMD EPYC)
VASP, r²SCAN, permittivity, Cu2O, 6 atoms, 450 eV, 8×8×8 k-points: 0.58 min on 16 virtual CPU cores (AMD EPYC)
VASP, r²SCAN, ground state, a hole in O1's 1s and its K edge, Cu2O, 48 atoms, 450 eV, 3×3×3 k-points, then 576 bands on 4×3×4: 23.9 min on 16 virtual CPU cores (Intel(R) Xeon(R) Processor @ 2.80GHz)
VASP, r²SCAN, ground state and a hole in Cu1's 2p, Cu2O, 48 atoms, 450 eV, 3×3×3 k-points: 15.0 min on 16 virtual CPU cores (AMD EPYC)
```

Further known sources of error: forms, sites, paths or phases that the search missed; a numerical error that none of the above covers.

## Valence photoemission of K2NaCa6Ta6Tl2CuO24, polymorph S98

An X-ray ejects a valence electron from close to a nucleus, where its orbital is much as in the free atom. So the spectrum is the density of filled states, with each element's s, p, d and f parts weighted by that atomic shell's cross-section: I(E) = Σ (σ/s) × D(E), with s the share that is explained below. The weights fall at different rates as the photons harden, so two photon energies tell the orbitals apart.

The states are from r²SCAN, at a cutoff of 500 eV, on the structure that r²SCAN+rVV10 relaxed, and are repeated in LAK, a meta-GGA of another design, for an error bar. Their energies are Kohn–Sham levels, which put localised bands at too small a binding energy. Spin–orbit splitting, satellites, lifetimes and the angle of emission are left out. Spectra are broadened to 0.6 eV at half height.

A cross-section is for a whole electron, while D(E) counts only the part of each state that lies inside the atoms' spheres. So each cross-section is divided by the share of the free atom's orbital that lies inside the same sphere. That is rough where the share is small, as for a cation's empty outer shells.

Nothing bound by more than 34 eV is shown. That limit cuts through these bands, whose peaks may be missing or too low: Ta p in Ca4Ta2O9. The line of Ta 4f is missing too, since that shell is frozen, though it would lie among these bands and could be the tallest.

Polymorph S98 has the space group P1 and 42 atoms in its cell.

For reference, Ca4Ta2O9, KTaO3, NaTaO3, Tl2O and Cu2O are relaxed in the same way and put through the same calculation. They made up the lowest mixture of competing phases at 0 K in the learned potential of the structure search. DFT may favour another mixture, so a sample that split could hold other phases, with other spectra.

The cross-sections are calculated for free atoms in their ground configurations, in the Hartree–Fock–Slater model, without relativity. For each electron of a shell l they are σ = (4π²αω/3)[l R(l − 1)² + (l + 1) R(l + 1)²]/(2l + 1), with R the radial dipole integral to the continuum. Each orbital is given the cross-section of the element's outermost shell of that kind. Where the filled s or p shell beneath is in the valence too, states within 6 eV of that deep band's peak are given the deep shell's cross-section instead. A d or f part with no such shell in the valence is mostly the neighbours' tails, and gets no weight.

| Shell | Level in the free atom (eV) | Barns per electron at 1.5 keV | Barns per electron at 6 keV | Radius set for the sphere (Å) | Share inside it |
| --- | --- | --- | --- | --- | --- |
| O 2s | -29.2 | 934 | 18.3 | 0.85 | 0.85 |
| O 2p | -14.2 | 63.5 | 0.31 | 0.85 | 0.778 |
| Na 3p | -3.0 | 5.25 | 0.0344 | 1.45 | 0.0663 |
| Na 2p | -36.3 | 423 | 2.74 | 1.45 | 0.999 |
| K 4s | -4.2 | 92.7 | 3.65 | 1.45 | 0.0918 |
| K 3s | -40.2 | 1890 | 75.2 | 1.45 | 0.992 |
| K 4p | -2.7 | 19.1 | 0.226 | 1.45 | 0.0236 |
| K 3p | -23.6 | 799 | 9.34 | 1.45 | 0.975 |
| Ca 4s | -5.4 | 179 | 7.33 | 1.45 | 0.208 |
| Ca 4p | -3.1 | 40.2 | 0.508 | 1.45 | 0.0626 |
| Ca 3p | -33.8 | 1120 | 13.9 | 1.45 | 0.99 |
| Ca 3d | -5.7 | 32.7 | 0.0921 | 1.45 | 0.853 |
| Cu 4s | -6.9 | 288 | 15.4 | 1.32 | 0.382 |
| Cu 3d | -10.2 | 784 | 3.57 | 1.32 | 0.975 |
| Ta 6s | -6.4 | 252 | 19.2 | 1.45 | 0.276 |
| Ta 6p | -3.3 | 106 | 7.02 | 1.45 | 0.0776 |
| Ta 5d | -8.0 | 1380 | 42.3 | 1.45 | 0.845 |
| Tl 6s | -10.0 | 470 | 36.6 | 1.45 | 0.576 |
| Tl 5d | -24.0 | 3410 | 132 | 1.45 | 0.985 |
| K 3d | -1.8 | 2.96 | 0.00784 | 1.45 | 0.185 |
| Na 3s | -5.1 | 85.5 | 2.13 | 1.45 | 0.228 |
| Tl 6p | -4.6 | 237 | 17.1 | 1.45 | 0.273 |
| Cu 4p | -3.4 | 62.2 | 1.28 | 1.32 | 0.0978 |

### K2NaCa6Ta6Tl2CuO24, polymorph S98

In r²SCAN, on a 4×3×3 mesh, the highest filled level is at 5.1494 eV. The settings and the last cycles are below, and then, as a sample of VASP's projections, those of the highest filled band at the first k-point. The atoms are 24 O, 1 Na, 2 K, 6 Ca, 1 Cu, 6 Ta, 2 Tl, in that order.

```
ENCUT = 500
ISMEAR = 0
SIGMA = 0.03
METAGGA = R2SCAN
LORBIT = 1
RWIGS = 0.85 1.45 1.45 1.45 1.32 1.45 1.45

       N       E                     dE             d eps       ncg     rms          rms(c)
DAV:  14    -0.780267985634E+03   -0.16866E-07   -0.48496E-04  9640   0.777E-02    0.882E-02
DAV:  15    -0.780267982317E+03    0.33171E-05   -0.33167E-05  6072   0.310E-02
   1 F= -.78026798E+03 E0= -.78026798E+03  d E =-.554502E-53

band   174 # energy    4.92329715 # occ.  2.00000000
ion      s     py     pz     px    dxy    dyz    dz2    dxz  x2-y2  fy3x2   fxyz   fyz2    fz3   fxz2   fzx2    fx3    tot
    1  0.000  0.000  0.000  0.000  0.000  0.000  0.000  0.000  0.000  0.000  0.000  0.000  0.000  0.000  0.000  0.000  0.000
    2  0.000  0.000  0.000  0.003  0.000  0.000  0.000  0.000  0.000  0.000  0.000  0.000  0.000  0.000  0.000  0.000  0.003
    3  0.000  0.000  0.002  0.002  0.000  0.000  0.000  0.000  0.000  0.000  0.000  0.000  0.000  0.000  0.000  0.000  0.005
    4  0.000  0.000  0.001  0.000  0.000  0.000  0.000  0.000  0.000  0.000  0.000  0.000  0.000  0.000  0.000  0.000  0.002
    5  0.000  0.000  0.001  0.000  0.000  0.000  0.000  0.000  0.000  0.000  0.000  0.000  0.000  0.000  0.000  0.000  0.001
    6  0.000  0.000  0.000  0.000  0.000  0.000  0.000  0.000  0.000  0.000  0.000  0.000  0.000  0.000  0.000  0.000  0.000
    7  0.000  0.000  0.000  0.000  0.000  0.000  0.000  0.000  0.000  0.000  0.000  0.000  0.000  0.000  0.000  0.000  0.001
    8  0.000  0.020  0.010  0.021  0.000  0.000  0.000  0.000  0.000  0.000  0.000  0.000  0.000  0.000  0.000  0.000  0.051
    9  0.000  0.003  0.000  0.000  0.000  0.000  0.000  0.000  0.000  0.000  0.000  0.000  0.000  0.000  0.000  0.000  0.003
   10  0.000  0.000  0.000  0.001  0.000  0.000  0.000  0.000  0.000  0.000  0.000  0.000  0.000  0.000  0.000  0.000  0.001
   11  0.000  0.001  0.000  0.000  0.000  0.000  0.000  0.000  0.000  0.000  0.000  0.000  0.000  0.000  0.000  0.000  0.001
   12  0.000  0.002  0.005  0.001  0.000  0.000  0.000  0.000  0.000  0.000  0.000  0.000  0.000  0.000  0.000  0.000  0.009
   13  0.000  0.004  0.000  0.015  0.000  0.000  0.000  0.000  0.000  0.000  0.000  0.000  0.000  0.000  0.000  0.000  0.019
   14  0.000  0.009  0.003  0.000  0.000  0.000  0.000  0.000  0.000  0.000  0.000  0.000  0.000  0.000  0.000  0.000  0.012
   15  0.000  0.000  0.005  0.000  0.000  0.000  0.000  0.000  0.000  0.000  0.000  0.000  0.000  0.000  0.000  0.000  0.005
   16  0.000  0.000  0.000  0.001  0.000  0.000  0.000  0.000  0.000  0.000  0.000  0.000  0.000  0.000  0.000  0.000  0.002
   17  0.000  0.005  0.001  0.000  0.000  0.000  0.000  0.000  0.000  0.000  0.000  0.000  0.000  0.000  0.000  0.000  0.007
   18  0.000  0.000  0.002  0.000  0.000  0.000  0.000  0.000  0.000  0.000  0.000  0.000  0.000  0.000  0.000  0.000  0.002
   19  0.000  0.000  0.000  0.000  0.000  0.000  0.000  0.000  0.000  0.000  0.000  0.000  0.000  0.000  0.000  0.000  0.001
   20  0.000  0.000  0.000  0.000  0.000  0.000  0.000  0.000  0.000  0.000  0.000  0.000  0.000  0.000  0.000  0.000  0.000
   21  0.000  0.000  0.000  0.000  0.000  0.000  0.000  0.000  0.000  0.000  0.000  0.000  0.000  0.000  0.000  0.000  0.000
   22  0.000  0.000  0.000  0.000  0.000  0.000  0.000  0.000  0.000  0.000  0.000  0.000  0.000  0.000  0.000  0.000  0.000
   23  0.000  0.000  0.000  0.002  0.000  0.000  0.000  0.000  0.000  0.000  0.000  0.000  0.000  0.000  0.000  0.000  0.002
   24  0.002  0.043  0.005  0.031  0.000  0.000  0.000  0.000  0.000  0.000  0.000  0.000  0.000  0.000  0.000  0.000  0.081
   25  0.000  0.000  0.001  0.000  0.000  0.000  0.000  0.000  0.000  0.000  0.000  0.000  0.000  0.000  0.000  0.000  0.001
   26  0.000  0.000  0.000  0.000  0.000  0.000  0.000  0.000  0.000  0.000  0.000  0.000  0.000  0.000  0.000  0.000  0.000
   27  0.000  0.000  0.000  0.000  0.000  0.000  0.000  0.000  0.000  0.000  0.000  0.000  0.000  0.000  0.000  0.000  0.000
   28  0.000  0.000  0.000  0.000  0.000  0.000  0.000  0.000  0.000  0.000  0.000  0.000  0.000  0.000  0.000  0.000  0.001
   29  0.000  0.000  0.001  0.000  0.000  0.000  0.001  0.002  0.000  0.000  0.000  0.000  0.000  0.000  0.000  0.000  0.005
   30  0.000  0.000  0.000  0.000  0.000  0.000  0.000  0.000  0.000  0.000  0.000  0.000  0.000  0.000  0.000  0.000  0.000
   31  0.000  0.000  0.000  0.000  0.000  0.000  0.000  0.001  0.000  0.000  0.000  0.000  0.000  0.000  0.000  0.000  0.003
   32  0.000  0.000  0.000  0.000  0.000  0.000  0.000  0.000  0.000  0.000  0.000  0.000  0.000  0.000  0.000  0.000  0.000
   33  0.000  0.000  0.000  0.000  0.000  0.001  0.000  0.001  0.000  0.000  0.000  0.000  0.000  0.000  0.000  0.000  0.003
   34  0.069  0.004  0.001  0.000  0.006  0.072  0.067  0.261  0.012  0.000  0.000  0.000  0.000  0.000  0.000  0.000  0.492
   35  0.000  0.000  0.000  0.000  0.000  0.000  0.000  0.000  0.000  0.000  0.000  0.000  0.000  0.000  0.000  0.000  0.001
   36  0.000  0.000  0.000  0.000  0.000  0.000  0.000  0.002  0.000  0.000  0.000  0.000  0.000  0.000  0.000  0.000  0.002
   37  0.000  0.000  0.000  0.000  0.000  0.000  0.000  0.000  0.001  0.000  0.000  0.000  0.000  0.000  0.000  0.000  0.001
   38  0.000  0.000  0.000  0.000  0.001  0.001  0.000  0.000  0.001  0.000  0.000  0.000  0.000  0.000  0.001  0.000  0.004
   39  0.000  0.000  0.000  0.000  0.000  0.001  0.000  0.001  0.000  0.000  0.000  0.000  0.000  0.000  0.000  0.000  0.002
   40  0.000  0.000  0.000  0.000  0.000  0.000  0.000  0.002  0.001  0.000  0.000  0.000  0.000  0.000  0.000  0.000  0.005
   41  0.000  0.001  0.000  0.015  0.001  0.000  0.000  0.000  0.000  0.000  0.000  0.000  0.000  0.000  0.000  0.000  0.019
   42  0.024  0.006  0.000  0.019  0.001  0.000  0.000  0.000  0.000  0.000  0.000  0.000  0.000  0.000  0.000  0.000  0.052
tot    0.098  0.101  0.040  0.115  0.011  0.076  0.070  0.270  0.016  0.001  0.001  0.001  0.000  0.002  0.002  0.000  0.802
```

In LAK, on a 4×3×3 mesh, the highest filled level is at 5.4354 eV. The settings and the last cycles are below, and then, as a sample of VASP's projections, those of the highest filled band at the first k-point. The atoms are 24 O, 1 Na, 2 K, 6 Ca, 1 Cu, 6 Ta, 2 Tl, in that order.

```
ENCUT = 500
ISMEAR = 0
SIGMA = 0.03
METAGGA = LAK
LORBIT = 1
RWIGS = 0.85 1.45 1.45 1.45 1.32 1.45 1.45

       N       E                     dE             d eps       ncg     rms          rms(c)
DAV:  13     0.138606252896E+03    0.17508E-03   -0.14329E-03 12200   0.122E-01    0.159E-01
DAV:  14     0.138606246874E+03   -0.60218E-05   -0.77770E-05  6568   0.595E-02
   1 F= 0.13860625E+03 E0= 0.13860625E+03  d E =-.579290E-47

band   174 # energy    5.21786429 # occ.  2.00000000
ion      s     py     pz     px    dxy    dyz    dz2    dxz  x2-y2  fy3x2   fxyz   fyz2    fz3   fxz2   fzx2    fx3    tot
    1  0.000  0.000  0.000  0.000  0.000  0.000  0.000  0.000  0.000  0.000  0.000  0.000  0.000  0.000  0.000  0.000  0.000
    2  0.000  0.000  0.000  0.002  0.000  0.000  0.000  0.000  0.000  0.000  0.000  0.000  0.000  0.000  0.000  0.000  0.002
    3  0.000  0.000  0.002  0.002  0.000  0.000  0.000  0.000  0.000  0.000  0.000  0.000  0.000  0.000  0.000  0.000  0.004
    4  0.000  0.000  0.001  0.000  0.000  0.000  0.000  0.000  0.000  0.000  0.000  0.000  0.000  0.000  0.000  0.000  0.001
    5  0.000  0.000  0.001  0.000  0.000  0.000  0.000  0.000  0.000  0.000  0.000  0.000  0.000  0.000  0.000  0.000  0.001
    6  0.000  0.000  0.000  0.000  0.000  0.000  0.000  0.000  0.000  0.000  0.000  0.000  0.000  0.000  0.000  0.000  0.000
    7  0.000  0.000  0.000  0.000  0.000  0.000  0.000  0.000  0.000  0.000  0.000  0.000  0.000  0.000  0.000  0.000  0.000
    8  0.000  0.015  0.010  0.019  0.000  0.000  0.000  0.000  0.000  0.000  0.000  0.000  0.000  0.000  0.000  0.000  0.045
    9  0.000  0.002  0.000  0.000  0.000  0.000  0.000  0.000  0.000  0.000  0.000  0.000  0.000  0.000  0.000  0.000  0.003
   10  0.000  0.000  0.000  0.001  0.000  0.000  0.000  0.000  0.000  0.000  0.000  0.000  0.000  0.000  0.000  0.000  0.001
   11  0.000  0.001  0.000  0.000  0.000  0.000  0.000  0.000  0.000  0.000  0.000  0.000  0.000  0.000  0.000  0.000  0.001
   12  0.000  0.003  0.005  0.001  0.000  0.000  0.000  0.000  0.000  0.000  0.000  0.000  0.000  0.000  0.000  0.000  0.009
   13  0.000  0.003  0.000  0.014  0.000  0.000  0.000  0.000  0.000  0.000  0.000  0.000  0.000  0.000  0.000  0.000  0.017
   14  0.000  0.008  0.003  0.000  0.000  0.000  0.000  0.000  0.000  0.000  0.000  0.000  0.000  0.000  0.000  0.000  0.011
   15  0.000  0.000  0.004  0.000  0.000  0.000  0.000  0.000  0.000  0.000  0.000  0.000  0.000  0.000  0.000  0.000  0.004
   16  0.000  0.000  0.000  0.001  0.000  0.000  0.000  0.000  0.000  0.000  0.000  0.000  0.000  0.000  0.000  0.000  0.002
   17  0.000  0.006  0.001  0.000  0.000  0.000  0.000  0.000  0.000  0.000  0.000  0.000  0.000  0.000  0.000  0.000  0.007
   18  0.000  0.000  0.002  0.000  0.000  0.000  0.000  0.000  0.000  0.000  0.000  0.000  0.000  0.000  0.000  0.000  0.002
   19  0.000  0.000  0.000  0.000  0.000  0.000  0.000  0.000  0.000  0.000  0.000  0.000  0.000  0.000  0.000  0.000  0.000
   20  0.000  0.000  0.000  0.000  0.000  0.000  0.000  0.000  0.000  0.000  0.000  0.000  0.000  0.000  0.000  0.000  0.000
   21  0.000  0.000  0.000  0.000  0.000  0.000  0.000  0.000  0.000  0.000  0.000  0.000  0.000  0.000  0.000  0.000  0.000
   22  0.000  0.000  0.000  0.000  0.000  0.000  0.000  0.000  0.000  0.000  0.000  0.000  0.000  0.000  0.000  0.000  0.000
   23  0.000  0.000  0.000  0.001  0.000  0.000  0.000  0.000  0.000  0.000  0.000  0.000  0.000  0.000  0.000  0.000  0.002
   24  0.002  0.041  0.004  0.029  0.000  0.000  0.000  0.000  0.000  0.000  0.000  0.000  0.000  0.000  0.000  0.000  0.076
   25  0.000  0.000  0.001  0.000  0.000  0.000  0.000  0.000  0.000  0.000  0.000  0.000  0.000  0.000  0.000  0.000  0.001
   26  0.000  0.000  0.000  0.000  0.000  0.000  0.000  0.000  0.000  0.000  0.000  0.000  0.000  0.000  0.000  0.000  0.000
   27  0.000  0.000  0.000  0.000  0.000  0.000  0.000  0.000  0.000  0.000  0.000  0.000  0.000  0.000  0.000  0.000  0.000
   28  0.000  0.000  0.000  0.000  0.000  0.000  0.000  0.000  0.000  0.000  0.000  0.000  0.000  0.000  0.000  0.000  0.000
   29  0.000  0.000  0.001  0.000  0.000  0.000  0.001  0.002  0.000  0.000  0.000  0.000  0.000  0.000  0.000  0.000  0.004
   30  0.000  0.000  0.000  0.000  0.000  0.000  0.000  0.000  0.000  0.000  0.000  0.000  0.000  0.000  0.000  0.000  0.000
   31  0.000  0.000  0.000  0.000  0.000  0.000  0.000  0.001  0.000  0.000  0.000  0.000  0.000  0.000  0.000  0.000  0.003
   32  0.000  0.000  0.000  0.000  0.000  0.000  0.000  0.000  0.000  0.000  0.000  0.000  0.000  0.000  0.000  0.000  0.000
   33  0.000  0.000  0.000  0.000  0.000  0.001  0.000  0.001  0.000  0.000  0.000  0.000  0.000  0.000  0.000  0.000  0.002
   34  0.075  0.004  0.001  0.000  0.006  0.062  0.066  0.284  0.019  0.000  0.000  0.000  0.000  0.000  0.000  0.000  0.517
   35  0.000  0.000  0.000  0.000  0.000  0.000  0.000  0.000  0.000  0.000  0.000  0.000  0.000  0.000  0.000  0.000  0.001
   36  0.000  0.000  0.000  0.000  0.000  0.000  0.000  0.002  0.000  0.000  0.000  0.000  0.000  0.000  0.000  0.000  0.002
   37  0.000  0.000  0.000  0.000  0.000  0.000  0.000  0.000  0.000  0.000  0.000  0.000  0.000  0.000  0.000  0.000  0.001
   38  0.000  0.000  0.000  0.000  0.001  0.001  0.000  0.000  0.001  0.000  0.000  0.000  0.000  0.000  0.001  0.000  0.004
   39  0.000  0.000  0.000  0.000  0.000  0.001  0.000  0.001  0.000  0.000  0.000  0.000  0.000  0.000  0.000  0.000  0.002
   40  0.000  0.000  0.000  0.000  0.000  0.000  0.000  0.002  0.001  0.000  0.000  0.000  0.000  0.000  0.000  0.000  0.005
   41  0.001  0.001  0.000  0.015  0.001  0.000  0.000  0.000  0.000  0.000  0.000  0.000  0.000  0.000  0.000  0.000  0.020
   42  0.020  0.006  0.000  0.019  0.001  0.000  0.000  0.000  0.000  0.000  0.000  0.000  0.000  0.000  0.000  0.000  0.049
tot    0.100  0.092  0.038  0.107  0.011  0.065  0.069  0.292  0.023  0.001  0.001  0.001  0.000  0.001  0.001  0.000  0.803
```

The filled states of r²SCAN, per eV and atom, summed from VASP's projections with a Gaussian of standard deviation 0.15 eV, and the two spectra in barns per eV and atom, are below. Rows with next to no filled states are left out.

| Binding energy (eV) | O s | O p | Na p | K s | K p | Ca s | Ca p | Ca d | Cu s | Cu d | Ta s | Ta p | Ta d | Ta f | Tl s | Tl d | At 1.5 keV | At 6 keV |
| --- | --- | --- | --- | --- | --- | --- | --- | --- | --- | --- | --- | --- | --- | --- | --- | --- | --- | --- |
| -0.4 | 0.000 | 0.000 | 0.000 | 0.000 | 0.000 | 0.000 | 0.000 | 0.000 | 0.000 | 0.001 | 0.000 | 0.000 | 0.000 | 0.000 | 0.000 | 0.000 | 7.11 | 0.126 |
| -0.2 | 0.000 | 0.004 | 0.000 | 0.000 | 0.000 | 0.000 | 0.000 | 0.000 | 0.002 | 0.011 | 0.000 | 0.000 | 0.000 | 0.000 | 0.001 | 0.000 | 24.1 | 0.407 |
| 0.0 | 0.000 | 0.019 | 0.000 | 0.000 | 0.000 | 0.000 | 0.000 | 0.001 | 0.007 | 0.048 | 0.000 | 0.000 | 0.001 | 0.000 | 0.004 | 0.000 | 52.6 | 0.787 |
| 0.2 | 0.000 | 0.030 | 0.000 | 0.000 | 0.000 | 0.000 | 0.000 | 0.001 | 0.007 | 0.082 | 0.000 | 0.000 | 0.002 | 0.001 | 0.004 | 0.000 | 83.5 | 1.01 |
| 0.4 | 0.000 | 0.042 | 0.000 | 0.000 | 0.000 | 0.000 | 0.000 | 0.001 | 0.002 | 0.134 | 0.000 | 0.001 | 0.003 | 0.001 | 0.001 | 0.000 | 104 | 0.99 |
| 0.6 | 0.000 | 0.034 | 0.000 | 0.000 | 0.000 | 0.000 | 0.000 | 0.000 | 0.000 | 0.123 | 0.000 | 0.001 | 0.003 | 0.001 | 0.001 | 0.000 | 108 | 0.903 |
| 0.8 | 0.000 | 0.017 | 0.000 | 0.000 | 0.000 | 0.000 | 0.000 | 0.000 | 0.001 | 0.093 | 0.000 | 0.000 | 0.001 | 0.000 | 0.003 | 0.000 | 111 | 0.948 |
| 1.0 | 0.000 | 0.027 | 0.000 | 0.000 | 0.000 | 0.000 | 0.000 | 0.001 | 0.001 | 0.178 | 0.000 | 0.000 | 0.001 | 0.001 | 0.006 | 0.000 | 121 | 1.17 |
| 1.2 | 0.000 | 0.071 | 0.000 | 0.000 | 0.000 | 0.000 | 0.001 | 0.001 | 0.001 | 0.118 | 0.000 | 0.001 | 0.002 | 0.002 | 0.008 | 0.000 | 115 | 1.54 |
| 1.4 | 0.001 | 0.278 | 0.000 | 0.000 | 0.001 | 0.000 | 0.002 | 0.004 | 0.000 | 0.033 | 0.000 | 0.004 | 0.005 | 0.007 | 0.016 | 0.000 | 106 | 2.11 |
| 1.6 | 0.001 | 0.548 | 0.001 | 0.000 | 0.002 | 0.001 | 0.005 | 0.010 | 0.000 | 0.022 | 0.001 | 0.008 | 0.009 | 0.016 | 0.016 | 0.001 | 115 | 2.76 |
| 1.8 | 0.001 | 0.708 | 0.001 | 0.000 | 0.002 | 0.002 | 0.007 | 0.017 | 0.000 | 0.021 | 0.001 | 0.011 | 0.014 | 0.022 | 0.013 | 0.001 | 133 | 3.27 |
| 2.0 | 0.001 | 0.707 | 0.001 | 0.000 | 0.002 | 0.002 | 0.008 | 0.019 | 0.000 | 0.020 | 0.001 | 0.013 | 0.017 | 0.022 | 0.011 | 0.002 | 142 | 3.57 |
| 2.2 | 0.002 | 0.633 | 0.001 | 0.000 | 0.002 | 0.002 | 0.007 | 0.018 | 0.001 | 0.019 | 0.001 | 0.014 | 0.018 | 0.020 | 0.008 | 0.002 | 145 | 3.77 |
| 2.4 | 0.002 | 0.595 | 0.001 | 0.000 | 0.002 | 0.003 | 0.007 | 0.017 | 0.001 | 0.020 | 0.002 | 0.017 | 0.019 | 0.020 | 0.006 | 0.002 | 146 | 4.01 |
| 2.6 | 0.003 | 0.538 | 0.001 | 0.000 | 0.002 | 0.003 | 0.006 | 0.016 | 0.001 | 0.020 | 0.003 | 0.020 | 0.020 | 0.018 | 0.006 | 0.001 | 147 | 4.28 |
| 2.8 | 0.003 | 0.436 | 0.001 | 0.000 | 0.002 | 0.002 | 0.005 | 0.013 | 0.001 | 0.018 | 0.004 | 0.022 | 0.024 | 0.013 | 0.004 | 0.001 | 149 | 4.62 |
| 3.0 | 0.004 | 0.398 | 0.001 | 0.000 | 0.002 | 0.002 | 0.005 | 0.010 | 0.000 | 0.014 | 0.005 | 0.024 | 0.033 | 0.010 | 0.003 | 0.001 | 158 | 5.09 |
| 3.2 | 0.004 | 0.400 | 0.001 | 0.000 | 0.002 | 0.002 | 0.005 | 0.010 | 0.000 | 0.011 | 0.007 | 0.024 | 0.044 | 0.009 | 0.003 | 0.001 | 171 | 5.61 |
| 3.4 | 0.005 | 0.395 | 0.001 | 0.000 | 0.002 | 0.002 | 0.005 | 0.011 | 0.000 | 0.010 | 0.008 | 0.022 | 0.052 | 0.008 | 0.003 | 0.001 | 184 | 6.01 |
| 3.6 | 0.005 | 0.382 | 0.001 | 0.000 | 0.002 | 0.002 | 0.006 | 0.012 | 0.000 | 0.011 | 0.008 | 0.020 | 0.058 | 0.006 | 0.003 | 0.001 | 194 | 6.27 |
| 3.8 | 0.004 | 0.380 | 0.001 | 0.000 | 0.002 | 0.003 | 0.007 | 0.013 | 0.001 | 0.012 | 0.008 | 0.018 | 0.067 | 0.005 | 0.003 | 0.001 | 200 | 6.4 |
| 4.0 | 0.004 | 0.336 | 0.001 | 0.000 | 0.001 | 0.003 | 0.007 | 0.012 | 0.001 | 0.010 | 0.007 | 0.014 | 0.070 | 0.004 | 0.005 | 0.001 | 202 | 6.41 |
| 4.2 | 0.004 | 0.293 | 0.001 | 0.000 | 0.001 | 0.003 | 0.006 | 0.010 | 0.001 | 0.008 | 0.007 | 0.011 | 0.073 | 0.003 | 0.007 | 0.001 | 206 | 6.57 |
| 4.4 | 0.004 | 0.307 | 0.001 | 0.000 | 0.001 | 0.003 | 0.006 | 0.009 | 0.001 | 0.009 | 0.009 | 0.011 | 0.085 | 0.003 | 0.008 | 0.001 | 218 | 6.99 |
| 4.6 | 0.004 | 0.318 | 0.001 | 0.000 | 0.001 | 0.003 | 0.006 | 0.008 | 0.001 | 0.008 | 0.012 | 0.012 | 0.095 | 0.003 | 0.006 | 0.001 | 228 | 7.33 |
| 4.8 | 0.004 | 0.296 | 0.001 | 0.000 | 0.002 | 0.003 | 0.005 | 0.006 | 0.001 | 0.006 | 0.012 | 0.010 | 0.094 | 0.003 | 0.004 | 0.001 | 231 | 7.38 |
| 5.0 | 0.005 | 0.284 | 0.001 | 0.000 | 0.002 | 0.005 | 0.005 | 0.005 | 0.001 | 0.005 | 0.011 | 0.006 | 0.099 | 0.002 | 0.004 | 0.001 | 236 | 7.48 |
| 5.2 | 0.004 | 0.280 | 0.000 | 0.001 | 0.002 | 0.005 | 0.004 | 0.005 | 0.001 | 0.005 | 0.013 | 0.004 | 0.104 | 0.002 | 0.005 | 0.001 | 251 | 8.09 |
| 5.4 | 0.005 | 0.314 | 0.000 | 0.001 | 0.002 | 0.003 | 0.003 | 0.004 | 0.002 | 0.005 | 0.024 | 0.005 | 0.125 | 0.002 | 0.008 | 0.001 | 267 | 8.9 |
| 5.6 | 0.004 | 0.317 | 0.000 | 0.000 | 0.001 | 0.002 | 0.002 | 0.003 | 0.002 | 0.005 | 0.030 | 0.006 | 0.130 | 0.002 | 0.011 | 0.001 | 248 | 8.51 |
| 5.8 | 0.002 | 0.176 | 0.000 | 0.000 | 0.001 | 0.001 | 0.001 | 0.002 | 0.003 | 0.007 | 0.017 | 0.003 | 0.069 | 0.001 | 0.013 | 0.001 | 180 | 6.33 |
| 6.0 | 0.001 | 0.077 | 0.000 | 0.000 | 0.000 | 0.000 | 0.000 | 0.001 | 0.005 | 0.008 | 0.006 | 0.001 | 0.029 | 0.000 | 0.011 | 0.000 | 104 | 3.78 |
| 6.2 | 0.000 | 0.027 | 0.000 | 0.000 | 0.000 | 0.000 | 0.000 | 0.000 | 0.003 | 0.003 | 0.001 | 0.000 | 0.010 | 0.000 | 0.012 | 0.000 | 53.8 | 2.2 |
| 6.4 | 0.000 | 0.013 | 0.000 | 0.000 | 0.000 | 0.000 | 0.000 | 0.000 | 0.001 | 0.001 | 0.000 | 0.000 | 0.004 | 0.000 | 0.016 | 0.000 | 33.8 | 1.71 |
| 6.6 | 0.001 | 0.014 | 0.000 | 0.000 | 0.000 | 0.000 | 0.000 | 0.000 | 0.001 | 0.000 | 0.000 | 0.000 | 0.004 | 0.000 | 0.025 | 0.000 | 29.8 | 1.74 |
| 6.8 | 0.001 | 0.014 | 0.000 | 0.000 | 0.000 | 0.000 | 0.000 | 0.000 | 0.001 | 0.000 | 0.000 | 0.000 | 0.004 | 0.000 | 0.027 | 0.000 | 25.1 | 1.52 |
| 7.0 | 0.000 | 0.004 | 0.000 | 0.000 | 0.000 | 0.000 | 0.000 | 0.000 | 0.000 | 0.000 | 0.000 | 0.000 | 0.001 | 0.000 | 0.008 | 0.000 | 14.3 | 0.877 |
| 7.2 | 0.000 | 0.000 | 0.000 | 0.000 | 0.000 | 0.000 | 0.000 | 0.000 | 0.000 | 0.000 | 0.000 | 0.000 | 0.000 | 0.000 | 0.001 | 0.000 | 4.87 | 0.299 |
| 10.4 | 0.000 | 0.000 | 0.000 | 0.000 | 0.000 | 0.000 | 0.000 | 0.000 | 0.000 | 0.000 | 0.000 | 0.000 | 0.000 | 0.000 | 0.000 | 0.025 | 465 | 18 |
| 10.6 | 0.000 | 0.001 | 0.000 | 0.000 | 0.000 | 0.000 | 0.000 | 0.000 | 0.000 | 0.000 | 0.000 | 0.000 | 0.000 | 0.000 | 0.000 | 0.293 | 1270 | 49.3 |
| 10.8 | 0.001 | 0.002 | 0.000 | 0.000 | 0.000 | 0.000 | 0.000 | 0.000 | 0.000 | 0.000 | 0.000 | 0.000 | 0.000 | 0.000 | 0.000 | 0.848 | 2040 | 79 |
| 11.0 | 0.001 | 0.001 | 0.000 | 0.000 | 0.000 | 0.000 | 0.000 | 0.000 | 0.000 | 0.000 | 0.000 | 0.000 | 0.000 | 0.000 | 0.000 | 0.712 | 1980 | 76.6 |
| 11.2 | 0.000 | 0.000 | 0.000 | 0.000 | 0.000 | 0.000 | 0.000 | 0.000 | 0.000 | 0.000 | 0.000 | 0.000 | 0.000 | 0.000 | 0.000 | 0.283 | 1220 | 47.4 |
| 11.4 | 0.000 | 0.000 | 0.000 | 0.000 | 0.000 | 0.000 | 0.000 | 0.000 | 0.000 | 0.000 | 0.000 | 0.000 | 0.000 | 0.000 | 0.000 | 0.081 | 515 | 20 |
| 11.6 | 0.000 | 0.000 | 0.000 | 0.000 | 0.000 | 0.000 | 0.000 | 0.000 | 0.000 | 0.000 | 0.000 | 0.000 | 0.000 | 0.000 | 0.000 | 0.009 | 157 | 5.96 |
| 11.8 | 0.000 | 0.000 | 0.000 | 0.000 | 0.002 | 0.000 | 0.000 | 0.000 | 0.000 | 0.000 | 0.000 | 0.000 | 0.000 | 0.000 | 0.000 | 0.000 | 59.5 | 1.53 |
| 12.0 | 0.000 | 0.000 | 0.000 | 0.000 | 0.050 | 0.000 | 0.000 | 0.000 | 0.000 | 0.000 | 0.000 | 0.000 | 0.000 | 0.000 | 0.000 | 0.000 | 113 | 1.45 |
| 12.2 | 0.003 | 0.002 | 0.000 | 0.000 | 0.321 | 0.000 | 0.000 | 0.000 | 0.000 | 0.000 | 0.000 | 0.000 | 0.001 | 0.000 | 0.000 | 0.000 | 241 | 2.88 |
| 12.4 | 0.004 | 0.004 | 0.000 | 0.000 | 0.553 | 0.000 | 0.000 | 0.000 | 0.000 | 0.000 | 0.000 | 0.000 | 0.001 | 0.000 | 0.000 | 0.000 | 311 | 3.7 |
| 12.6 | 0.002 | 0.002 | 0.000 | 0.000 | 0.314 | 0.000 | 0.000 | 0.000 | 0.000 | 0.000 | 0.000 | 0.000 | 0.000 | 0.000 | 0.000 | 0.000 | 239 | 2.85 |
| 12.8 | 0.000 | 0.000 | 0.000 | 0.000 | 0.056 | 0.000 | 0.000 | 0.000 | 0.000 | 0.000 | 0.000 | 0.000 | 0.000 | 0.000 | 0.000 | 0.000 | 110 | 1.31 |
| 13.0 | 0.000 | 0.000 | 0.000 | 0.000 | 0.002 | 0.000 | 0.000 | 0.000 | 0.000 | 0.000 | 0.000 | 0.000 | 0.000 | 0.000 | 0.000 | 0.000 | 29.9 | 0.356 |
| 17.0 | 0.001 | 0.000 | 0.000 | 0.000 | 0.000 | 0.000 | 0.000 | 0.000 | 0.000 | 0.000 | 0.000 | 0.000 | 0.000 | 0.000 | 0.000 | 0.000 | 37.1 | 0.79 |
| 17.2 | 0.032 | 0.000 | 0.000 | 0.000 | 0.000 | 0.000 | 0.006 | 0.000 | 0.000 | 0.000 | 0.000 | 0.002 | 0.001 | 0.001 | 0.000 | 0.000 | 152 | 3.24 |
| 17.4 | 0.251 | 0.001 | 0.000 | 0.000 | 0.001 | 0.000 | 0.047 | 0.001 | 0.000 | 0.000 | 0.002 | 0.013 | 0.007 | 0.004 | 0.000 | 0.000 | 369 | 7.89 |
| 17.6 | 0.510 | 0.002 | 0.001 | 0.000 | 0.001 | 0.001 | 0.088 | 0.002 | 0.000 | 0.000 | 0.004 | 0.025 | 0.015 | 0.009 | 0.000 | 0.000 | 569 | 12.2 |
| 17.8 | 0.469 | 0.002 | 0.001 | 0.000 | 0.001 | 0.001 | 0.070 | 0.003 | 0.000 | 0.000 | 0.004 | 0.023 | 0.015 | 0.008 | 0.000 | 0.000 | 641 | 13.9 |
| 18.0 | 0.448 | 0.002 | 0.001 | 0.000 | 0.001 | 0.001 | 0.050 | 0.002 | 0.000 | 0.000 | 0.003 | 0.021 | 0.017 | 0.007 | 0.000 | 0.000 | 638 | 13.9 |
| 18.2 | 0.477 | 0.002 | 0.001 | 0.000 | 0.001 | 0.001 | 0.044 | 0.002 | 0.000 | 0.001 | 0.003 | 0.018 | 0.024 | 0.006 | 0.000 | 0.000 | 633 | 13.8 |
| 18.4 | 0.463 | 0.002 | 0.001 | 0.000 | 0.001 | 0.001 | 0.038 | 0.002 | 0.001 | 0.001 | 0.005 | 0.013 | 0.030 | 0.004 | 0.000 | 0.000 | 620 | 13.5 |
| 18.6 | 0.457 | 0.002 | 0.001 | 0.000 | 0.000 | 0.001 | 0.036 | 0.001 | 0.001 | 0.002 | 0.008 | 0.008 | 0.032 | 0.003 | 0.000 | 0.000 | 570 | 12.3 |
| 18.8 | 0.355 | 0.002 | 0.001 | 0.000 | 0.000 | 0.001 | 0.039 | 0.001 | 0.001 | 0.002 | 0.012 | 0.005 | 0.021 | 0.002 | 0.000 | 0.000 | 458 | 9.92 |
| 19.0 | 0.198 | 0.001 | 0.000 | 0.000 | 0.000 | 0.001 | 0.033 | 0.000 | 0.001 | 0.001 | 0.012 | 0.002 | 0.007 | 0.001 | 0.000 | 0.000 | 303 | 6.59 |
| 19.2 | 0.092 | 0.001 | 0.000 | 0.000 | 0.000 | 0.001 | 0.016 | 0.000 | 0.000 | 0.000 | 0.007 | 0.001 | 0.002 | 0.001 | 0.000 | 0.000 | 162 | 3.54 |
| 19.4 | 0.027 | 0.000 | 0.000 | 0.000 | 0.000 | 0.000 | 0.004 | 0.000 | 0.000 | 0.000 | 0.002 | 0.000 | 0.000 | 0.000 | 0.000 | 0.000 | 67.1 | 1.48 |
| 19.6 | 0.003 | 0.000 | 0.000 | 0.000 | 0.000 | 0.000 | 0.000 | 0.000 | 0.000 | 0.000 | 0.000 | 0.000 | 0.000 | 0.000 | 0.000 | 0.000 | 22.1 | 0.475 |
| 20.0 | 0.000 | 0.000 | 0.000 | 0.000 | 0.000 | 0.000 | 0.008 | 0.000 | 0.000 | 0.000 | 0.000 | 0.000 | 0.000 | 0.000 | 0.000 | 0.000 | 112 | 1.45 |
| 20.2 | 0.007 | 0.001 | 0.000 | 0.000 | 0.000 | 0.000 | 0.164 | 0.000 | 0.000 | 0.000 | 0.000 | 0.000 | 0.000 | 0.000 | 0.000 | 0.000 | 379 | 4.93 |
| 20.4 | 0.038 | 0.002 | 0.000 | 0.000 | 0.000 | 0.000 | 0.750 | 0.000 | 0.000 | 0.000 | 0.001 | 0.001 | 0.001 | 0.000 | 0.000 | 0.000 | 787 | 10.3 |
| 20.6 | 0.074 | 0.002 | 0.000 | 0.000 | 0.000 | 0.000 | 1.095 | 0.000 | 0.000 | 0.000 | 0.002 | 0.003 | 0.003 | 0.000 | 0.000 | 0.000 | 1060 | 14 |
| 20.8 | 0.092 | 0.002 | 0.000 | 0.000 | 0.000 | 0.000 | 0.907 | 0.000 | 0.000 | 0.000 | 0.003 | 0.003 | 0.003 | 0.000 | 0.000 | 0.000 | 997 | 13.4 |
| 21.0 | 0.075 | 0.001 | 0.000 | 0.000 | 0.000 | 0.000 | 0.538 | 0.000 | 0.000 | 0.000 | 0.003 | 0.002 | 0.002 | 0.000 | 0.000 | 0.000 | 676 | 9.2 |
| 21.2 | 0.023 | 0.000 | 0.000 | 0.000 | 0.000 | 0.000 | 0.142 | 0.000 | 0.000 | 0.000 | 0.001 | 0.001 | 0.000 | 0.000 | 0.000 | 0.000 | 320 | 4.41 |
| 21.4 | 0.002 | 0.000 | 0.000 | 0.000 | 0.000 | 0.000 | 0.010 | 0.000 | 0.000 | 0.000 | 0.000 | 0.000 | 0.000 | 0.000 | 0.000 | 0.000 | 98.8 | 1.37 |
| 22.4 | 0.000 | 0.000 | 0.011 | 0.000 | 0.000 | 0.000 | 0.000 | 0.000 | 0.000 | 0.000 | 0.000 | 0.000 | 0.000 | 0.000 | 0.000 | 0.000 | 27.3 | 0.181 |
| 22.6 | 0.001 | 0.000 | 0.152 | 0.000 | 0.000 | 0.000 | 0.000 | 0.000 | 0.000 | 0.000 | 0.000 | 0.000 | 0.000 | 0.000 | 0.000 | 0.000 | 68.8 | 0.457 |
| 22.8 | 0.001 | 0.000 | 0.370 | 0.000 | 0.000 | 0.000 | 0.000 | 0.000 | 0.000 | 0.000 | 0.000 | 0.000 | 0.000 | 0.000 | 0.000 | 0.000 | 93.8 | 0.623 |
| 23.0 | 0.001 | 0.000 | 0.156 | 0.000 | 0.000 | 0.000 | 0.000 | 0.000 | 0.000 | 0.000 | 0.000 | 0.000 | 0.000 | 0.000 | 0.000 | 0.000 | 69.4 | 0.46 |
| 23.2 | 0.000 | 0.000 | 0.012 | 0.000 | 0.000 | 0.000 | 0.000 | 0.000 | 0.000 | 0.000 | 0.000 | 0.000 | 0.000 | 0.000 | 0.000 | 0.000 | 27.8 | 0.184 |
| 29.2 | 0.000 | 0.000 | 0.000 | 0.013 | 0.000 | 0.000 | 0.000 | 0.000 | 0.000 | 0.000 | 0.000 | 0.000 | 0.000 | 0.000 | 0.000 | 0.000 | 82.4 | 3.28 |
| 29.4 | 0.000 | 0.000 | 0.000 | 0.106 | 0.000 | 0.000 | 0.000 | 0.000 | 0.000 | 0.000 | 0.000 | 0.000 | 0.000 | 0.000 | 0.000 | 0.000 | 190 | 7.56 |
| 29.6 | 0.000 | 0.000 | 0.000 | 0.202 | 0.000 | 0.000 | 0.000 | 0.000 | 0.000 | 0.000 | 0.000 | 0.000 | 0.000 | 0.000 | 0.000 | 0.000 | 253 | 10.1 |
| 29.8 | 0.000 | 0.000 | 0.000 | 0.112 | 0.000 | 0.000 | 0.000 | 0.000 | 0.000 | 0.000 | 0.000 | 0.000 | 0.000 | 0.000 | 0.000 | 0.000 | 195 | 7.76 |
| 30.0 | 0.000 | 0.000 | 0.000 | 0.015 | 0.000 | 0.000 | 0.000 | 0.000 | 0.000 | 0.000 | 0.000 | 0.000 | 0.000 | 0.000 | 0.000 | 0.000 | 86.8 | 3.45 |

The peaks at 1.5 keV are below. A peak's place in LAK is the energy that has the same share of the electrons above it.

| Phase | Binding energy (eV) | In LAK (eV) | Height (b/eV per atom) | Made of |
| --- | --- | --- | --- | --- |
| S98 | 5.4 ± 0.1 | 5.5 | 267 | Ta d 71% |
| S98 | 10.9 ± 0.2 | 11.1 | 2130 | Tl d 100% |
| S98 | 12.4 ± 0.3 | 12.7 | 311 | K p 98% |
| S98 | 17.9 ± 0.6 | 18.5 | 642 | O s 79%, Ca p 11% |
| S98 | 20.7 ± 0.4 | 21.1 | 1070 | Ca p 92% |
| S98 | 22.8 ± 0.4 | 23.2 | 93.8 | Na p 99% |
| S98 | 29.6 ± 0.6 | 30.2 | 253 | K s 100% |

### Ca4Ta2O9, a competing phase

In r²SCAN, on a 5×3×2 mesh, the highest filled level is at 4.6603 eV. The settings and the last cycles are below, and then, as a sample of VASP's projections, those of the highest filled band at the first k-point. The atoms are 36 O, 16 Ca, 8 Ta, in that order.

```
ENCUT = 500
ISMEAR = 0
SIGMA = 0.03
METAGGA = R2SCAN
LORBIT = 1
RWIGS = 0.85 1.45 1.45

       N       E                     dE             d eps       ncg     rms          rms(c)
DAV:   8    -0.101790111991E+04    0.25199E-04   -0.12478E-03 10280   0.117E-01    0.763E-02
DAV:   9    -0.101790106744E+04    0.52464E-04   -0.96798E-05  5472   0.795E-02
   1 F= -.10179011E+04 E0= -.10179011E+04  d E =-.415531E-69

band   240 # energy    4.66028524 # occ.  2.00000000
ion      s     py     pz     px    dxy    dyz    dz2    dxz  x2-y2  fy3x2   fxyz   fyz2    fz3   fxz2   fzx2    fx3    tot
    1  0.000  0.008  0.016  0.004  0.000  0.000  0.000  0.000  0.000  0.000  0.000  0.000  0.000  0.000  0.000  0.000  0.028
    2  0.000  0.008  0.006  0.007  0.000  0.000  0.000  0.000  0.000  0.000  0.000  0.000  0.000  0.000  0.000  0.000  0.021
    3  0.000  0.002  0.007  0.000  0.000  0.000  0.000  0.000  0.000  0.000  0.000  0.000  0.000  0.000  0.000  0.000  0.009
    4  0.000  0.031  0.007  0.009  0.000  0.000  0.000  0.000  0.000  0.000  0.000  0.000  0.000  0.000  0.000  0.000  0.046
    5  0.000  0.000  0.000  0.002  0.000  0.000  0.000  0.000  0.000  0.000  0.000  0.000  0.000  0.000  0.000  0.000  0.002
    6  0.000  0.013  0.016  0.000  0.000  0.000  0.000  0.000  0.000  0.000  0.000  0.000  0.000  0.000  0.000  0.000  0.029
    7  0.000  0.002  0.000  0.009  0.000  0.000  0.000  0.000  0.000  0.000  0.000  0.000  0.000  0.000  0.000  0.000  0.011
    8  0.000  0.001  0.000  0.003  0.000  0.000  0.000  0.000  0.000  0.000  0.000  0.000  0.000  0.000  0.000  0.000  0.003
    9  0.000  0.004  0.019  0.000  0.000  0.000  0.000  0.000  0.000  0.000  0.000  0.000  0.000  0.000  0.000  0.000  0.023
   10  0.000  0.004  0.019  0.000  0.000  0.000  0.000  0.000  0.000  0.000  0.000  0.000  0.000  0.000  0.000  0.000  0.023
   11  0.000  0.001  0.000  0.003  0.000  0.000  0.000  0.000  0.000  0.000  0.000  0.000  0.000  0.000  0.000  0.000  0.003
   12  0.000  0.002  0.000  0.009  0.000  0.000  0.000  0.000  0.000  0.000  0.000  0.000  0.000  0.000  0.000  0.000  0.011
   13  0.000  0.013  0.016  0.000  0.000  0.000  0.000  0.000  0.000  0.000  0.000  0.000  0.000  0.000  0.000  0.000  0.029
   14  0.000  0.000  0.000  0.002  0.000  0.000  0.000  0.000  0.000  0.000  0.000  0.000  0.000  0.000  0.000  0.000  0.002
   15  0.000  0.031  0.007  0.009  0.000  0.000  0.000  0.000  0.000  0.000  0.000  0.000  0.000  0.000  0.000  0.000  0.046
   16  0.000  0.002  0.007  0.000  0.000  0.000  0.000  0.000  0.000  0.000  0.000  0.000  0.000  0.000  0.000  0.000  0.009
   17  0.000  0.008  0.006  0.007  0.000  0.000  0.000  0.000  0.000  0.000  0.000  0.000  0.000  0.000  0.000  0.000  0.021
   18  0.000  0.008  0.016  0.004  0.000  0.000  0.000  0.000  0.000  0.000  0.000  0.000  0.000  0.000  0.000  0.000  0.028
   19  0.000  0.008  0.016  0.004  0.000  0.000  0.000  0.000  0.000  0.000  0.000  0.000  0.000  0.000  0.000  0.000  0.028
   20  0.000  0.008  0.006  0.007  0.000  0.000  0.000  0.000  0.000  0.000  0.000  0.000  0.000  0.000  0.000  0.000  0.021
   21  0.000  0.002  0.007  0.000  0.000  0.000  0.000  0.000  0.000  0.000  0.000  0.000  0.000  0.000  0.000  0.000  0.009
   22  0.000  0.031  0.007  0.009  0.000  0.000  0.000  0.000  0.000  0.000  0.000  0.000  0.000  0.000  0.000  0.000  0.046
   23  0.000  0.000  0.000  0.002  0.000  0.000  0.000  0.000  0.000  0.000  0.000  0.000  0.000  0.000  0.000  0.000  0.002
   24  0.000  0.013  0.016  0.000  0.000  0.000  0.000  0.000  0.000  0.000  0.000  0.000  0.000  0.000  0.000  0.000  0.029
   25  0.000  0.002  0.000  0.009  0.000  0.000  0.000  0.000  0.000  0.000  0.000  0.000  0.000  0.000  0.000  0.000  0.011
   26  0.000  0.001  0.000  0.003  0.000  0.000  0.000  0.000  0.000  0.000  0.000  0.000  0.000  0.000  0.000  0.000  0.003
   27  0.000  0.004  0.019  0.000  0.000  0.000  0.000  0.000  0.000  0.000  0.000  0.000  0.000  0.000  0.000  0.000  0.023
   28  0.000  0.004  0.019  0.000  0.000  0.000  0.000  0.000  0.000  0.000  0.000  0.000  0.000  0.000  0.000  0.000  0.023
   29  0.000  0.001  0.000  0.003  0.000  0.000  0.000  0.000  0.000  0.000  0.000  0.000  0.000  0.000  0.000  0.000  0.003
   30  0.000  0.002  0.000  0.009  0.000  0.000  0.000  0.000  0.000  0.000  0.000  0.000  0.000  0.000  0.000  0.000  0.011
   31  0.000  0.013  0.016  0.000  0.000  0.000  0.000  0.000  0.000  0.000  0.000  0.000  0.000  0.000  0.000  0.000  0.029
   32  0.000  0.000  0.000  0.002  0.000  0.000  0.000  0.000  0.000  0.000  0.000  0.000  0.000  0.000  0.000  0.000  0.002
   33  0.000  0.031  0.007  0.009  0.000  0.000  0.000  0.000  0.000  0.000  0.000  0.000  0.000  0.000  0.000  0.000  0.046
   34  0.000  0.002  0.007  0.000  0.000  0.000  0.000  0.000  0.000  0.000  0.000  0.000  0.000  0.000  0.000  0.000  0.009
   35  0.000  0.008  0.006  0.007  0.000  0.000  0.000  0.000  0.000  0.000  0.000  0.000  0.000  0.000  0.000  0.000  0.021
   36  0.000  0.008  0.016  0.004  0.000  0.000  0.000  0.000  0.000  0.000  0.000  0.000  0.000  0.000  0.000  0.000  0.028
   37  0.000  0.001  0.003  0.000  0.000  0.000  0.000  0.000  0.000  0.000  0.000  0.000  0.001  0.000  0.000  0.000  0.005
   38  0.000  0.000  0.002  0.000  0.000  0.000  0.000  0.000  0.000  0.000  0.000  0.000  0.000  0.000  0.000  0.000  0.003
   39  0.001  0.000  0.000  0.000  0.000  0.000  0.000  0.000  0.000  0.000  0.000  0.000  0.000  0.000  0.000  0.000  0.001
   40  0.000  0.000  0.001  0.000  0.000  0.000  0.001  0.001  0.000  0.000  0.000  0.000  0.000  0.000  0.000  0.000  0.002
   41  0.001  0.000  0.001  0.000  0.000  0.000  0.000  0.000  0.000  0.000  0.000  0.000  0.000  0.000  0.000  0.000  0.003
   42  0.001  0.000  0.001  0.000  0.000  0.000  0.000  0.000  0.000  0.000  0.000  0.000  0.000  0.000  0.000  0.000  0.003
   43  0.000  0.000  0.001  0.000  0.000  0.000  0.001  0.001  0.000  0.000  0.000  0.000  0.000  0.000  0.000  0.000  0.002
   44  0.001  0.000  0.000  0.000  0.000  0.000  0.000  0.000  0.000  0.000  0.000  0.000  0.000  0.000  0.000  0.000  0.001
   45  0.000  0.000  0.002  0.000  0.000  0.000  0.000  0.000  0.000  0.000  0.000  0.000  0.000  0.000  0.000  0.000  0.003
   46  0.001  0.000  0.000  0.000  0.000  0.000  0.000  0.000  0.000  0.000  0.000  0.000  0.000  0.000  0.000  0.000  0.001
   47  0.000  0.001  0.003  0.000  0.000  0.000  0.000  0.000  0.000  0.000  0.000  0.000  0.001  0.000  0.000  0.000  0.005
   48  0.000  0.000  0.001  0.000  0.000  0.000  0.001  0.001  0.000  0.000  0.000  0.000  0.000  0.000  0.000  0.000  0.002
   49  0.001  0.000  0.001  0.000  0.000  0.000  0.000  0.000  0.000  0.000  0.000  0.000  0.000  0.000  0.000  0.000  0.003
   50  0.001  0.000  0.001  0.000  0.000  0.000  0.000  0.000  0.000  0.000  0.000  0.000  0.000  0.000  0.000  0.000  0.003
   51  0.000  0.000  0.001  0.000  0.000  0.000  0.001  0.001  0.000  0.000  0.000  0.000  0.000  0.000  0.000  0.000  0.002
   52  0.001  0.000  0.000  0.000  0.000  0.000  0.000  0.000  0.000  0.000  0.000  0.000  0.000  0.000  0.000  0.000  0.001
   53  0.000  0.000  0.000  0.000  0.000  0.000  0.000  0.000  0.000  0.000  0.000  0.000  0.000  0.000  0.000  0.000  0.001
   54  0.000  0.000  0.001  0.000  0.000  0.000  0.000  0.000  0.000  0.000  0.000  0.000  0.000  0.000  0.000  0.000  0.002
   55  0.000  0.000  0.000  0.000  0.000  0.000  0.000  0.000  0.000  0.000  0.000  0.000  0.000  0.000  0.000  0.000  0.001
   56  0.000  0.000  0.001  0.000  0.000  0.000  0.000  0.000  0.000  0.000  0.000  0.000  0.000  0.000  0.000  0.000  0.002
   57  0.000  0.000  0.001  0.000  0.000  0.000  0.000  0.000  0.000  0.000  0.000  0.000  0.000  0.000  0.000  0.000  0.002
   58  0.000  0.000  0.000  0.000  0.000  0.000  0.000  0.000  0.000  0.000  0.000  0.000  0.000  0.000  0.000  0.000  0.001
   59  0.000  0.000  0.001  0.000  0.000  0.000  0.000  0.000  0.000  0.000  0.000  0.000  0.000  0.000  0.000  0.000  0.002
   60  0.000  0.000  0.000  0.000  0.000  0.000  0.000  0.000  0.000  0.000  0.000  0.000  0.000  0.000  0.000  0.000  0.001
tot    0.006  0.275  0.311  0.134  0.001  0.001  0.004  0.003  0.001  0.001  0.001  0.001  0.003  0.002  0.001  0.002  0.747
```

In LAK, on a 5×3×2 mesh, the highest filled level is at 4.8240 eV. The settings and the last cycles are below, and then, as a sample of VASP's projections, those of the highest filled band at the first k-point. The atoms are 36 O, 16 Ca, 8 Ta, in that order.

```
ENCUT = 500
ISMEAR = 0
SIGMA = 0.03
METAGGA = LAK
LORBIT = 1
RWIGS = 0.85 1.45 1.45

       N       E                     dE             d eps       ncg     rms          rms(c)
DAV:  10    -0.593498320277E+02    0.68709E-04   -0.60055E-05  5472   0.671E-02    0.296E-01
DAV:  11    -0.593497809077E+02    0.51120E-04   -0.56097E-05  5296   0.349E-02
   1 F= -.59349781E+02 E0= -.59349781E+02  d E =-.821110E-16

band   240 # energy    4.82396615 # occ.  2.00000000
ion      s     py     pz     px    dxy    dyz    dz2    dxz  x2-y2  fy3x2   fxyz   fyz2    fz3   fxz2   fzx2    fx3    tot
    1  0.000  0.008  0.016  0.004  0.000  0.000  0.000  0.000  0.000  0.000  0.000  0.000  0.000  0.000  0.000  0.000  0.028
    2  0.000  0.008  0.006  0.007  0.000  0.000  0.000  0.000  0.000  0.000  0.000  0.000  0.000  0.000  0.000  0.000  0.021
    3  0.000  0.002  0.007  0.000  0.000  0.000  0.000  0.000  0.000  0.000  0.000  0.000  0.000  0.000  0.000  0.000  0.009
    4  0.000  0.030  0.007  0.009  0.000  0.000  0.000  0.000  0.000  0.000  0.000  0.000  0.000  0.000  0.000  0.000  0.046
    5  0.000  0.000  0.000  0.002  0.000  0.000  0.000  0.000  0.000  0.000  0.000  0.000  0.000  0.000  0.000  0.000  0.002
    6  0.000  0.013  0.017  0.000  0.000  0.000  0.000  0.000  0.000  0.000  0.000  0.000  0.000  0.000  0.000  0.000  0.030
    7  0.000  0.002  0.000  0.009  0.000  0.000  0.000  0.000  0.000  0.000  0.000  0.000  0.000  0.000  0.000  0.000  0.010
    8  0.000  0.001  0.000  0.003  0.000  0.000  0.000  0.000  0.000  0.000  0.000  0.000  0.000  0.000  0.000  0.000  0.003
    9  0.000  0.004  0.019  0.000  0.000  0.000  0.000  0.000  0.000  0.000  0.000  0.000  0.000  0.000  0.000  0.000  0.023
   10  0.000  0.004  0.019  0.000  0.000  0.000  0.000  0.000  0.000  0.000  0.000  0.000  0.000  0.000  0.000  0.000  0.023
   11  0.000  0.001  0.000  0.003  0.000  0.000  0.000  0.000  0.000  0.000  0.000  0.000  0.000  0.000  0.000  0.000  0.003
   12  0.000  0.002  0.000  0.009  0.000  0.000  0.000  0.000  0.000  0.000  0.000  0.000  0.000  0.000  0.000  0.000  0.010
   13  0.000  0.013  0.017  0.000  0.000  0.000  0.000  0.000  0.000  0.000  0.000  0.000  0.000  0.000  0.000  0.000  0.030
   14  0.000  0.000  0.000  0.002  0.000  0.000  0.000  0.000  0.000  0.000  0.000  0.000  0.000  0.000  0.000  0.000  0.002
   15  0.000  0.030  0.007  0.009  0.000  0.000  0.000  0.000  0.000  0.000  0.000  0.000  0.000  0.000  0.000  0.000  0.046
   16  0.000  0.002  0.007  0.000  0.000  0.000  0.000  0.000  0.000  0.000  0.000  0.000  0.000  0.000  0.000  0.000  0.009
   17  0.000  0.008  0.006  0.007  0.000  0.000  0.000  0.000  0.000  0.000  0.000  0.000  0.000  0.000  0.000  0.000  0.021
   18  0.000  0.008  0.016  0.004  0.000  0.000  0.000  0.000  0.000  0.000  0.000  0.000  0.000  0.000  0.000  0.000  0.028
   19  0.000  0.008  0.016  0.004  0.000  0.000  0.000  0.000  0.000  0.000  0.000  0.000  0.000  0.000  0.000  0.000  0.028
   20  0.000  0.008  0.006  0.007  0.000  0.000  0.000  0.000  0.000  0.000  0.000  0.000  0.000  0.000  0.000  0.000  0.021
   21  0.000  0.002  0.007  0.000  0.000  0.000  0.000  0.000  0.000  0.000  0.000  0.000  0.000  0.000  0.000  0.000  0.009
   22  0.000  0.030  0.007  0.009  0.000  0.000  0.000  0.000  0.000  0.000  0.000  0.000  0.000  0.000  0.000  0.000  0.046
   23  0.000  0.000  0.000  0.002  0.000  0.000  0.000  0.000  0.000  0.000  0.000  0.000  0.000  0.000  0.000  0.000  0.002
   24  0.000  0.013  0.017  0.000  0.000  0.000  0.000  0.000  0.000  0.000  0.000  0.000  0.000  0.000  0.000  0.000  0.030
   25  0.000  0.002  0.000  0.009  0.000  0.000  0.000  0.000  0.000  0.000  0.000  0.000  0.000  0.000  0.000  0.000  0.010
   26  0.000  0.001  0.000  0.003  0.000  0.000  0.000  0.000  0.000  0.000  0.000  0.000  0.000  0.000  0.000  0.000  0.003
   27  0.000  0.004  0.019  0.000  0.000  0.000  0.000  0.000  0.000  0.000  0.000  0.000  0.000  0.000  0.000  0.000  0.023
   28  0.000  0.004  0.019  0.000  0.000  0.000  0.000  0.000  0.000  0.000  0.000  0.000  0.000  0.000  0.000  0.000  0.023
   29  0.000  0.001  0.000  0.003  0.000  0.000  0.000  0.000  0.000  0.000  0.000  0.000  0.000  0.000  0.000  0.000  0.003
   30  0.000  0.002  0.000  0.009  0.000  0.000  0.000  0.000  0.000  0.000  0.000  0.000  0.000  0.000  0.000  0.000  0.010
   31  0.000  0.013  0.017  0.000  0.000  0.000  0.000  0.000  0.000  0.000  0.000  0.000  0.000  0.000  0.000  0.000  0.030
   32  0.000  0.000  0.000  0.002  0.000  0.000  0.000  0.000  0.000  0.000  0.000  0.000  0.000  0.000  0.000  0.000  0.002
   33  0.000  0.030  0.007  0.009  0.000  0.000  0.000  0.000  0.000  0.000  0.000  0.000  0.000  0.000  0.000  0.000  0.046
   34  0.000  0.002  0.007  0.000  0.000  0.000  0.000  0.000  0.000  0.000  0.000  0.000  0.000  0.000  0.000  0.000  0.009
   35  0.000  0.008  0.006  0.007  0.000  0.000  0.000  0.000  0.000  0.000  0.000  0.000  0.000  0.000  0.000  0.000  0.021
   36  0.000  0.008  0.016  0.004  0.000  0.000  0.000  0.000  0.000  0.000  0.000  0.000  0.000  0.000  0.000  0.000  0.028
   37  0.000  0.001  0.003  0.000  0.000  0.000  0.000  0.000  0.000  0.000  0.000  0.000  0.001  0.000  0.000  0.000  0.005
   38  0.000  0.000  0.002  0.000  0.000  0.000  0.000  0.000  0.000  0.000  0.000  0.000  0.000  0.000  0.000  0.000  0.003
   39  0.001  0.000  0.000  0.000  0.000  0.000  0.000  0.000  0.000  0.000  0.000  0.000  0.000  0.000  0.000  0.000  0.001
   40  0.000  0.000  0.001  0.000  0.000  0.000  0.001  0.001  0.000  0.000  0.000  0.000  0.000  0.000  0.000  0.000  0.002
   41  0.001  0.000  0.001  0.000  0.000  0.000  0.000  0.000  0.000  0.000  0.000  0.000  0.000  0.000  0.000  0.000  0.003
   42  0.001  0.000  0.001  0.000  0.000  0.000  0.000  0.000  0.000  0.000  0.000  0.000  0.000  0.000  0.000  0.000  0.003
   43  0.000  0.000  0.001  0.000  0.000  0.000  0.001  0.001  0.000  0.000  0.000  0.000  0.000  0.000  0.000  0.000  0.002
   44  0.001  0.000  0.000  0.000  0.000  0.000  0.000  0.000  0.000  0.000  0.000  0.000  0.000  0.000  0.000  0.000  0.001
   45  0.000  0.000  0.002  0.000  0.000  0.000  0.000  0.000  0.000  0.000  0.000  0.000  0.000  0.000  0.000  0.000  0.003
   46  0.001  0.000  0.000  0.000  0.000  0.000  0.000  0.000  0.000  0.000  0.000  0.000  0.000  0.000  0.000  0.000  0.001
   47  0.000  0.001  0.003  0.000  0.000  0.000  0.000  0.000  0.000  0.000  0.000  0.000  0.001  0.000  0.000  0.000  0.005
   48  0.000  0.000  0.001  0.000  0.000  0.000  0.001  0.001  0.000  0.000  0.000  0.000  0.000  0.000  0.000  0.000  0.002
   49  0.001  0.000  0.001  0.000  0.000  0.000  0.000  0.000  0.000  0.000  0.000  0.000  0.000  0.000  0.000  0.000  0.003
   50  0.001  0.000  0.001  0.000  0.000  0.000  0.000  0.000  0.000  0.000  0.000  0.000  0.000  0.000  0.000  0.000  0.003
   51  0.000  0.000  0.001  0.000  0.000  0.000  0.001  0.001  0.000  0.000  0.000  0.000  0.000  0.000  0.000  0.000  0.002
   52  0.001  0.000  0.000  0.000  0.000  0.000  0.000  0.000  0.000  0.000  0.000  0.000  0.000  0.000  0.000  0.000  0.001
   53  0.000  0.000  0.000  0.000  0.000  0.000  0.000  0.000  0.000  0.000  0.000  0.000  0.000  0.000  0.000  0.000  0.001
   54  0.000  0.000  0.001  0.000  0.000  0.000  0.000  0.000  0.000  0.000  0.000  0.000  0.000  0.000  0.000  0.000  0.002
   55  0.000  0.000  0.000  0.000  0.000  0.000  0.000  0.000  0.000  0.000  0.000  0.000  0.000  0.000  0.000  0.000  0.001
   56  0.000  0.000  0.001  0.000  0.000  0.000  0.000  0.000  0.000  0.000  0.000  0.000  0.000  0.000  0.000  0.000  0.002
   57  0.000  0.000  0.001  0.000  0.000  0.000  0.000  0.000  0.000  0.000  0.000  0.000  0.000  0.000  0.000  0.000  0.002
   58  0.000  0.000  0.000  0.000  0.000  0.000  0.000  0.000  0.000  0.000  0.000  0.000  0.000  0.000  0.000  0.000  0.001
   59  0.000  0.000  0.001  0.000  0.000  0.000  0.000  0.000  0.000  0.000  0.000  0.000  0.000  0.000  0.000  0.000  0.002
   60  0.000  0.000  0.000  0.000  0.000  0.000  0.000  0.000  0.000  0.000  0.000  0.000  0.000  0.000  0.000  0.000  0.001
tot    0.006  0.272  0.311  0.134  0.001  0.001  0.004  0.003  0.001  0.001  0.001  0.001  0.003  0.002  0.001  0.002  0.745
```

The filled states of r²SCAN, per eV and atom, summed from VASP's projections with a Gaussian of standard deviation 0.15 eV, and the two spectra in barns per eV and atom, are below. Rows with next to no filled states are left out.

| Binding energy (eV) | O s | O p | Ca s | Ca p | Ca d | Ca f | Ta s | Ta p | Ta d | Ta f | At 1.5 keV | At 6 keV |
| --- | --- | --- | --- | --- | --- | --- | --- | --- | --- | --- | --- | --- |
| -0.4 | 0.000 | 0.002 | 0.000 | 0.000 | 0.000 | 0.000 | 0.000 | 0.000 | 0.000 | 0.000 | 5.58 | 0.083 |
| -0.2 | 0.000 | 0.065 | 0.000 | 0.001 | 0.001 | 0.001 | 0.000 | 0.000 | 0.000 | 0.001 | 22.4 | 0.345 |
| 0.0 | 0.000 | 0.422 | 0.002 | 0.008 | 0.010 | 0.003 | 0.000 | 0.004 | 0.002 | 0.009 | 56.1 | 0.907 |
| 0.2 | 0.000 | 0.893 | 0.004 | 0.014 | 0.028 | 0.007 | 0.001 | 0.010 | 0.006 | 0.023 | 93.1 | 1.61 |
| 0.4 | 0.001 | 0.967 | 0.004 | 0.015 | 0.038 | 0.007 | 0.001 | 0.014 | 0.008 | 0.030 | 113 | 2.13 |
| 0.6 | 0.001 | 0.795 | 0.004 | 0.013 | 0.035 | 0.005 | 0.001 | 0.014 | 0.010 | 0.027 | 113 | 2.36 |
| 0.8 | 0.001 | 0.634 | 0.004 | 0.011 | 0.028 | 0.004 | 0.001 | 0.015 | 0.010 | 0.022 | 105 | 2.46 |
| 1.0 | 0.001 | 0.511 | 0.004 | 0.010 | 0.023 | 0.003 | 0.001 | 0.016 | 0.011 | 0.017 | 98.5 | 2.6 |
| 1.2 | 0.002 | 0.449 | 0.004 | 0.009 | 0.022 | 0.003 | 0.002 | 0.018 | 0.012 | 0.014 | 99.7 | 2.93 |
| 1.4 | 0.003 | 0.421 | 0.004 | 0.010 | 0.021 | 0.002 | 0.003 | 0.020 | 0.014 | 0.011 | 111 | 3.57 |
| 1.6 | 0.004 | 0.474 | 0.005 | 0.012 | 0.024 | 0.003 | 0.006 | 0.030 | 0.020 | 0.010 | 130 | 4.46 |
| 1.8 | 0.004 | 0.465 | 0.005 | 0.012 | 0.024 | 0.003 | 0.008 | 0.034 | 0.026 | 0.008 | 151 | 5.26 |
| 2.0 | 0.004 | 0.380 | 0.003 | 0.011 | 0.020 | 0.002 | 0.010 | 0.025 | 0.041 | 0.005 | 178 | 6.07 |
| 2.2 | 0.005 | 0.416 | 0.003 | 0.012 | 0.022 | 0.002 | 0.014 | 0.021 | 0.077 | 0.005 | 220 | 7.23 |
| 2.4 | 0.006 | 0.491 | 0.005 | 0.013 | 0.028 | 0.002 | 0.013 | 0.021 | 0.114 | 0.006 | 259 | 8.2 |
| 2.6 | 0.005 | 0.476 | 0.008 | 0.014 | 0.026 | 0.001 | 0.010 | 0.017 | 0.120 | 0.005 | 262 | 8.11 |
| 2.8 | 0.003 | 0.381 | 0.008 | 0.012 | 0.020 | 0.001 | 0.006 | 0.011 | 0.100 | 0.003 | 228 | 6.9 |
| 3.0 | 0.002 | 0.266 | 0.007 | 0.009 | 0.013 | 0.000 | 0.003 | 0.006 | 0.075 | 0.002 | 183 | 5.38 |
| 3.2 | 0.001 | 0.198 | 0.006 | 0.007 | 0.008 | 0.000 | 0.002 | 0.002 | 0.062 | 0.001 | 154 | 4.46 |
| 3.4 | 0.001 | 0.196 | 0.005 | 0.008 | 0.007 | 0.000 | 0.002 | 0.001 | 0.066 | 0.000 | 163 | 4.75 |
| 3.6 | 0.002 | 0.233 | 0.007 | 0.007 | 0.007 | 0.000 | 0.006 | 0.001 | 0.085 | 0.000 | 219 | 6.67 |
| 3.8 | 0.005 | 0.391 | 0.007 | 0.007 | 0.010 | 0.001 | 0.026 | 0.005 | 0.157 | 0.000 | 295 | 9.44 |
| 4.0 | 0.007 | 0.494 | 0.007 | 0.007 | 0.012 | 0.001 | 0.049 | 0.008 | 0.189 | 0.000 | 299 | 9.88 |
| 4.2 | 0.003 | 0.203 | 0.004 | 0.003 | 0.005 | 0.000 | 0.023 | 0.003 | 0.074 | 0.000 | 194 | 6.53 |
| 4.4 | 0.000 | 0.021 | 0.000 | 0.000 | 0.001 | 0.000 | 0.002 | 0.000 | 0.008 | 0.000 | 75 | 2.56 |
| 4.6 | 0.000 | 0.000 | 0.000 | 0.000 | 0.000 | 0.000 | 0.000 | 0.000 | 0.000 | 0.000 | 16.9 | 0.579 |
| 15.4 | 0.002 | 0.000 | 0.000 | 0.001 | 0.000 | 0.000 | 0.000 | 0.000 | 0.000 | 0.000 | 53.5 | 1.11 |
| 15.6 | 0.051 | 0.000 | 0.000 | 0.015 | 0.000 | 0.000 | 0.000 | 0.003 | 0.001 | 0.001 | 203 | 4.22 |
| 15.8 | 0.314 | 0.001 | 0.000 | 0.086 | 0.001 | 0.001 | 0.002 | 0.016 | 0.007 | 0.006 | 471 | 9.8 |
| 16.0 | 0.580 | 0.003 | 0.001 | 0.149 | 0.003 | 0.001 | 0.003 | 0.029 | 0.015 | 0.010 | 715 | 15 |
| 16.2 | 0.586 | 0.002 | 0.002 | 0.118 | 0.004 | 0.001 | 0.004 | 0.027 | 0.017 | 0.009 | 798 | 16.8 |
| 16.4 | 0.573 | 0.002 | 0.003 | 0.082 | 0.005 | 0.000 | 0.005 | 0.023 | 0.020 | 0.008 | 741 | 15.7 |
| 16.6 | 0.414 | 0.001 | 0.002 | 0.053 | 0.004 | 0.000 | 0.005 | 0.013 | 0.019 | 0.005 | 641 | 13.6 |
| 16.8 | 0.377 | 0.001 | 0.001 | 0.056 | 0.002 | 0.000 | 0.006 | 0.005 | 0.026 | 0.001 | 595 | 12.5 |
| 17.0 | 0.499 | 0.002 | 0.001 | 0.079 | 0.003 | 0.000 | 0.012 | 0.003 | 0.035 | 0.001 | 558 | 11.6 |
| 17.2 | 0.305 | 0.001 | 0.001 | 0.055 | 0.002 | 0.000 | 0.012 | 0.002 | 0.016 | 0.000 | 415 | 8.67 |
| 17.4 | 0.102 | 0.000 | 0.001 | 0.022 | 0.000 | 0.000 | 0.006 | 0.001 | 0.003 | 0.000 | 221 | 4.64 |
| 17.6 | 0.033 | 0.000 | 0.001 | 0.007 | 0.000 | 0.000 | 0.003 | 0.000 | 0.000 | 0.000 | 87.3 | 1.86 |
| 17.8 | 0.008 | 0.000 | 0.000 | 0.001 | 0.000 | 0.000 | 0.001 | 0.000 | 0.000 | 0.000 | 31.5 | 0.647 |
| 18.0 | 0.001 | 0.000 | 0.000 | 0.000 | 0.000 | 0.000 | 0.000 | 0.000 | 0.000 | 0.000 | 40.5 | 0.59 |
| 18.2 | 0.001 | 0.000 | 0.000 | 0.024 | 0.000 | 0.000 | 0.000 | 0.000 | 0.000 | 0.000 | 160 | 2.09 |
| 18.4 | 0.019 | 0.001 | 0.000 | 0.294 | 0.000 | 0.000 | 0.000 | 0.000 | 0.001 | 0.000 | 423 | 5.53 |
| 18.6 | 0.059 | 0.002 | 0.000 | 0.801 | 0.000 | 0.000 | 0.001 | 0.001 | 0.002 | 0.000 | 664 | 8.68 |
| 18.8 | 0.044 | 0.001 | 0.000 | 0.540 | 0.000 | 0.000 | 0.001 | 0.001 | 0.001 | 0.000 | 736 | 9.57 |
| 19.0 | 0.015 | 0.001 | 0.000 | 0.430 | 0.000 | 0.000 | 0.000 | 0.000 | 0.000 | 0.000 | 904 | 11.6 |
| 19.2 | 0.041 | 0.002 | 0.000 | 1.283 | 0.000 | 0.000 | 0.000 | 0.001 | 0.001 | 0.000 | 1320 | 17.1 |
| 19.4 | 0.098 | 0.001 | 0.000 | 1.649 | 0.000 | 0.000 | 0.002 | 0.003 | 0.002 | 0.000 | 1590 | 20.8 |
| 19.6 | 0.126 | 0.001 | 0.000 | 1.279 | 0.000 | 0.000 | 0.004 | 0.003 | 0.003 | 0.000 | 1360 | 18 |
| 19.8 | 0.069 | 0.000 | 0.000 | 0.529 | 0.000 | 0.000 | 0.003 | 0.001 | 0.001 | 0.000 | 799 | 10.7 |
| 20.0 | 0.011 | 0.000 | 0.000 | 0.074 | 0.000 | 0.000 | 0.000 | 0.000 | 0.000 | 0.000 | 308 | 4.18 |
| 20.2 | 0.000 | 0.000 | 0.000 | 0.002 | 0.000 | 0.000 | 0.000 | 0.000 | 0.000 | 0.000 | 74 | 1.01 |
| 34.0 | 0.000 | 0.000 | 0.000 | 0.000 | 0.000 | 0.000 | 0.000 | 0.012 | 0.000 | 0.000 | 6.72 | 0.443 |

The peaks at 1.5 keV are below. A peak's place in LAK is the energy that has the same share of the electrons above it.

| Phase | Binding energy (eV) | In LAK (eV) | Height (b/eV per atom) | Made of |
| --- | --- | --- | --- | --- |
| Ca4Ta2O9 | 2.5 ± <0.1 | 2.5 | 266 | Ta d 66%, O p 14% |
| Ca4Ta2O9 | 3.9 ± <0.1 | 3.9 | 312 | Ta d 75% |
| Ca4Ta2O9 | 16.2 ± 0.5 | 16.7 | 798 | O s 76%, Ca p 16% |
| Ca4Ta2O9 | 19.4 ± 0.3 | 19.7 | 1590 | Ca p 94% |

### KTaO3, a competing phase

In r²SCAN, on a 7×7×7 mesh, the highest filled level is at 4.6476 eV. The settings and the last cycles are below, and then, as a sample of VASP's projections, those of the highest filled band at the first k-point. The atoms are 3 O, 1 K, 1 Ta, in that order.

```
ENCUT = 500
ISMEAR = 0
SIGMA = 0.03
METAGGA = R2SCAN
LORBIT = 1
RWIGS = 0.85 1.45 1.45

       N       E                     dE             d eps       ncg     rms          rms(c)
DAV:   5    -0.922808133459E+02    0.10587E-03   -0.54530E-04  3740   0.202E-01    0.937E-02
DAV:   6    -0.922808091053E+02    0.42406E-05   -0.16320E-05  3160   0.458E-02
   1 F= -.92280809E+02 E0= -.92280809E+02  d E =-.372162E-57

band    20 # energy    4.06073254 # occ.  2.00000000
ion      s     py     pz     px    dxy    dyz    dz2    dxz  x2-y2  fy3x2   fxyz   fyz2    fz3   fxz2   fzx2    fx3    tot
    1  0.000  0.002  0.236  0.005  0.000  0.000  0.000  0.000  0.000  0.000  0.000  0.000  0.000  0.000  0.000  0.000  0.243
    2  0.000  0.008  0.236  0.000  0.000  0.000  0.000  0.000  0.000  0.000  0.000  0.000  0.000  0.000  0.000  0.000  0.244
    3  0.000  0.002  0.236  0.005  0.000  0.000  0.000  0.000  0.000  0.000  0.000  0.000  0.000  0.000  0.000  0.000  0.243
    4  0.000  0.000  0.010  0.000  0.000  0.000  0.000  0.000  0.000  0.000  0.000  0.000  0.000  0.000  0.000  0.000  0.010
    5  0.000  0.000  0.026  0.000  0.000  0.000  0.000  0.000  0.000  0.043  0.000  0.000  0.034  0.000  0.000  0.000  0.103
tot    0.000  0.011  0.743  0.011  0.000  0.000  0.000  0.000  0.000  0.043  0.000  0.000  0.034  0.000  0.000  0.000  0.842
```

In LAK, on a 7×7×7 mesh, the highest filled level is at 4.8167 eV. The settings and the last cycles are below, and then, as a sample of VASP's projections, those of the highest filled band at the first k-point. The atoms are 3 O, 1 K, 1 Ta, in that order.

```
ENCUT = 500
ISMEAR = 0
SIGMA = 0.03
METAGGA = LAK
LORBIT = 1
RWIGS = 0.85 1.45 1.45

       N       E                     dE             d eps       ncg     rms          rms(c)
DAV:   7     0.155284987474E+02   -0.12678E-04   -0.32782E-05  3388   0.490E-02    0.120E-01
DAV:   8     0.155284996133E+02    0.86582E-06   -0.10090E-05  3340   0.282E-02
   1 F= 0.15528500E+02 E0= 0.15528500E+02  d E =-.354974E-12

band    20 # energy    4.18944911 # occ.  2.00000000
ion      s     py     pz     px    dxy    dyz    dz2    dxz  x2-y2  fy3x2   fxyz   fyz2    fz3   fxz2   fzx2    fx3    tot
    1  0.000  0.000  0.235  0.004  0.000  0.000  0.000  0.000  0.000  0.000  0.000  0.000  0.000  0.000  0.000  0.000  0.239
    2  0.000  0.008  0.238  0.000  0.000  0.000  0.000  0.000  0.000  0.000  0.000  0.000  0.000  0.000  0.000  0.000  0.247
    3  0.000  0.000  0.235  0.004  0.000  0.000  0.000  0.000  0.000  0.000  0.000  0.000  0.000  0.000  0.000  0.000  0.239
    4  0.000  0.000  0.010  0.000  0.000  0.000  0.000  0.000  0.000  0.000  0.000  0.000  0.000  0.000  0.000  0.000  0.011
    5  0.000  0.000  0.023  0.000  0.000  0.000  0.000  0.000  0.000  0.043  0.000  0.000  0.034  0.000  0.000  0.000  0.100
tot    0.000  0.009  0.741  0.008  0.000  0.000  0.000  0.000  0.000  0.043  0.000  0.000  0.034  0.000  0.000  0.000  0.835
```

The filled states of r²SCAN, per eV and atom, summed from VASP's projections with a Gaussian of standard deviation 0.15 eV, and the two spectra in barns per eV and atom, are below. Rows with next to no filled states are left out.

| Binding energy (eV) | O s | O p | K s | K p | K d | Ta s | Ta p | Ta d | Ta f | At 1.5 keV | At 6 keV |
| --- | --- | --- | --- | --- | --- | --- | --- | --- | --- | --- | --- |
| -0.4 | 0.000 | 0.003 | 0.000 | 0.000 | 0.000 | 0.000 | 0.000 | 0.000 | 0.000 | 2.4 | 0.0142 |
| -0.2 | 0.000 | 0.055 | 0.000 | 0.000 | 0.000 | 0.000 | 0.000 | 0.000 | 0.000 | 8.1 | 0.0529 |
| 0.0 | 0.000 | 0.209 | 0.000 | 0.000 | 0.001 | 0.000 | 0.000 | 0.000 | 0.001 | 18.1 | 0.139 |
| 0.2 | 0.000 | 0.328 | 0.000 | 0.001 | 0.002 | 0.000 | 0.001 | 0.001 | 0.003 | 30.4 | 0.29 |
| 0.4 | 0.001 | 0.470 | 0.000 | 0.001 | 0.003 | 0.000 | 0.002 | 0.002 | 0.007 | 43 | 0.541 |
| 0.6 | 0.001 | 0.392 | 0.000 | 0.002 | 0.003 | 0.000 | 0.004 | 0.003 | 0.013 | 62.1 | 1.04 |
| 0.8 | 0.002 | 0.621 | 0.000 | 0.005 | 0.005 | 0.000 | 0.009 | 0.013 | 0.030 | 95.4 | 1.87 |
| 1.0 | 0.005 | 1.010 | 0.001 | 0.011 | 0.010 | 0.001 | 0.014 | 0.028 | 0.050 | 122 | 2.61 |
| 1.2 | 0.004 | 0.677 | 0.001 | 0.009 | 0.006 | 0.001 | 0.013 | 0.021 | 0.036 | 118 | 2.76 |
| 1.4 | 0.002 | 0.412 | 0.001 | 0.007 | 0.003 | 0.001 | 0.016 | 0.013 | 0.023 | 98.1 | 2.61 |
| 1.6 | 0.002 | 0.326 | 0.002 | 0.005 | 0.003 | 0.002 | 0.015 | 0.013 | 0.018 | 87.6 | 2.59 |
| 1.8 | 0.002 | 0.270 | 0.002 | 0.003 | 0.003 | 0.004 | 0.010 | 0.029 | 0.015 | 89.3 | 2.78 |
| 2.0 | 0.001 | 0.201 | 0.001 | 0.002 | 0.002 | 0.003 | 0.008 | 0.031 | 0.010 | 105 | 3.51 |
| 2.2 | 0.001 | 0.233 | 0.000 | 0.002 | 0.003 | 0.004 | 0.022 | 0.035 | 0.009 | 153 | 5.5 |
| 2.4 | 0.003 | 0.478 | 0.000 | 0.008 | 0.005 | 0.008 | 0.053 | 0.079 | 0.016 | 228 | 8.32 |
| 2.6 | 0.002 | 0.532 | 0.001 | 0.010 | 0.007 | 0.006 | 0.053 | 0.107 | 0.013 | 286 | 10.3 |
| 2.8 | 0.002 | 0.488 | 0.000 | 0.011 | 0.007 | 0.006 | 0.055 | 0.107 | 0.011 | 311 | 11 |
| 3.0 | 0.002 | 0.529 | 0.001 | 0.019 | 0.006 | 0.005 | 0.052 | 0.130 | 0.009 | 304 | 10.3 |
| 3.2 | 0.001 | 0.381 | 0.002 | 0.016 | 0.005 | 0.003 | 0.022 | 0.111 | 0.005 | 257 | 8.23 |
| 3.4 | 0.001 | 0.230 | 0.003 | 0.012 | 0.002 | 0.002 | 0.004 | 0.079 | 0.004 | 197 | 5.87 |
| 3.6 | 0.001 | 0.183 | 0.002 | 0.014 | 0.002 | 0.002 | 0.001 | 0.069 | 0.003 | 166 | 4.79 |
| 3.8 | 0.001 | 0.169 | 0.003 | 0.011 | 0.001 | 0.002 | 0.001 | 0.067 | 0.002 | 192 | 5.89 |
| 4.0 | 0.003 | 0.289 | 0.004 | 0.009 | 0.002 | 0.014 | 0.013 | 0.111 | 0.005 | 277 | 9.33 |
| 4.2 | 0.007 | 0.528 | 0.003 | 0.006 | 0.002 | 0.044 | 0.045 | 0.199 | 0.012 | 337 | 11.9 |
| 4.4 | 0.004 | 0.339 | 0.002 | 0.003 | 0.001 | 0.028 | 0.030 | 0.130 | 0.007 | 266 | 9.61 |
| 4.6 | 0.001 | 0.047 | 0.000 | 0.000 | 0.000 | 0.003 | 0.003 | 0.018 | 0.001 | 127 | 4.58 |
| 4.8 | 0.000 | 0.002 | 0.000 | 0.000 | 0.000 | 0.000 | 0.000 | 0.001 | 0.000 | 60.4 | 2.14 |
| 5.0 | 0.000 | 0.026 | 0.000 | 0.000 | 0.000 | 0.004 | 0.000 | 0.015 | 0.000 | 121 | 4.2 |
| 5.2 | 0.001 | 0.263 | 0.000 | 0.001 | 0.000 | 0.040 | 0.004 | 0.145 | 0.001 | 257 | 8.97 |
| 5.4 | 0.002 | 0.446 | 0.000 | 0.001 | 0.001 | 0.071 | 0.006 | 0.242 | 0.002 | 307 | 10.8 |
| 5.6 | 0.001 | 0.129 | 0.000 | 0.000 | 0.000 | 0.021 | 0.002 | 0.069 | 0.001 | 199 | 6.98 |
| 5.8 | 0.000 | 0.006 | 0.000 | 0.000 | 0.000 | 0.001 | 0.000 | 0.003 | 0.000 | 69.6 | 2.45 |
| 10.6 | 0.000 | 0.000 | 0.000 | 0.027 | 0.000 | 0.000 | 0.000 | 0.000 | 0.000 | 233 | 2.77 |
| 10.8 | 0.005 | 0.002 | 0.000 | 0.529 | 0.000 | 0.000 | 0.000 | 0.001 | 0.000 | 725 | 8.6 |
| 11.0 | 0.019 | 0.010 | 0.000 | 2.206 | 0.000 | 0.000 | 0.000 | 0.003 | 0.001 | 1270 | 15.1 |
| 11.2 | 0.016 | 0.013 | 0.000 | 2.113 | 0.000 | 0.000 | 0.000 | 0.004 | 0.001 | 1260 | 14.9 |
| 11.4 | 0.003 | 0.005 | 0.000 | 0.533 | 0.000 | 0.000 | 0.000 | 0.002 | 0.000 | 715 | 8.48 |
| 11.6 | 0.000 | 0.000 | 0.000 | 0.040 | 0.000 | 0.000 | 0.000 | 0.000 | 0.000 | 234 | 2.78 |
| 11.8 | 0.000 | 0.000 | 0.000 | 0.001 | 0.000 | 0.000 | 0.000 | 0.000 | 0.000 | 44.5 | 0.529 |
| 16.4 | 0.001 | 0.000 | 0.000 | 0.000 | 0.000 | 0.000 | 0.000 | 0.000 | 0.000 | 49.2 | 1.18 |
| 16.6 | 0.047 | 0.000 | 0.000 | 0.000 | 0.000 | 0.000 | 0.004 | 0.000 | 0.001 | 199 | 4.77 |
| 16.8 | 0.410 | 0.000 | 0.000 | 0.003 | 0.000 | 0.001 | 0.034 | 0.004 | 0.011 | 464 | 11.1 |
| 17.0 | 0.683 | 0.001 | 0.001 | 0.005 | 0.001 | 0.001 | 0.054 | 0.010 | 0.018 | 683 | 16.2 |
| 17.2 | 0.580 | 0.001 | 0.000 | 0.003 | 0.000 | 0.002 | 0.033 | 0.029 | 0.011 | 756 | 17.7 |
| 17.4 | 0.622 | 0.001 | 0.000 | 0.003 | 0.001 | 0.005 | 0.027 | 0.043 | 0.009 | 738 | 17 |
| 17.6 | 0.504 | 0.001 | 0.000 | 0.002 | 0.000 | 0.005 | 0.012 | 0.050 | 0.004 | 675 | 15.4 |
| 17.8 | 0.461 | 0.001 | 0.000 | 0.002 | 0.000 | 0.010 | 0.006 | 0.047 | 0.002 | 596 | 13.6 |
| 18.0 | 0.398 | 0.001 | 0.000 | 0.004 | 0.000 | 0.022 | 0.005 | 0.026 | 0.002 | 511 | 11.8 |
| 18.2 | 0.358 | 0.000 | 0.001 | 0.004 | 0.000 | 0.027 | 0.003 | 0.015 | 0.001 | 397 | 9.33 |
| 18.4 | 0.187 | 0.000 | 0.001 | 0.002 | 0.000 | 0.017 | 0.001 | 0.006 | 0.000 | 245 | 5.81 |
| 18.6 | 0.036 | 0.000 | 0.000 | 0.000 | 0.000 | 0.003 | 0.000 | 0.001 | 0.000 | 104 | 2.49 |
| 18.8 | 0.002 | 0.000 | 0.000 | 0.000 | 0.000 | 0.000 | 0.000 | 0.000 | 0.000 | 28 | 0.674 |
| 27.8 | 0.000 | 0.000 | 0.005 | 0.000 | 0.000 | 0.000 | 0.000 | 0.000 | 0.000 | 174 | 6.93 |
| 28.0 | 0.000 | 0.000 | 0.151 | 0.000 | 0.000 | 0.000 | 0.000 | 0.000 | 0.000 | 583 | 23.2 |
| 28.2 | 0.000 | 0.000 | 0.828 | 0.000 | 0.000 | 0.000 | 0.000 | 0.000 | 0.000 | 1050 | 41.9 |
| 28.4 | 0.000 | 0.000 | 0.776 | 0.000 | 0.000 | 0.000 | 0.000 | 0.000 | 0.000 | 1030 | 41 |
| 28.6 | 0.000 | 0.000 | 0.124 | 0.000 | 0.000 | 0.000 | 0.000 | 0.000 | 0.000 | 544 | 21.6 |
| 28.8 | 0.000 | 0.000 | 0.003 | 0.000 | 0.000 | 0.000 | 0.000 | 0.000 | 0.000 | 156 | 6.19 |

The peaks at 1.5 keV are below. A peak's place in LAK is the energy that has the same share of the electrons above it.

| Phase | Binding energy (eV) | In LAK (eV) | Height (b/eV per atom) | Made of |
| --- | --- | --- | --- | --- |
| KTaO3 | 1.1 ± <0.1 | 1.1 | 124 | O p 48%, Ta d 27%, Ta p 14% |
| KTaO3 | 2.9 ± <0.1 | 2.9 | 312 | Ta d 60%, Ta p 21%, O p 13% |
| KTaO3 | 4.2 ± <0.1 | 4.2 | 337 | Ta d 68%, Ta p 11% |
| KTaO3 | 5.4 ± <0.1 | 5.4 | 307 | Ta d 78%, Ta s 13% |
| KTaO3 | 11.1 ± 0.3 | 11.4 | 1360 | K p 98% |
| KTaO3 | 17.2 ± 0.5 | 17.7 | 756 | O s 87% |
| KTaO3 | 28.3 ± 0.6 | 28.9 | 1120 | K s 100% |

### NaTaO3, a competing phase

In r²SCAN, on a 5×5×4 mesh, the highest filled level is at 3.5444 eV. The settings and the last cycles are below, and then, as a sample of VASP's projections, those of the highest filled band at the first k-point. The atoms are 12 O, 4 Na, 4 Ta, in that order.

```
ENCUT = 500
ISMEAR = 0
SIGMA = 0.03
METAGGA = R2SCAN
LORBIT = 1
RWIGS = 0.85 1.45 1.45

       N       E                     dE             d eps       ncg     rms          rms(c)
DAV:   6    -0.348970522275E+03   -0.72444E-04   -0.77577E-05  5176   0.516E-02    0.810E-02
DAV:   7    -0.348970530594E+03   -0.83195E-05   -0.13672E-05  3356   0.343E-02
   1 F= -.34897053E+03 E0= -.34897053E+03  d E =-.123317E-14

band    76 # energy    3.54439034 # occ.  2.00000000
ion      s     py     pz     px    dxy    dyz    dz2    dxz  x2-y2  fy3x2   fxyz   fyz2    fz3   fxz2   fzx2    fx3    tot
    1  0.000  0.003  0.084  0.000  0.000  0.000  0.000  0.000  0.000  0.000  0.000  0.000  0.000  0.000  0.000  0.000  0.087
    2  0.000  0.002  0.084  0.000  0.000  0.000  0.000  0.000  0.000  0.000  0.000  0.000  0.000  0.000  0.000  0.000  0.086
    3  0.000  0.002  0.084  0.000  0.000  0.000  0.000  0.000  0.000  0.000  0.000  0.000  0.000  0.000  0.000  0.000  0.086
    4  0.000  0.003  0.084  0.000  0.000  0.000  0.000  0.000  0.000  0.000  0.000  0.000  0.000  0.000  0.000  0.000  0.087
    5  0.000  0.000  0.000  0.047  0.000  0.000  0.000  0.000  0.000  0.000  0.000  0.000  0.000  0.000  0.000  0.000  0.047
    6  0.000  0.000  0.000  0.046  0.000  0.000  0.000  0.000  0.000  0.000  0.000  0.000  0.000  0.000  0.000  0.000  0.046
    7  0.000  0.000  0.000  0.046  0.000  0.000  0.000  0.000  0.000  0.000  0.000  0.000  0.000  0.000  0.000  0.000  0.046
    8  0.000  0.000  0.000  0.047  0.000  0.000  0.000  0.000  0.000  0.000  0.000  0.000  0.000  0.000  0.000  0.000  0.047
    9  0.000  0.000  0.000  0.047  0.000  0.000  0.000  0.000  0.000  0.000  0.000  0.000  0.000  0.000  0.000  0.000  0.047
   10  0.000  0.000  0.000  0.046  0.000  0.000  0.000  0.000  0.000  0.000  0.000  0.000  0.000  0.000  0.000  0.000  0.046
   11  0.000  0.000  0.000  0.046  0.000  0.000  0.000  0.000  0.000  0.000  0.000  0.000  0.000  0.000  0.000  0.000  0.046
   12  0.000  0.000  0.000  0.047  0.000  0.000  0.000  0.000  0.000  0.000  0.000  0.000  0.000  0.000  0.000  0.000  0.047
   13  0.001  0.000  0.000  0.000  0.000  0.002  0.000  0.000  0.000  0.000  0.000  0.000  0.001  0.000  0.000  0.000  0.004
   14  0.001  0.000  0.000  0.000  0.000  0.002  0.000  0.000  0.000  0.000  0.000  0.000  0.001  0.000  0.000  0.000  0.004
   15  0.001  0.000  0.000  0.000  0.000  0.002  0.000  0.000  0.000  0.000  0.000  0.000  0.001  0.000  0.000  0.000  0.004
   16  0.001  0.000  0.000  0.000  0.000  0.002  0.000  0.000  0.000  0.000  0.000  0.000  0.001  0.000  0.000  0.000  0.004
   17  0.000  0.000  0.000  0.000  0.000  0.002  0.000  0.000  0.000  0.000  0.000  0.000  0.000  0.000  0.000  0.000  0.003
   18  0.000  0.000  0.000  0.000  0.000  0.002  0.000  0.000  0.000  0.000  0.000  0.000  0.000  0.000  0.000  0.000  0.003
   19  0.000  0.000  0.000  0.000  0.000  0.002  0.000  0.000  0.000  0.000  0.000  0.000  0.000  0.000  0.000  0.000  0.003
   20  0.000  0.000  0.000  0.000  0.000  0.002  0.000  0.000  0.000  0.000  0.000  0.000  0.000  0.000  0.000  0.000  0.003
tot    0.003  0.011  0.336  0.370  0.000  0.017  0.003  0.001  0.001  0.001  0.000  0.000  0.003  0.000  0.000  0.000  0.747
```

In LAK, on a 5×5×4 mesh, the highest filled level is at 3.6982 eV. The settings and the last cycles are below, and then, as a sample of VASP's projections, those of the highest filled band at the first k-point. The atoms are 12 O, 4 Na, 4 Ta, in that order.

```
ENCUT = 500
ISMEAR = 0
SIGMA = 0.03
METAGGA = LAK
LORBIT = 1
RWIGS = 0.85 1.45 1.45

       N       E                     dE             d eps       ncg     rms          rms(c)
DAV:   9     0.602567596627E+02    0.65641E-04   -0.58592E-06  3056   0.218E-02    0.769E-02
DAV:  10     0.602567686515E+02    0.89888E-05   -0.19121E-06  3024   0.101E-02
   1 F= 0.60256769E+02 E0= 0.60256769E+02  d E =-.169475E-17

band    76 # energy    3.69819154 # occ.  2.00000000
ion      s     py     pz     px    dxy    dyz    dz2    dxz  x2-y2  fy3x2   fxyz   fyz2    fz3   fxz2   fzx2    fx3    tot
    1  0.000  0.003  0.084  0.000  0.000  0.000  0.000  0.000  0.000  0.000  0.000  0.000  0.000  0.000  0.000  0.000  0.087
    2  0.000  0.003  0.084  0.000  0.000  0.000  0.000  0.000  0.000  0.000  0.000  0.000  0.000  0.000  0.000  0.000  0.086
    3  0.000  0.003  0.084  0.000  0.000  0.000  0.000  0.000  0.000  0.000  0.000  0.000  0.000  0.000  0.000  0.000  0.086
    4  0.000  0.003  0.084  0.000  0.000  0.000  0.000  0.000  0.000  0.000  0.000  0.000  0.000  0.000  0.000  0.000  0.087
    5  0.000  0.000  0.000  0.046  0.000  0.000  0.000  0.000  0.000  0.000  0.000  0.000  0.000  0.000  0.000  0.000  0.046
    6  0.000  0.000  0.000  0.046  0.000  0.000  0.000  0.000  0.000  0.000  0.000  0.000  0.000  0.000  0.000  0.000  0.046
    7  0.000  0.000  0.000  0.046  0.000  0.000  0.000  0.000  0.000  0.000  0.000  0.000  0.000  0.000  0.000  0.000  0.046
    8  0.000  0.000  0.000  0.046  0.000  0.000  0.000  0.000  0.000  0.000  0.000  0.000  0.000  0.000  0.000  0.000  0.046
    9  0.000  0.000  0.000  0.046  0.000  0.000  0.000  0.000  0.000  0.000  0.000  0.000  0.000  0.000  0.000  0.000  0.046
   10  0.000  0.000  0.000  0.046  0.000  0.000  0.000  0.000  0.000  0.000  0.000  0.000  0.000  0.000  0.000  0.000  0.046
   11  0.000  0.000  0.000  0.046  0.000  0.000  0.000  0.000  0.000  0.000  0.000  0.000  0.000  0.000  0.000  0.000  0.046
   12  0.000  0.000  0.000  0.046  0.000  0.000  0.000  0.000  0.000  0.000  0.000  0.000  0.000  0.000  0.000  0.000  0.046
   13  0.001  0.000  0.000  0.000  0.000  0.002  0.000  0.000  0.000  0.000  0.000  0.000  0.001  0.000  0.000  0.000  0.004
   14  0.001  0.000  0.000  0.000  0.000  0.002  0.000  0.000  0.000  0.000  0.000  0.000  0.001  0.000  0.000  0.000  0.004
   15  0.001  0.000  0.000  0.000  0.000  0.002  0.000  0.000  0.000  0.000  0.000  0.000  0.001  0.000  0.000  0.000  0.004
   16  0.001  0.000  0.000  0.000  0.000  0.002  0.000  0.000  0.000  0.000  0.000  0.000  0.001  0.000  0.000  0.000  0.004
   17  0.000  0.000  0.000  0.000  0.000  0.002  0.000  0.000  0.000  0.000  0.000  0.000  0.000  0.000  0.000  0.000  0.003
   18  0.000  0.000  0.000  0.000  0.000  0.002  0.000  0.000  0.000  0.000  0.000  0.000  0.000  0.000  0.000  0.000  0.003
   19  0.000  0.000  0.000  0.000  0.000  0.002  0.000  0.000  0.000  0.000  0.000  0.000  0.000  0.000  0.000  0.000  0.003
   20  0.000  0.000  0.000  0.000  0.000  0.002  0.000  0.000  0.000  0.000  0.000  0.000  0.000  0.000  0.000  0.000  0.003
tot    0.003  0.011  0.336  0.368  0.000  0.017  0.003  0.001  0.001  0.001  0.000  0.000  0.003  0.000  0.000  0.000  0.745
```

The filled states of r²SCAN, per eV and atom, summed from VASP's projections with a Gaussian of standard deviation 0.15 eV, and the two spectra in barns per eV and atom, are below. Rows with next to no filled states are left out.

| Binding energy (eV) | O s | O p | Na s | Na p | Na d | Ta s | Ta p | Ta d | Ta f | At 1.5 keV | At 6 keV |
| --- | --- | --- | --- | --- | --- | --- | --- | --- | --- | --- | --- |
| -0.4 | 0.000 | 0.002 | 0.000 | 0.000 | 0.000 | 0.000 | 0.000 | 0.000 | 0.000 | 3.77 | 0.0566 |
| -0.2 | 0.000 | 0.054 | 0.000 | 0.000 | 0.001 | 0.000 | 0.000 | 0.000 | 0.000 | 14.5 | 0.228 |
| 0.0 | 0.000 | 0.305 | 0.001 | 0.002 | 0.003 | 0.001 | 0.002 | 0.002 | 0.003 | 35.6 | 0.594 |
| 0.2 | 0.001 | 0.575 | 0.002 | 0.004 | 0.005 | 0.001 | 0.006 | 0.005 | 0.011 | 61.7 | 1.12 |
| 0.4 | 0.001 | 0.675 | 0.003 | 0.005 | 0.006 | 0.001 | 0.010 | 0.009 | 0.024 | 85.9 | 1.73 |
| 0.6 | 0.002 | 0.741 | 0.002 | 0.006 | 0.007 | 0.000 | 0.012 | 0.018 | 0.036 | 106 | 2.36 |
| 0.8 | 0.003 | 0.695 | 0.002 | 0.007 | 0.007 | 0.001 | 0.014 | 0.026 | 0.037 | 118 | 2.89 |
| 1.0 | 0.003 | 0.600 | 0.003 | 0.007 | 0.006 | 0.002 | 0.017 | 0.030 | 0.033 | 119 | 3.2 |
| 1.2 | 0.003 | 0.473 | 0.003 | 0.006 | 0.004 | 0.002 | 0.017 | 0.027 | 0.026 | 111 | 3.21 |
| 1.4 | 0.003 | 0.340 | 0.003 | 0.005 | 0.003 | 0.002 | 0.014 | 0.023 | 0.018 | 103 | 3.22 |
| 1.6 | 0.003 | 0.318 | 0.003 | 0.004 | 0.003 | 0.003 | 0.020 | 0.024 | 0.017 | 108 | 3.69 |
| 1.8 | 0.003 | 0.321 | 0.002 | 0.003 | 0.003 | 0.004 | 0.029 | 0.031 | 0.017 | 125 | 4.56 |
| 2.0 | 0.002 | 0.305 | 0.002 | 0.003 | 0.004 | 0.003 | 0.031 | 0.041 | 0.012 | 152 | 5.63 |
| 2.2 | 0.003 | 0.370 | 0.002 | 0.005 | 0.005 | 0.004 | 0.037 | 0.063 | 0.011 | 185 | 6.79 |
| 2.4 | 0.003 | 0.415 | 0.001 | 0.007 | 0.005 | 0.006 | 0.041 | 0.078 | 0.010 | 211 | 7.61 |
| 2.6 | 0.003 | 0.375 | 0.002 | 0.008 | 0.004 | 0.005 | 0.035 | 0.079 | 0.009 | 221 | 7.82 |
| 2.8 | 0.003 | 0.367 | 0.003 | 0.008 | 0.004 | 0.006 | 0.029 | 0.090 | 0.008 | 223 | 7.73 |
| 3.0 | 0.004 | 0.334 | 0.003 | 0.007 | 0.003 | 0.008 | 0.024 | 0.091 | 0.008 | 221 | 7.56 |
| 3.2 | 0.004 | 0.300 | 0.004 | 0.006 | 0.002 | 0.009 | 0.023 | 0.085 | 0.008 | 219 | 7.43 |
| 3.4 | 0.004 | 0.311 | 0.004 | 0.007 | 0.002 | 0.010 | 0.020 | 0.096 | 0.007 | 221 | 7.43 |
| 3.6 | 0.004 | 0.304 | 0.006 | 0.006 | 0.002 | 0.012 | 0.017 | 0.100 | 0.006 | 222 | 7.41 |
| 3.8 | 0.003 | 0.263 | 0.006 | 0.005 | 0.002 | 0.011 | 0.014 | 0.091 | 0.005 | 225 | 7.52 |
| 4.0 | 0.003 | 0.283 | 0.006 | 0.006 | 0.002 | 0.016 | 0.015 | 0.105 | 0.004 | 240 | 8.03 |
| 4.2 | 0.003 | 0.342 | 0.007 | 0.006 | 0.002 | 0.020 | 0.018 | 0.137 | 0.005 | 239 | 7.97 |
| 4.4 | 0.001 | 0.202 | 0.007 | 0.004 | 0.001 | 0.010 | 0.008 | 0.084 | 0.002 | 204 | 6.86 |
| 4.6 | 0.001 | 0.131 | 0.003 | 0.001 | 0.001 | 0.016 | 0.003 | 0.055 | 0.001 | 198 | 6.85 |
| 4.8 | 0.002 | 0.266 | 0.001 | 0.001 | 0.001 | 0.040 | 0.008 | 0.128 | 0.002 | 248 | 8.69 |
| 5.0 | 0.002 | 0.297 | 0.000 | 0.001 | 0.001 | 0.039 | 0.007 | 0.161 | 0.002 | 278 | 9.65 |
| 5.2 | 0.001 | 0.223 | 0.000 | 0.000 | 0.000 | 0.031 | 0.002 | 0.130 | 0.000 | 235 | 8.04 |
| 5.4 | 0.000 | 0.116 | 0.000 | 0.000 | 0.000 | 0.016 | 0.000 | 0.070 | 0.000 | 143 | 4.85 |
| 5.6 | 0.000 | 0.015 | 0.000 | 0.000 | 0.000 | 0.002 | 0.000 | 0.009 | 0.000 | 58 | 1.96 |
| 5.8 | 0.000 | 0.000 | 0.000 | 0.000 | 0.000 | 0.000 | 0.000 | 0.000 | 0.000 | 14.3 | 0.479 |
| 16.2 | 0.008 | 0.000 | 0.000 | 0.000 | 0.000 | 0.000 | 0.001 | 0.000 | 0.000 | 86.4 | 2.09 |
| 16.4 | 0.131 | 0.000 | 0.000 | 0.001 | 0.000 | 0.000 | 0.012 | 0.001 | 0.004 | 277 | 6.68 |
| 16.6 | 0.530 | 0.000 | 0.001 | 0.004 | 0.001 | 0.001 | 0.045 | 0.006 | 0.016 | 538 | 12.9 |
| 16.8 | 0.667 | 0.001 | 0.001 | 0.005 | 0.001 | 0.002 | 0.052 | 0.016 | 0.018 | 692 | 16.5 |
| 17.0 | 0.511 | 0.001 | 0.001 | 0.004 | 0.001 | 0.003 | 0.031 | 0.026 | 0.010 | 696 | 16.4 |
| 17.2 | 0.502 | 0.001 | 0.001 | 0.004 | 0.001 | 0.005 | 0.021 | 0.040 | 0.007 | 671 | 15.5 |
| 17.4 | 0.522 | 0.001 | 0.001 | 0.004 | 0.001 | 0.007 | 0.013 | 0.053 | 0.005 | 661 | 15.1 |
| 17.6 | 0.499 | 0.001 | 0.001 | 0.004 | 0.001 | 0.013 | 0.007 | 0.052 | 0.002 | 621 | 14.2 |
| 17.8 | 0.426 | 0.001 | 0.001 | 0.006 | 0.001 | 0.023 | 0.004 | 0.033 | 0.001 | 523 | 12.1 |
| 18.0 | 0.309 | 0.001 | 0.001 | 0.006 | 0.001 | 0.024 | 0.003 | 0.015 | 0.001 | 376 | 8.84 |
| 18.2 | 0.145 | 0.000 | 0.001 | 0.003 | 0.000 | 0.014 | 0.001 | 0.004 | 0.000 | 216 | 5.15 |
| 18.4 | 0.044 | 0.000 | 0.000 | 0.001 | 0.000 | 0.005 | 0.000 | 0.001 | 0.000 | 93.6 | 2.27 |
| 18.6 | 0.007 | 0.000 | 0.000 | 0.000 | 0.000 | 0.001 | 0.000 | 0.000 | 0.000 | 29.7 | 0.726 |
| 21.2 | 0.000 | 0.000 | 0.000 | 0.035 | 0.000 | 0.000 | 0.000 | 0.000 | 0.000 | 163 | 1.08 |
| 21.4 | 0.002 | 0.000 | 0.000 | 0.767 | 0.000 | 0.000 | 0.000 | 0.000 | 0.000 | 482 | 3.18 |
| 21.6 | 0.008 | 0.000 | 0.000 | 2.932 | 0.000 | 0.000 | 0.000 | 0.000 | 0.000 | 771 | 5.08 |
| 21.8 | 0.006 | 0.000 | 0.000 | 1.941 | 0.000 | 0.000 | 0.000 | 0.000 | 0.000 | 667 | 4.4 |
| 22.0 | 0.001 | 0.000 | 0.000 | 0.222 | 0.000 | 0.000 | 0.000 | 0.000 | 0.000 | 313 | 2.07 |
| 22.2 | 0.000 | 0.000 | 0.000 | 0.004 | 0.000 | 0.000 | 0.000 | 0.000 | 0.000 | 79.5 | 0.525 |

The peaks at 1.5 keV are below. A peak's place in LAK is the energy that has the same share of the electrons above it.

| Phase | Binding energy (eV) | In LAK (eV) | Height (b/eV per atom) | Made of |
| --- | --- | --- | --- | --- |
| NaTaO3 | 0.9 ± <0.1 | 0.9 | 120 | O p 43%, Ta d 35%, Ta p 17% |
| NaTaO3 | 4.1 ± <0.1 | 4.1 | 244 | Ta d 74% |
| NaTaO3 | 5.0 ± <0.1 | 5.0 | 278 | Ta d 78%, Ta s 11% |
| NaTaO3 | 16.9 ± 0.5 | 17.4 | 705 | O s 87% |
| NaTaO3 | 21.7 ± 0.3 | 22.0 | 774 | Na p 99% |

### Tl2O, a competing phase

In r²SCAN, on a 9×9×2 mesh, the highest filled level is at 1.8720 eV. The settings and the last cycles are below, and then, as a sample of VASP's projections, those of the highest filled band at the first k-point. The atoms are 2 O, 4 Tl, in that order.

```
ENCUT = 500
ISMEAR = 0
SIGMA = 0.03
METAGGA = R2SCAN
LORBIT = 1
RWIGS = 0.85 1.45

       N       E                     dE             d eps       ncg     rms          rms(c)
DAV:   7    -0.228369173208E+03   -0.60828E-05   -0.45509E-05  5136   0.512E-02    0.398E-03
DAV:   8    -0.228369176427E+03   -0.32189E-05   -0.32200E-06  2832   0.307E-02
   1 F= -.22836918E+03 E0= -.22836918E+03  d E =-.334402E-55

band    36 # energy    1.87008792 # occ.  2.00000000
ion      s     py     pz     px    dxy    dyz    dz2    dxz  x2-y2  fy3x2   fxyz   fyz2    fz3   fxz2   fzx2    fx3    tot
    1  0.000  0.000  0.256  0.000  0.000  0.000  0.000  0.000  0.000  0.000  0.000  0.000  0.000  0.000  0.000  0.000  0.256
    2  0.000  0.000  0.256  0.000  0.000  0.000  0.000  0.000  0.000  0.000  0.000  0.000  0.000  0.000  0.000  0.000  0.256
    3  0.037  0.000  0.010  0.000  0.000  0.000  0.000  0.000  0.000  0.002  0.000  0.000  0.002  0.000  0.000  0.000  0.051
    4  0.037  0.000  0.010  0.000  0.000  0.000  0.000  0.000  0.000  0.002  0.000  0.000  0.002  0.000  0.000  0.000  0.051
    5  0.037  0.000  0.011  0.000  0.000  0.000  0.000  0.000  0.000  0.002  0.000  0.000  0.002  0.000  0.000  0.000  0.051
    6  0.037  0.000  0.011  0.000  0.000  0.000  0.000  0.000  0.000  0.002  0.000  0.000  0.002  0.000  0.000  0.000  0.051
tot    0.147  0.000  0.554  0.000  0.000  0.000  0.000  0.000  0.000  0.006  0.000  0.000  0.007  0.000  0.000  0.000  0.715
```

In LAK, on a 9×9×2 mesh, the highest filled level is at 2.1560 eV. The settings and the last cycles are below, and then, as a sample of VASP's projections, those of the highest filled band at the first k-point. The atoms are 2 O, 4 Tl, in that order.

```
ENCUT = 500
ISMEAR = 0
SIGMA = 0.03
METAGGA = LAK
LORBIT = 1
RWIGS = 0.85 1.45

       N       E                     dE             d eps       ncg     rms          rms(c)
DAV:   7     0.209344778434E+03    0.32814E-04   -0.22139E-05  4040   0.622E-02    0.426E-03
DAV:   8     0.209344776653E+03   -0.17814E-05   -0.55132E-06  2824   0.499E-02
   1 F= 0.20934478E+03 E0= 0.20934478E+03  d E =-.903163E-89

band    36 # energy    2.15598955 # occ.  2.00000000
ion      s     py     pz     px    dxy    dyz    dz2    dxz  x2-y2  fy3x2   fxyz   fyz2    fz3   fxz2   fzx2    fx3    tot
    1  0.000  0.000  0.257  0.000  0.000  0.000  0.000  0.000  0.000  0.000  0.000  0.000  0.000  0.000  0.000  0.000  0.257
    2  0.000  0.000  0.257  0.000  0.000  0.000  0.000  0.000  0.000  0.000  0.000  0.000  0.000  0.000  0.000  0.000  0.257
    3  0.036  0.000  0.010  0.000  0.000  0.000  0.000  0.000  0.000  0.002  0.000  0.000  0.002  0.000  0.000  0.000  0.050
    4  0.036  0.000  0.010  0.000  0.000  0.000  0.000  0.000  0.000  0.002  0.000  0.000  0.002  0.000  0.000  0.000  0.050
    5  0.036  0.000  0.011  0.000  0.000  0.000  0.000  0.000  0.000  0.001  0.000  0.000  0.002  0.000  0.000  0.000  0.050
    6  0.036  0.000  0.011  0.000  0.000  0.000  0.000  0.000  0.000  0.001  0.000  0.000  0.002  0.000  0.000  0.000  0.050
tot    0.144  0.000  0.556  0.000  0.000  0.000  0.000  0.000  0.000  0.006  0.000  0.000  0.007  0.000  0.000  0.000  0.714
```

The filled states of r²SCAN, per eV and atom, summed from VASP's projections with a Gaussian of standard deviation 0.15 eV, and the two spectra in barns per eV and atom, are below. Rows with next to no filled states are left out.

| Binding energy (eV) | O s | O p | Tl s | Tl p | Tl d | Tl f | At 1.5 keV | At 6 keV |
| --- | --- | --- | --- | --- | --- | --- | --- | --- |
| -0.4 | 0.000 | 0.001 | 0.000 | 0.000 | 0.000 | 0.000 | 7.83 | 0.505 |
| -0.2 | 0.000 | 0.019 | 0.009 | 0.003 | 0.000 | 0.000 | 30.5 | 1.97 |
| 0.0 | 0.000 | 0.087 | 0.048 | 0.013 | 0.002 | 0.002 | 78.6 | 5.08 |
| 0.2 | 0.001 | 0.174 | 0.113 | 0.030 | 0.005 | 0.002 | 143 | 9.22 |
| 0.4 | 0.002 | 0.253 | 0.161 | 0.045 | 0.009 | 0.003 | 193 | 12.3 |
| 0.6 | 0.002 | 0.267 | 0.156 | 0.048 | 0.010 | 0.003 | 201 | 12.7 |
| 0.8 | 0.002 | 0.190 | 0.106 | 0.037 | 0.008 | 0.002 | 179 | 11.1 |
| 1.0 | 0.001 | 0.162 | 0.083 | 0.032 | 0.009 | 0.002 | 170 | 10.2 |
| 1.2 | 0.001 | 0.243 | 0.096 | 0.042 | 0.015 | 0.003 | 195 | 10.9 |
| 1.4 | 0.001 | 0.415 | 0.089 | 0.053 | 0.026 | 0.005 | 237 | 12.3 |
| 1.6 | 0.001 | 0.583 | 0.082 | 0.066 | 0.037 | 0.007 | 262 | 12.8 |
| 1.8 | 0.001 | 0.563 | 0.045 | 0.061 | 0.036 | 0.007 | 245 | 11.4 |
| 2.0 | 0.001 | 0.408 | 0.028 | 0.051 | 0.026 | 0.005 | 201 | 9.4 |
| 2.2 | 0.001 | 0.243 | 0.038 | 0.045 | 0.016 | 0.002 | 165 | 8.1 |
| 2.4 | 0.001 | 0.231 | 0.045 | 0.044 | 0.017 | 0.002 | 148 | 7.52 |
| 2.6 | 0.001 | 0.209 | 0.035 | 0.041 | 0.017 | 0.002 | 132 | 6.7 |
| 2.8 | 0.000 | 0.171 | 0.015 | 0.039 | 0.014 | 0.001 | 106 | 5.38 |
| 3.0 | 0.000 | 0.108 | 0.011 | 0.027 | 0.009 | 0.001 | 78 | 4.11 |
| 3.2 | 0.000 | 0.036 | 0.028 | 0.009 | 0.003 | 0.000 | 61.3 | 3.65 |
| 3.4 | 0.001 | 0.024 | 0.059 | 0.005 | 0.003 | 0.000 | 59.7 | 3.94 |
| 3.6 | 0.001 | 0.020 | 0.054 | 0.005 | 0.003 | 0.000 | 66.7 | 4.54 |
| 3.8 | 0.000 | 0.026 | 0.056 | 0.004 | 0.003 | 0.000 | 89.6 | 6.07 |
| 4.0 | 0.001 | 0.065 | 0.134 | 0.010 | 0.008 | 0.001 | 123 | 8.3 |
| 4.2 | 0.001 | 0.063 | 0.140 | 0.010 | 0.009 | 0.001 | 133 | 8.98 |
| 4.4 | 0.000 | 0.036 | 0.082 | 0.007 | 0.005 | 0.000 | 121 | 8.19 |
| 4.6 | 0.000 | 0.047 | 0.102 | 0.010 | 0.007 | 0.001 | 121 | 8.12 |
| 4.8 | 0.001 | 0.047 | 0.110 | 0.010 | 0.007 | 0.001 | 142 | 9.46 |
| 5.0 | 0.003 | 0.048 | 0.123 | 0.009 | 0.009 | 0.001 | 204 | 13.3 |
| 5.2 | 0.014 | 0.103 | 0.267 | 0.014 | 0.021 | 0.001 | 311 | 19.9 |
| 5.4 | 0.021 | 0.139 | 0.367 | 0.017 | 0.033 | 0.002 | 400 | 25.4 |
| 5.6 | 0.016 | 0.139 | 0.358 | 0.016 | 0.038 | 0.001 | 403 | 25.4 |
| 5.8 | 0.011 | 0.085 | 0.252 | 0.011 | 0.026 | 0.001 | 325 | 20.5 |
| 6.0 | 0.008 | 0.040 | 0.173 | 0.007 | 0.015 | 0.000 | 222 | 14.2 |
| 6.2 | 0.006 | 0.016 | 0.094 | 0.003 | 0.007 | 0.000 | 142 | 9.23 |
| 6.4 | 0.005 | 0.010 | 0.077 | 0.003 | 0.005 | 0.000 | 100 | 6.62 |
| 6.6 | 0.004 | 0.011 | 0.080 | 0.003 | 0.004 | 0.000 | 81.2 | 5.42 |
| 6.8 | 0.002 | 0.009 | 0.056 | 0.002 | 0.004 | 0.000 | 65.1 | 4.37 |
| 7.0 | 0.001 | 0.007 | 0.043 | 0.001 | 0.003 | 0.000 | 48.5 | 3.24 |
| 7.2 | 0.000 | 0.005 | 0.029 | 0.001 | 0.002 | 0.000 | 32 | 2.13 |
| 7.4 | 0.000 | 0.002 | 0.010 | 0.000 | 0.001 | 0.000 | 16.4 | 1.09 |
| 7.6 | 0.000 | 0.000 | 0.001 | 0.000 | 0.000 | 0.000 | 5.82 | 0.386 |
| 9.8 | 0.000 | 0.000 | 0.000 | 0.000 | 0.007 | 0.000 | 895 | 34.6 |
| 10.0 | 0.004 | 0.000 | 0.000 | 0.000 | 0.253 | 0.000 | 4240 | 164 |
| 10.2 | 0.022 | 0.002 | 0.001 | 0.001 | 2.534 | 0.000 | 12200 | 471 |
| 10.4 | 0.028 | 0.010 | 0.004 | 0.002 | 7.763 | 0.000 | 22000 | 852 |
| 10.6 | 0.013 | 0.028 | 0.008 | 0.004 | 9.303 | 0.000 | 26600 | 1030 |
| 10.8 | 0.003 | 0.040 | 0.014 | 0.004 | 7.629 | 0.000 | 22600 | 875 |
| 11.0 | 0.001 | 0.018 | 0.009 | 0.002 | 3.409 | 0.000 | 13400 | 520 |
| 11.2 | 0.000 | 0.002 | 0.002 | 0.000 | 0.479 | 0.000 | 5240 | 203 |
| 11.4 | 0.000 | 0.000 | 0.000 | 0.000 | 0.017 | 0.000 | 1270 | 49.2 |
| 17.2 | 0.001 | 0.000 | 0.000 | 0.000 | 0.000 | 0.000 | 58.5 | 1.31 |
| 17.4 | 0.046 | 0.000 | 0.000 | 0.001 | 0.002 | 0.000 | 256 | 5.73 |
| 17.6 | 0.495 | 0.000 | 0.004 | 0.006 | 0.020 | 0.001 | 626 | 14 |
| 17.8 | 1.093 | 0.000 | 0.014 | 0.013 | 0.038 | 0.003 | 859 | 19.2 |
| 18.0 | 0.594 | 0.000 | 0.013 | 0.007 | 0.015 | 0.001 | 671 | 14.9 |
| 18.2 | 0.092 | 0.000 | 0.003 | 0.001 | 0.001 | 0.000 | 301 | 6.68 |
| 18.4 | 0.004 | 0.000 | 0.000 | 0.000 | 0.000 | 0.000 | 78.1 | 1.73 |

The peaks at 1.5 keV are below. A peak's place in LAK is the energy that has the same share of the electrons above it.

| Phase | Binding energy (eV) | In LAK (eV) | Height (b/eV per atom) | Made of |
| --- | --- | --- | --- | --- |
| Tl2O | 0.5 ± <0.1 | 0.5 | 203 | Tl s 57%, Tl p 18%, Tl d 15% |
| Tl2O | 1.6 ± <0.1 | 1.6 | 262 | Tl d 42%, Tl s 22%, Tl p 20%, O p 16% |
| Tl2O | 5.5 ± 0.1 | 5.4 | 414 | Tl s 64%, Tl d 26% |
| Tl2O | 10.6 ± 0.2 | 10.8 | 26600 | Tl d 100% |
| Tl2O | 17.8 ± 0.4 | 18.2 | 859 | O s 89% |

### Cu2O, a competing phase

In r²SCAN, on a 7×7×7 mesh, the highest filled level is at 3.7343 eV. The settings and the last cycles are below, and then, as a sample of VASP's projections, those of the highest filled band at the first k-point. The atoms are 2 O, 4 Cu, in that order.

```
ENCUT = 500
ISMEAR = 0
SIGMA = 0.03
METAGGA = R2SCAN
LORBIT = 1
RWIGS = 0.85 1.32

       N       E                     dE             d eps       ncg     rms          rms(c)
DAV:   8    -0.584201172794E+02   -0.77200E-05   -0.48331E-05  1920   0.126E-01    0.947E-03
DAV:   9    -0.584201185002E+02   -0.12207E-05   -0.14024E-05  1480   0.445E-02
   1 F= -.58420119E+02 E0= -.58420119E+02  d E =-.917024E-22

band    28 # energy    3.73434867 # occ.  2.00000000
ion      s     py     pz     px    dxy    dyz    dz2    dxz  x2-y2  fy3x2   fxyz   fyz2    fz3   fxz2   fzx2    fx3    tot
    1  0.000  0.053  0.000  0.009  0.000  0.000  0.000  0.000  0.000  0.000  0.000  0.000  0.000  0.000  0.000  0.000  0.062
    2  0.000  0.053  0.000  0.009  0.000  0.000  0.000  0.000  0.000  0.000  0.000  0.000  0.000  0.000  0.000  0.000  0.062
    3  0.008  0.000  0.000  0.000  0.009  0.005  0.006  0.025  0.091  0.000  0.000  0.000  0.000  0.000  0.000  0.000  0.144
    4  0.042  0.000  0.000  0.000  0.044  0.055  0.030  0.074  0.018  0.000  0.000  0.000  0.000  0.000  0.000  0.000  0.264
    5  0.042  0.000  0.000  0.000  0.044  0.055  0.030  0.074  0.018  0.000  0.000  0.000  0.000  0.000  0.000  0.000  0.264
    6  0.008  0.000  0.000  0.000  0.009  0.005  0.006  0.025  0.091  0.000  0.000  0.000  0.000  0.000  0.000  0.000  0.144
tot    0.101  0.107  0.000  0.017  0.105  0.120  0.073  0.198  0.219  0.000  0.000  0.000  0.000  0.000  0.000  0.000  0.940
```

In LAK, on a 7×7×7 mesh, the highest filled level is at 4.1441 eV. The settings and the last cycles are below, and then, as a sample of VASP's projections, those of the highest filled band at the first k-point. The atoms are 2 O, 4 Cu, in that order.

```
ENCUT = 500
ISMEAR = 0
SIGMA = 0.03
METAGGA = LAK
LORBIT = 1
RWIGS = 0.85 1.32

       N       E                     dE             d eps       ncg     rms          rms(c)
DAV:   9     0.323217354320E+02    0.72353E-05   -0.79988E-06  1232   0.458E-02    0.749E-03
DAV:  10     0.323217366845E+02    0.12525E-05   -0.18806E-06  1200   0.238E-02
   1 F= 0.32321737E+02 E0= 0.32321737E+02  d E =-.526307E-17

band    28 # energy    4.14407263 # occ.  2.00000000
ion      s     py     pz     px    dxy    dyz    dz2    dxz  x2-y2  fy3x2   fxyz   fyz2    fz3   fxz2   fzx2    fx3    tot
    1  0.000  0.054  0.000  0.005  0.000  0.000  0.000  0.000  0.000  0.000  0.000  0.000  0.000  0.000  0.000  0.000  0.059
    2  0.000  0.054  0.000  0.005  0.000  0.000  0.000  0.000  0.000  0.000  0.000  0.000  0.000  0.000  0.000  0.000  0.059
    3  0.023  0.000  0.000  0.000  0.026  0.027  0.016  0.047  0.057  0.000  0.000  0.000  0.000  0.000  0.000  0.000  0.195
    4  0.028  0.000  0.000  0.000  0.032  0.035  0.019  0.055  0.047  0.000  0.000  0.000  0.000  0.000  0.000  0.000  0.215
    5  0.028  0.000  0.000  0.000  0.032  0.035  0.019  0.055  0.047  0.000  0.000  0.000  0.000  0.000  0.000  0.000  0.215
    6  0.023  0.000  0.000  0.000  0.026  0.027  0.016  0.047  0.057  0.000  0.000  0.000  0.000  0.000  0.000  0.000  0.195
tot    0.103  0.109  0.000  0.009  0.115  0.122  0.069  0.203  0.208  0.000  0.000  0.000  0.000  0.000  0.000  0.000  0.938
```

The filled states of r²SCAN, per eV and atom, summed from VASP's projections with a Gaussian of standard deviation 0.15 eV, and the two spectra in barns per eV and atom, are below. Rows with next to no filled states are left out.

| Binding energy (eV) | O s | O p | O d | Cu s | Cu p | Cu d | Cu f | At 1.5 keV | At 6 keV |
| --- | --- | --- | --- | --- | --- | --- | --- | --- | --- |
| -0.4 | 0.000 | 0.000 | 0.000 | 0.000 | 0.000 | 0.001 | 0.000 | 9.52 | 0.0954 |
| -0.2 | 0.000 | 0.002 | 0.000 | 0.002 | 0.000 | 0.013 | 0.000 | 43.1 | 0.43 |
| 0.0 | 0.000 | 0.015 | 0.000 | 0.012 | 0.000 | 0.089 | 0.000 | 135 | 1.34 |
| 0.2 | 0.000 | 0.045 | 0.000 | 0.036 | 0.002 | 0.277 | 0.001 | 311 | 3.06 |
| 0.4 | 0.001 | 0.091 | 0.000 | 0.080 | 0.007 | 0.628 | 0.004 | 525 | 5.12 |
| 0.6 | 0.002 | 0.112 | 0.000 | 0.112 | 0.012 | 0.896 | 0.005 | 632 | 6.08 |
| 0.8 | 0.002 | 0.066 | 0.000 | 0.069 | 0.011 | 0.610 | 0.003 | 568 | 5.25 |
| 1.0 | 0.001 | 0.040 | 0.000 | 0.031 | 0.010 | 0.361 | 0.002 | 515 | 4.19 |
| 1.2 | 0.001 | 0.086 | 0.001 | 0.032 | 0.023 | 0.653 | 0.005 | 670 | 4.5 |
| 1.4 | 0.001 | 0.126 | 0.001 | 0.028 | 0.034 | 1.095 | 0.007 | 1080 | 6.21 |
| 1.6 | 0.002 | 0.104 | 0.002 | 0.021 | 0.031 | 1.841 | 0.006 | 1750 | 9.07 |
| 1.8 | 0.002 | 0.072 | 0.003 | 0.015 | 0.025 | 3.443 | 0.005 | 2530 | 12.4 |
| 2.0 | 0.002 | 0.039 | 0.004 | 0.012 | 0.018 | 4.194 | 0.003 | 2990 | 14.3 |
| 2.2 | 0.001 | 0.020 | 0.005 | 0.010 | 0.020 | 3.654 | 0.003 | 2970 | 14.2 |
| 2.4 | 0.001 | 0.023 | 0.005 | 0.013 | 0.026 | 3.522 | 0.003 | 2640 | 12.8 |
| 2.6 | 0.001 | 0.025 | 0.005 | 0.016 | 0.025 | 2.631 | 0.003 | 2090 | 10.4 |
| 2.8 | 0.000 | 0.018 | 0.003 | 0.019 | 0.020 | 1.526 | 0.002 | 1510 | 8.02 |
| 3.0 | 0.000 | 0.012 | 0.003 | 0.038 | 0.021 | 1.334 | 0.001 | 1100 | 6.58 |
| 3.2 | 0.000 | 0.009 | 0.002 | 0.055 | 0.018 | 0.951 | 0.000 | 793 | 5.49 |
| 3.4 | 0.001 | 0.006 | 0.001 | 0.049 | 0.011 | 0.478 | 0.000 | 506 | 4.15 |
| 3.6 | 0.001 | 0.006 | 0.000 | 0.041 | 0.008 | 0.259 | 0.000 | 294 | 2.91 |
| 3.8 | 0.001 | 0.006 | 0.000 | 0.029 | 0.005 | 0.141 | 0.000 | 171 | 2 |
| 4.0 | 0.001 | 0.006 | 0.000 | 0.023 | 0.003 | 0.090 | 0.000 | 107 | 1.43 |
| 4.2 | 0.001 | 0.007 | 0.000 | 0.019 | 0.003 | 0.069 | 0.000 | 71.9 | 1.04 |
| 4.4 | 0.001 | 0.006 | 0.000 | 0.012 | 0.002 | 0.036 | 0.000 | 46.1 | 0.711 |
| 4.6 | 0.000 | 0.005 | 0.000 | 0.008 | 0.001 | 0.021 | 0.000 | 26.2 | 0.428 |
| 4.8 | 0.000 | 0.002 | 0.000 | 0.002 | 0.001 | 0.006 | 0.000 | 13.3 | 0.224 |
| 5.0 | 0.000 | 0.006 | 0.000 | 0.001 | 0.001 | 0.002 | 0.000 | 10 | 0.15 |
| 5.2 | 0.000 | 0.034 | 0.000 | 0.000 | 0.008 | 0.004 | 0.002 | 20.2 | 0.252 |
| 5.4 | 0.000 | 0.091 | 0.000 | 0.001 | 0.022 | 0.015 | 0.006 | 50.2 | 0.578 |
| 5.6 | 0.000 | 0.186 | 0.000 | 0.003 | 0.045 | 0.046 | 0.011 | 111 | 1.23 |
| 5.8 | 0.000 | 0.416 | 0.000 | 0.005 | 0.104 | 0.121 | 0.021 | 200 | 2.17 |
| 6.0 | 0.001 | 0.676 | 0.000 | 0.008 | 0.176 | 0.203 | 0.032 | 264 | 2.89 |
| 6.2 | 0.001 | 0.541 | 0.000 | 0.011 | 0.136 | 0.178 | 0.025 | 257 | 2.9 |
| 6.4 | 0.002 | 0.303 | 0.000 | 0.019 | 0.063 | 0.117 | 0.013 | 207 | 2.52 |
| 6.6 | 0.002 | 0.257 | 0.000 | 0.028 | 0.043 | 0.112 | 0.010 | 176 | 2.39 |
| 6.8 | 0.002 | 0.241 | 0.000 | 0.035 | 0.033 | 0.112 | 0.008 | 180 | 2.7 |
| 7.0 | 0.002 | 0.289 | 0.000 | 0.054 | 0.029 | 0.146 | 0.008 | 218 | 3.52 |
| 7.2 | 0.002 | 0.364 | 0.000 | 0.081 | 0.024 | 0.199 | 0.008 | 287 | 4.91 |
| 7.4 | 0.001 | 0.536 | 0.001 | 0.137 | 0.029 | 0.297 | 0.009 | 348 | 6.23 |
| 7.6 | 0.001 | 0.562 | 0.001 | 0.156 | 0.030 | 0.304 | 0.008 | 323 | 5.97 |
| 7.8 | 0.000 | 0.227 | 0.000 | 0.066 | 0.013 | 0.119 | 0.003 | 200 | 3.78 |
| 8.0 | 0.000 | 0.022 | 0.000 | 0.007 | 0.001 | 0.011 | 0.000 | 75.7 | 1.46 |
| 8.2 | 0.000 | 0.000 | 0.000 | 0.000 | 0.000 | 0.000 | 0.000 | 16.8 | 0.327 |
| 20.4 | 0.002 | 0.000 | 0.000 | 0.000 | 0.000 | 0.000 | 0.000 | 47 | 0.932 |
| 20.6 | 0.051 | 0.000 | 0.000 | 0.001 | 0.007 | 0.001 | 0.002 | 191 | 3.81 |
| 20.8 | 0.355 | 0.000 | 0.000 | 0.010 | 0.044 | 0.013 | 0.013 | 475 | 9.47 |
| 21.0 | 0.766 | 0.000 | 0.000 | 0.034 | 0.077 | 0.044 | 0.023 | 745 | 14.9 |
| 21.2 | 0.777 | 0.000 | 0.000 | 0.054 | 0.050 | 0.069 | 0.015 | 761 | 15.3 |
| 21.4 | 0.386 | 0.000 | 0.000 | 0.034 | 0.016 | 0.042 | 0.005 | 508 | 10.3 |
| 21.6 | 0.066 | 0.000 | 0.000 | 0.007 | 0.002 | 0.008 | 0.001 | 217 | 4.39 |
| 21.8 | 0.003 | 0.000 | 0.000 | 0.000 | 0.000 | 0.000 | 0.000 | 57 | 1.16 |

The peaks at 1.5 keV are below. A peak's place in LAK is the energy that has the same share of the electrons above it.

| Phase | Binding energy (eV) | In LAK (eV) | Height (b/eV per atom) | Made of |
| --- | --- | --- | --- | --- |
| Cu2O | 2.1 ± <0.1 | 2.1 | 3030 | Cu d 99% |
| Cu2O | 7.5 ± <0.1 | 7.5 | 351 | Cu d 58%, Cu s 26%, O p 11% |
| Cu2O | 21.1 ± 0.6 | 21.7 | 794 | O s 88% |

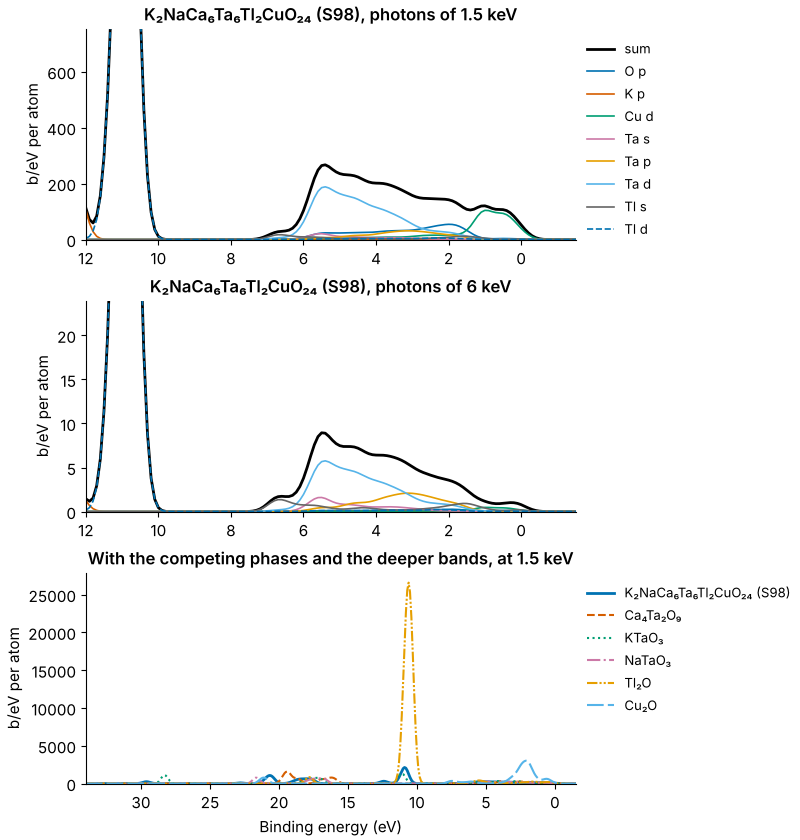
The valence photoemission of K2NaCa6Ta6Tl2CuO24 (S98) in r²SCAN without spin–orbit coupling, by orbital at two photon energies, and beside its competing phases. Each crystal's energies are counted from its own valence top, or Fermi level if it has no gap, and lines are drawn 0.6 eV wide. The first two panels are scaled to the upper band, so a deeper peak may run off them.

### Wall times

Each is the whole time from the start to the converged result. Like runs can differ several times over from one machine to another.

```
VASP, r²SCAN, valence states, K2NaCa6Ta6Tl2CuO24 (S98), 42 atoms, 500 eV, 4×3×3 k-points: 24.7 min on 16 virtual CPU cores (AMD EPYC)
VASP, LAK, valence states, K2NaCa6Ta6Tl2CuO24 (S98), 42 atoms, 500 eV, 4×3×3 k-points: 27.1 min on 16 virtual CPU cores (AMD EPYC)
VASP, r²SCAN, valence states, Ca4Ta2O9, 60 atoms, 500 eV, 5×3×2 k-points: 18.4 min on 16 virtual CPU cores (AMD EPYC)
VASP, LAK, valence states, Ca4Ta2O9, 60 atoms, 500 eV, 5×3×2 k-points: 24.1 min on 16 virtual CPU cores (Intel(R) Xeon(R) Processor @ 2.80GHz)
VASP, r²SCAN, valence states, KTaO3, 5 atoms, 500 eV, 7×7×7 k-points: 0.30 min on 16 virtual CPU cores (Intel(R) Xeon(R) Processor)
VASP, LAK, valence states, KTaO3, 5 atoms, 500 eV, 7×7×7 k-points: 0.43 min on 16 virtual CPU cores (AMD EPYC)
VASP, r²SCAN, valence states, NaTaO3, 20 atoms, 500 eV, 5×5×4 k-points: 1.9 min on 16 virtual CPU cores (AMD EPYC)
VASP, LAK, valence states, NaTaO3, 20 atoms, 500 eV, 5×5×4 k-points: 3.1 min on 16 virtual CPU cores (AMD EPYC)
VASP, r²SCAN, valence states, Tl2O, 6 atoms, 500 eV, 9×9×2 k-points: 0.80 min on 16 virtual CPU cores (AMD EPYC)
VASP, LAK, valence states, Tl2O, 6 atoms, 500 eV, 9×9×2 k-points: 1.0 min on 16 virtual CPU cores (Intel(R) Xeon(R) Processor @ 2.80GHz)
VASP, r²SCAN, valence states, Cu2O, 6 atoms, 500 eV, 7×7×7 k-points: 0.22 min on 16 virtual CPU cores (AMD EPYC)
VASP, LAK, valence states, Cu2O, 6 atoms, 500 eV, 7×7×7 k-points: 0.42 min on 16 virtual CPU cores (Intel(R) Xeon(R) Processor)
```

## X-ray absorption at the K edges of K2NaCa6Ta6Tl2CuO24, polymorph S98

At a K edge an X-ray lifts a 1s electron into the empty states that have p character at the same atom. The edge's place follows the atom's charge, and its shape the neighbours' arrangement, so it is a fingerprint of the site that needs no long-range order. An electron-loss spectrum at small angles has the same shape.

The hole pulls those states down, so it is put in. For each absorbing site a supercell is converged in r²SCAN at a cutoff of 450 eV, with the atoms held and one electron taken from that atom's 1s shell. With that density held, many more bands are found on a mesh at least as fine, and VASP sums the dipole transitions into the imaginary permittivity ε₂. It prints that multiplied by the factor CH_AMPLIFICATION, and the cross-section is σ = ωε₂V/c, with V the supercell's volume.

A transition's energy is the cost of making the hole, plus the empty level's own energy, which in a metal is counted from the Fermi level. That holds a constant of the absorber's PAW file, so only differences between crystals have meaning. The absorbing atom can have a fuller PAW file than the others, with its hole or without, so one supercell's energy and count of electrons can differ from one absorbing element to the next. The holes are made on sites that are picked to differ in the ground state's core levels and in neighbours, and each stands for the sites that are most like it in both. Quadrupole transitions, spin–orbit coupling, vibrations, multiplets and the hole's lifetime are left out.

Polymorph S98 has the space group P1 and 42 atoms in its cell.

For reference, Ca4Ta2O9, KTaO3, NaTaO3, Tl2O and Cu2O are relaxed in the same way and put through the same calculation. They made up the lowest mixture of competing phases at 0 K in the learned potential of the structure search. DFT may favour another mixture, so a sample that split could hold other phases, with other spectra.

### K2NaCa6Ta6Tl2CuO24, polymorph S98

Within 0.02 Å its space group is P1, and its cell of 42 atoms has these vectors in Å, which fix x, y and z: a₁ = (6.7174, 0.0044, -0.0058); a₂ = (-0.0114, 9.8008, -0.0012); a₃ = (-0.0688, -4.8554, 8.5691). Each atom's number in VASP's tables for this cell (a supercell has its own), its site and its fractional coordinates are:

(This output is printed above, under “Field gradients at the nuclei of K2NaCa6Ta6Tl2CuO24, polymorph S98”.)

(This table is printed above, under “NMR shieldings of K2NaCa6Ta6Tl2CuO24, polymorph S98”.)

Its holes are made in a supercell of 84 atoms, in which a hole's images lie at least 9.9 Å away. The electron leaves the cell, whose charge a uniform background cancels.

With this electronic permittivity, from r²SCAN for independent particles, the images' energy is 0.421 eV.

```
  frequency dependent      REAL DIELECTRIC FUNCTION (independent particle, no local field effects) density-density
     E(ev)        X           Y           Z
  ------------------------------------------------
    0.000000    4.990015    4.624515    4.508002
```

Only the diagonal is shown and used.

A hole in O4's 1s shell, on a 3×2×2 mesh. The settings with the hole are below, and then the last cycles without it and with it.

(This output is printed above, under “Core-level photoemission of K2NaCa6Ta6Tl2CuO24, polymorph S98”.)

The transitions use 960 bands on a 3×3×3 mesh, and are amplified 10000 times. These are VASP's rows round the strongest, with the energy in eV on its own scale and ε₂ along xx, yy and zz, cut of the off-diagonal columns, which aren't used:

```
    519.935325753002      0.235048045138      0.239000736037      0.061906420198
    519.958198588833      0.052996606870      0.069474922124      0.191902586173
    519.981071424664      0.021228806245      0.070753917876      0.700923042005
    520.003944260495      0.030277595254      0.147095238112      1.980806938293
    520.026817096326      0.045245685987      0.260544129256      4.132575894144
    520.049689932156      0.053338152847      0.356630244634      6.233672712731
    520.072562767987      0.052035657274      0.373188102764      6.788253864577
    520.095435603818      0.051821942004      0.315369396175      5.526502468256
    520.118308439649      0.065134430506      0.255231087085      3.768959189935
    520.141181275480      0.088169804441      0.232287893402      2.613580269314
    520.164054111310      0.101854584777      0.216590506866      1.940386316261
    520.186926947141      0.092175396057      0.173357374941      1.295316921726
    520.209799782972      0.064333097565      0.109689550333      0.668795242481
```

In the strongest row the mean of xx, yy and zz is 2.4, so before any further broadening σ = 520.1 eV × (2.4/10000) × 1128 Å³/(ħc = 1973.3 eV Å) = 7.15 Mb, as 1 Å² is 100 Mb. The table's scale differs from the bands' by a constant, and on theirs that row is at 5.37 eV.

With the PAW file's arbitrary constant, the hole changes the energy by (-1589.946) − (-1459.541) = -130.405 eV, and the lowest empty level is at 4.306 eV. So on the scale with that constant, which isn't the photon's energy, the transitions begin at -126.099 eV. This site stands for O4.

A hole in O8's 1s shell, on a 3×2×2 mesh. The settings with the hole are below, and then the last cycles without it and with it.

(This output is printed above, under “Core-level photoemission of K2NaCa6Ta6Tl2CuO24, polymorph S98”.)

The transitions use 960 bands on a 3×3×3 mesh, and are amplified 10000 times. These are VASP's rows round the strongest, with the energy in eV on its own scale and ε₂ along xx, yy and zz, cut of the off-diagonal columns, which aren't used:

```
    519.970392355658      0.035454268272      0.206050899449      0.097450299334
    519.993169082525      0.058742622600      0.473526739160      0.253655344017
    520.015945809393      0.081889135075      0.906101249430      0.536403774168
    520.038722536261      0.091131284580      1.438999193097      0.922411941875
    520.061499263128      0.084864668933      1.947450362233      1.325120315689
    520.084275989996      0.088788771786      2.299431262351      1.629087222059
    520.107052716864      0.126502616201      2.432911137746      1.755582627366
    520.129829443731      0.183021103549      2.380604712894      1.695065494495
    520.152606170599      0.223664083644      2.162042064414      1.472770565613
    520.175382897467      0.240862196124      1.820981316238      1.168832849012
    520.198159624334      0.247530148494      1.478326361012      0.895585134801
    520.220936351202      0.239356116806      1.175400807842      0.686063725308
    520.243713078069      0.203425529176      0.856722273852      0.503092245073
```

In the strongest row the mean of xx, yy and zz is 1.44, so before any further broadening σ = 520.1 eV × (1.44/10000) × 1128 Å³/(ħc = 1973.3 eV Å) = 4.28 Mb, as 1 Å² is 100 Mb. The table's scale differs from the bands' by a constant, and on theirs that row is at 5.40 eV.

With the PAW file's arbitrary constant, the hole changes the energy by (-1589.868) − (-1459.534) = -130.334 eV, and the lowest empty level is at 4.186 eV. So on the scale with that constant, which isn't the photon's energy, the transitions begin at -126.148 eV. This site stands for O8.

A hole in O11's 1s shell, on a 3×2×2 mesh. The settings with the hole are below, and then the last cycles without it and with it.

(This output is printed above, under “Core-level photoemission of K2NaCa6Ta6Tl2CuO24, polymorph S98”.)

The transitions use 960 bands on a 3×3×3 mesh, and are amplified 10000 times. These are VASP's rows round the strongest, with the energy in eV on its own scale and ε₂ along xx, yy and zz, cut of the off-diagonal columns, which aren't used:

```
    519.839473169692      0.001616428233      0.004207810123      0.000053683160
    519.862307339696      0.013338532812      0.035246201267      0.000409573487
    519.885141509701      0.074875809324      0.200779365295      0.002140362042
    519.907975679705      0.286022636639      0.777696420362      0.007726326865
    519.930809849710      0.743043386283      2.046241152551      0.019727376661
    519.953644019714      1.311230411416      3.652723119546      0.039846207004
    519.976478189719      1.572179337970      4.428208782600      0.091007804756
    519.999312359724      1.297064659462      3.707583888261      0.291072791019
    520.022146529728      0.802479459514      2.371769364080      0.895404869623
    520.044980699733      0.525728599580      1.642624022300      2.036514798726
    520.067814869737      0.511631217423      1.595215267462      3.217167291641
    520.090649039742      0.517411297956      1.527088619057      3.498492083690
    520.113483209746      0.397342914605      1.113837779606      2.633274050216
```

In the strongest row the mean of xx, yy and zz is 2.03, so before any further broadening σ = 520.0 eV × (2.03/10000) × 1128 Å³/(ħc = 1973.3 eV Å) = 6.04 Mb, as 1 Å² is 100 Mb. The table's scale differs from the bands' by a constant, and on theirs that row is at 5.27 eV.

With the PAW file's arbitrary constant, the hole changes the energy by (-1589.934) − (-1459.537) = -130.396 eV, and the lowest empty level is at 4.325 eV. So on the scale with that constant, which isn't the photon's energy, the transitions begin at -126.071 eV. This site stands for O7, O10, O11.

A hole in O12's 1s shell, on a 3×2×2 mesh. The settings with the hole are below, and then the last cycles without it and with it.

(This output is printed above, under “Core-level photoemission of K2NaCa6Ta6Tl2CuO24, polymorph S98”.)

The transitions use 960 bands on a 3×3×3 mesh, and are amplified 10000 times. These are VASP's rows round the strongest, with the energy in eV on its own scale and ε₂ along xx, yy and zz, cut of the off-diagonal columns, which aren't used:

```
    519.897186378999      0.048232638531      0.347818047074      0.041713087668
    519.920016201985      0.114416162660      0.908036257829      0.113294860581
    519.942846024970      0.218887953839      1.859817976788      0.250726880408
    519.965675847956      0.364740286552      3.049250881613      0.480899118352
    519.988505670942      0.591569815392      4.111682037736      0.825201735928
    520.011335493928      0.941974519398      4.657741839444      1.225711731223
    520.034165316913      1.280908690210      4.405750676784      1.467478787329
    520.056995139899      1.304727609640      3.353939576276      1.327529828320
    520.079824962885      0.939717731485      1.977736489442      0.879237133337
    520.102654785870      0.491898977930      0.969043587515      0.466657512229
    520.125484608856      0.258748411024      0.676334926256      0.340434677786
    520.148314431842      0.252364517302      0.915197001580      0.458562803523
    520.171144254828      0.305196834922      1.176910316661      0.580466204272
```

In the strongest row the mean of xx, yy and zz is 2.38, so before any further broadening σ = 520.0 eV × (2.38/10000) × 1128 Å³/(ħc = 1973.3 eV Å) = 7.09 Mb, as 1 Å² is 100 Mb. The table's scale differs from the bands' by a constant, and on theirs that row is at 5.33 eV.

With the PAW file's arbitrary constant, the hole changes the energy by (-1589.639) − (-1459.530) = -130.110 eV, and the lowest empty level is at 4.206 eV. So on the scale with that constant, which isn't the photon's energy, the transitions begin at -125.904 eV. This site stands for O12.

A hole in O13's 1s shell, on a 3×2×2 mesh. The settings with the hole are below, and then the last cycles without it and with it.

(This output is printed above, under “Core-level photoemission of K2NaCa6Ta6Tl2CuO24, polymorph S98”.)

The transitions use 960 bands on a 3×3×3 mesh, and are amplified 10000 times. These are VASP's rows round the strongest, with the energy in eV on its own scale and ε₂ along xx, yy and zz, cut of the off-diagonal columns, which aren't used:

```
    520.336216357543      0.128106116317      0.281580426845      0.057900932622
    520.358975484936      0.213918084824      0.322458206449      0.037319560310
    520.381734612329      0.405540267208      0.585526207629      0.055364570793
    520.404493739722      0.661297188779      0.997431875701      0.105958050194
    520.427252867115      0.916931372470      1.468574083202      0.183450257421
    520.450011994508      1.127203604524      1.947627846598      0.277630251455
    520.472771121901      1.242301971555      2.270051638871      0.350021052070
    520.495530249294      1.220668391277      2.179858490252      0.350698674077
    520.518289376687      1.123210334465      1.713068776991      0.285068899384
    520.541048504080      1.062539003322      1.192511201859      0.214052462279
    520.563807631474      1.071392006440      0.817807480106      0.187578808217
    520.586566758867      1.098421128103      0.582487993207      0.215209505392
    520.609325886260      1.066642668209      0.437933151642      0.274753124537
```

In the strongest row the mean of xx, yy and zz is 1.29, so before any further broadening σ = 520.5 eV × (1.29/10000) × 1128 Å³/(ħc = 1973.3 eV Å) = 3.83 Mb, as 1 Å² is 100 Mb. The table's scale differs from the bands' by a constant, and on theirs that row is at 5.77 eV.

With the PAW file's arbitrary constant, the hole changes the energy by (-1589.849) − (-1459.531) = -130.318 eV, and the lowest empty level is at 4.256 eV. So on the scale with that constant, which isn't the photon's energy, the transitions begin at -126.062 eV. This site stands for O13, O14, O15, O16, O17, O18.

A hole in O22's 1s shell, on a 3×2×2 mesh. The settings with the hole are below, and then the last cycles without it and with it.

(This output is printed above, under “Core-level photoemission of K2NaCa6Ta6Tl2CuO24, polymorph S98”.)

The transitions use 960 bands on a 3×3×3 mesh, and are amplified 10000 times. These are VASP's rows round the strongest, with the energy in eV on its own scale and ε₂ along xx, yy and zz, cut of the off-diagonal columns, which aren't used:

```
    519.891507585428      0.367023075143      0.661883677558      0.540844929081
    519.914344321364      0.158456384950      0.269690672779      0.229206030686
    519.937181057300      0.104220663977      0.091336127673      0.142576392267
    519.960017793236      0.272415779927      0.078815195593      0.357961643103
    519.982854529172      0.755385035759      0.184437790199      0.985482477697
    520.005691265108      1.432648137297      0.347184840858      1.860824020602
    520.028528001044      1.807646656532      0.438549376704      2.338139483927
    520.051364736980      1.514551162605      0.368026288990      1.951145600309
    520.074201472915      0.842099507511      0.204968632698      1.080631880445
    520.097038208851      0.310517421626      0.075712550808      0.396982789583
    520.119874944787      0.075891228384      0.018537723963      0.096674894502
    520.142711680723      0.012287459107      0.003007353155      0.015601855441
    520.165548416659      0.001329183500      0.000331073243      0.001726818052
```

In the strongest row the mean of xx, yy and zz is 1.53, so before any further broadening σ = 520.0 eV × (1.53/10000) × 1128 Å³/(ħc = 1973.3 eV Å) = 4.54 Mb, as 1 Å² is 100 Mb. The table's scale differs from the bands' by a constant, and on theirs that row is at 5.32 eV.

With the PAW file's arbitrary constant, the hole changes the energy by (-1590.028) − (-1459.538) = -130.490 eV, and the lowest empty level is at 4.421 eV. So on the scale with that constant, which isn't the photon's energy, the transitions begin at -126.069 eV. This site stands for O6, O22.

A hole in O23's 1s shell, on a 3×2×2 mesh. The settings with the hole are below, and then the last cycles without it and with it.

(This output is printed above, under “Core-level photoemission of K2NaCa6Ta6Tl2CuO24, polymorph S98”.)

The transitions use 960 bands on a 3×3×3 mesh, and are amplified 10000 times. These are VASP's rows round the strongest, with the energy in eV on its own scale and ε₂ along xx, yy and zz, cut of the off-diagonal columns, which aren't used:

```
    520.373811643962      0.852482210742      0.232093392012      1.087242625010
    520.396613019028      0.762054855039      0.215600852836      0.874868559002
    520.419414394094      0.749053739147      0.228770523262      0.747473026529
    520.442215769160      0.924373949392      0.292012251137      0.682842550591
    520.465017144227      1.288254810877      0.389269075395      0.598044970967
    520.487818519293      1.688950664657      0.476799856256      0.481851075558
    520.510619894359      1.851955347300      0.500043911100      0.359987958055
    520.533421269425      1.600582532165      0.429490116409      0.243240977532
    520.556222644491      1.090976656173      0.305637450708      0.152778447334
    520.579024019557      0.658955583607      0.210022670015      0.121524584607
    520.601825394623      0.457561529535      0.176963047639      0.150231097638
    520.624626769689      0.407080607162      0.176463760600      0.201778707586
    520.647428144755      0.393733311688      0.173338797671      0.239493807965
```

In the strongest row the mean of xx, yy and zz is 0.904, so before any further broadening σ = 520.5 eV × (0.904/10000) × 1128 Å³/(ħc = 1973.3 eV Å) = 2.69 Mb, as 1 Å² is 100 Mb. The table's scale differs from the bands' by a constant, and on theirs that row is at 5.81 eV.

With the PAW file's arbitrary constant, the hole changes the energy by (-1589.974) − (-1459.538) = -130.436 eV, and the lowest empty level is at 4.379 eV. So on the scale with that constant, which isn't the photon's energy, the transitions begin at -126.057 eV. This site stands for O1, O2, O3, O20, O21, O23.

A hole in O24's 1s shell, on a 3×2×2 mesh. The settings with the hole are below, and then the last cycles without it and with it.

(This output is printed above, under “Core-level photoemission of K2NaCa6Ta6Tl2CuO24, polymorph S98”.)

The transitions use 960 bands on a 3×3×3 mesh, and are amplified 10000 times. These are VASP's rows round the strongest, with the energy in eV on its own scale and ε₂ along xx, yy and zz, cut of the off-diagonal columns, which aren't used:

```
    519.830471077119      0.004892933542      0.001490932298      0.018639097490
    519.853301615783      0.026023921876      0.009861474362      0.094546593732
    519.876132154447      0.098153784127      0.049763546854      0.343383577589
    519.898962693112      0.265071733259      0.192927944643      0.906014453178
    519.921793231776      0.520753497846      0.572111346282      1.762928158580
    519.944623770440      0.763857267129      1.279471229173      2.566677660786
    519.967454309104      0.865411046069      2.120500479260      2.822091039662
    519.990284847769      0.778060604088      2.564925053508      2.338266676715
    520.013115386433      0.555475494643      2.237474070382      1.438717894421
    520.035945925097      0.306148732412      1.392619816914      0.643888526948
    520.058776463761      0.125182152915      0.611353348762      0.205730458198
    520.081607002426      0.036661185527      0.186949673125      0.046365035239
    520.104437541090      0.007515298499      0.039406315289      0.007421614024
```

In the strongest row the mean of xx, yy and zz is 1.94, so before any further broadening σ = 520.0 eV × (1.94/10000) × 1128 Å³/(ħc = 1973.3 eV Å) = 5.76 Mb, as 1 Å² is 100 Mb. The table's scale differs from the bands' by a constant, and on theirs that row is at 5.26 eV.

With the PAW file's arbitrary constant, the hole changes the energy by (-1590.412) − (-1459.538) = -130.874 eV, and the lowest empty level is at 4.322 eV. So on the scale with that constant, which isn't the photon's energy, the transitions begin at -126.552 eV. This site stands for O5, O9, O19, O24.

A hole in Na1's 1s shell, on a 3×2×2 mesh. The settings with the hole are below, and then the last cycles without it and with it.

(This output is printed above, under “Core-level photoemission of K2NaCa6Ta6Tl2CuO24, polymorph S98”.)

The transitions use 960 bands on a 3×3×3 mesh, and are amplified 40000 times. These are VASP's rows round the strongest, with the energy in eV on its own scale and ε₂ along xx, yy and zz, cut of the off-diagonal columns, which aren't used:

```
   1049.994263680420      0.179700744501      0.255709379928      0.231803185211
   1050.019169227016      0.178787513229      0.256970296454      0.231592984469
   1050.044074773613      0.179671482015      0.254436020023      0.240848371808
   1050.068980320210      0.195630228483      0.259353532676      0.253711259611
   1050.093885866807      0.228805274481      0.275384695954      0.273704452709
   1050.118791413404      0.262890350228      0.284607961979      0.306592117348
   1050.143696960001      0.277729056149      0.259545777304      0.326957339797
   1050.168602506598      0.271351664720      0.210979939851      0.316890944996
   1050.193508053195      0.258043301088      0.175063040770      0.300855993774
   1050.218413599792      0.244027411977      0.162024646113      0.296984600468
   1050.243319146388      0.228624089630      0.163633589572      0.297648858329
   1050.268224692985      0.212739009601      0.179194256520      0.299750316701
   1050.293130239582      0.193722484106      0.197070352145      0.301891546815
```

In the strongest row the mean of xx, yy and zz is 0.288, so before any further broadening σ = 1050.1 eV × (0.288/40000) × 1128 Å³/(ħc = 1973.3 eV Å) = 0.432 Mb, as 1 Å² is 100 Mb. The table's scale differs from the bands' by a constant, and on theirs that row is at 16.40 eV.

With the PAW file's arbitrary constant, the hole changes the energy by (-1645.208) − (-1459.450) = -185.758 eV, and the lowest empty level is at 4.366 eV. So on the scale with that constant, which isn't the photon's energy, the transitions begin at -181.392 eV. This site stands for Na1.

The K edge of K1 gave nothing, since it stopped with an error.

A hole in K2's 1s shell, on a 3×2×2 mesh. The settings with the hole are below, and then the last cycles without it and with it.

```
ENCUT = 450
LREAL = Auto
NBANDS = 304
ISMEAR = 0
SIGMA = 0.03
NELECT = 582.0
METAGGA = R2SCAN
ICORELEVEL = 2
CLNT = 3
CLN = 1
CLL = 0
CLZ = 1

       N       E                     dE             d eps       ncg     rms          rms(c)
DAV:   8    -0.146215319749E+04    0.51418E-04   -0.43026E-03  7670   0.351E-01    0.104E-01
DAV:   9    -0.146215319025E+04    0.72418E-05   -0.53496E-04  4210   0.125E-01
   1 F= -.14621532E+04 E0= -.14621532E+04  d E =-.212879E-29
the core state eigenenergies are
  51-  1s  -3550.3656  2s   -354.9134  2p   -281.8628

       N       E                     dE             d eps       ncg     rms          rms(c)
DAV:  62    -0.148263800367E+04    0.31562E-03   -0.18851E-04  3040   0.867E-02    0.317E-01
DAV:  63    -0.148263807815E+04   -0.74482E-04   -0.11822E-04  3070   0.432E-02
   1 F= -.14826381E+04 E0= -.14826381E+04  d E =-.196347E-17
```

The transitions use 960 bands on a 3×3×3 mesh, and are amplified 500000 times. These are VASP's rows round the strongest, with the energy in eV on its own scale and ε₂ along xx, yy and zz, cut of the off-diagonal columns, which aren't used:

```
   3541.565085996934      0.781424975499      0.229324981256      0.242308120505
   3541.589496815905      0.768768429332      0.207984462689      0.223442323433
   3541.613907634875      0.686742848782      0.181984219804      0.218010762449
   3541.638318453845      0.624055761744      0.165902141210      0.227799284645
   3541.662729272816      0.660489882942      0.172740549112      0.242032862433
   3541.687140091786      0.760314374945      0.205599969497      0.245273289021
   3541.711550910757      0.820725877780      0.248732815548      0.231510811374
   3541.735961729727      0.807910409154      0.269060051710      0.207329672604
   3541.760372548697      0.768527590103      0.250321901596      0.193499900423
   3541.784783367667      0.733026022750      0.214809591902      0.204745708230
   3541.809194186638      0.682527043928      0.189927032107      0.228092619017
   3541.833605005608      0.624076263054      0.186366024490      0.249209454954
   3541.858015824579      0.609245732339      0.200692560104      0.274894845628
```

In the strongest row the mean of xx, yy and zz is 0.434, so before any further broadening σ = 3541.7 eV × (0.434/500000) × 1128 Å³/(ħc = 1973.3 eV Å) = 0.176 Mb, as 1 Å² is 100 Mb. The table's scale differs from the bands' by a constant, and on theirs that row is at 17.50 eV.

With the PAW file's arbitrary constant, the hole changes the energy by (-1482.638) − (-1462.153) = -20.485 eV, and the lowest empty level is at 4.565 eV. So on the scale with that constant, which isn't the photon's energy, the transitions begin at -15.919 eV. This site stands for K1, K2.

A hole in Ca1's 1s shell, on a 3×2×2 mesh. The settings with the hole are below, and then the last cycles without it and with it.

```
ENCUT = 450
LREAL = Auto
NBANDS = 304
ISMEAR = 0
SIGMA = 0.03
NELECT = 582.0
METAGGA = R2SCAN
ICORELEVEL = 2
CLNT = 4
CLN = 1
CLL = 0
CLZ = 1

       N       E                     dE             d eps       ncg     rms          rms(c)
DAV:  10    -0.146452813206E+04    0.23370E-03   -0.17601E-03  5570   0.154E-01    0.491E-02
DAV:  11    -0.146452815650E+04   -0.24440E-04   -0.37222E-04  4000   0.597E-02
   1 F= -.14645282E+04 E0= -.14645282E+04  d E =-.201403E-24
the core state eigenenergies are
  55-  1s  -3978.4049  2s   -415.1644  2p   -335.9047

       N       E                     dE             d eps       ncg     rms          rms(c)
DAV:  24    -0.151004140178E+04    0.17105E-03   -0.35683E-04  3470   0.144E-01    0.814E-02
DAV:  25    -0.151004141041E+04   -0.86296E-05   -0.49152E-04  4670   0.521E-02
   1 F= -.15100414E+04 E0= -.15100414E+04  d E =-.176534E-39
```

The transitions use 960 bands on a 3×3×3 mesh, and are amplified 600000 times. These are VASP's rows round the strongest, with the energy in eV on its own scale and ε₂ along xx, yy and zz, cut of the off-diagonal columns, which aren't used:

```
   3961.289806849424      0.153595902473      0.262119442418      0.509199558603
   3961.314854811972      0.154676059114      0.241710364206      0.530777963373
   3961.339902774519      0.138034624794      0.249290853660      0.548671090995
   3961.364950737067      0.120916309474      0.276270421298      0.585195079084
   3961.389998699616      0.117299830362      0.295700688611      0.614129148765
   3961.415046662164      0.118976957242      0.304182314946      0.641093846280
   3961.440094624711      0.112282032170      0.311154819837      0.686483562733
   3961.465142587259      0.095731142810      0.315526277604      0.693980070035
   3961.490190549808      0.075601264674      0.318231390303      0.609358409348
   3961.515238512356      0.060424761128      0.329190060592      0.493773392708
   3961.540286474903      0.057744525779      0.357386678262      0.442763623371
   3961.565334437451      0.066581801700      0.413694856906      0.462961631767
   3961.590382399999      0.078355092280      0.489904620275      0.472268415845
```

In the strongest row the mean of xx, yy and zz is 0.37, so before any further broadening σ = 3961.4 eV × (0.37/600000) × 1128 Å³/(ħc = 1973.3 eV Å) = 0.14 Mb, as 1 Å² is 100 Mb. The table's scale differs from the bands' by a constant, and on theirs that row is at 14.29 eV.

With the PAW file's arbitrary constant, the hole changes the energy by (-1510.041) − (-1464.528) = -45.513 eV, and the lowest empty level is at 4.452 eV. So on the scale with that constant, which isn't the photon's energy, the transitions begin at -41.062 eV. This site stands for Ca1, Ca2.

The K edge of Ca3 gave nothing, since the electrons didn't settle.

A hole in Ca4's 1s shell, on a 3×2×2 mesh. The settings with the hole are below, and then the last cycles without it and with it.

```
ENCUT = 450
LREAL = Auto
NBANDS = 304
ISMEAR = 0
SIGMA = 0.03
NELECT = 582.0
METAGGA = R2SCAN
ICORELEVEL = 2
CLNT = 4
CLN = 1
CLL = 0
CLZ = 1

       N       E                     dE             d eps       ncg     rms          rms(c)
DAV:  11    -0.146452422304E+04    0.88689E-04   -0.89857E-04  6000   0.741E-02    0.342E-02
DAV:  12    -0.146452421780E+04    0.52427E-05   -0.94937E-05  2800   0.469E-02
   1 F= -.14645242E+04 E0= -.14645242E+04  d E =-.404455E-16
the core state eigenenergies are
  55-  1s  -3978.8203  2s   -415.5720  2p   -336.3134

       N       E                     dE             d eps       ncg     rms          rms(c)
DAV:  54    -0.150961652471E+04   -0.61051E-03   -0.43536E-03  6910   0.143E-01    0.149E+00
DAV:  55    -0.150961653677E+04   -0.12063E-04   -0.20973E-04  3100   0.760E-02
   1 F= -.15096165E+04 E0= -.15096165E+04  d E =-.823035E-48
```

The transitions use 960 bands on a 3×3×3 mesh, and are amplified 600000 times. These are VASP's rows round the strongest, with the energy in eV on its own scale and ε₂ along xx, yy and zz, cut of the off-diagonal columns, which aren't used:

```
   3964.624908108261      0.181219226326      0.179520237397      0.195786724468
   3964.649957819226      0.175108072644      0.198510275386      0.170165117000
   3964.675007530191      0.206552585638      0.209166342180      0.179118259444
   3964.700057241156      0.284564442608      0.213214907687      0.232361152176
   3964.725106952121      0.385840280666      0.221084245756      0.303297596976
   3964.750156663086      0.444845669003      0.241332443357      0.336857007986
   3964.775206374051      0.442377531748      0.271126750065      0.324297633918
   3964.800256085016      0.422079236613      0.294352428153      0.304249619703
   3964.825305795981      0.397170270819      0.303779633181      0.284052121569
   3964.850355506946      0.349993295413      0.298619799708      0.250166041577
   3964.875405217911      0.301354584230      0.283704571191      0.220681166291
   3964.900454928876      0.282878315844      0.276537892334      0.206593829109
   3964.925504639841      0.280261644988      0.274825043330      0.188697867774
```

In the strongest row the mean of xx, yy and zz is 0.346, so before any further broadening σ = 3964.8 eV × (0.346/600000) × 1128 Å³/(ħc = 1973.3 eV Å) = 0.131 Mb, as 1 Å² is 100 Mb. The table's scale differs from the bands' by a constant, and on theirs that row is at 17.63 eV.

With the PAW file's arbitrary constant, the hole changes the energy by (-1509.617) − (-1464.524) = -45.092 eV, and the lowest empty level is at 4.336 eV. So on the scale with that constant, which isn't the photon's energy, the transitions begin at -40.756 eV. This site stands for Ca3, Ca4, Ca6.

A hole in Ca5's 1s shell, on a 3×2×2 mesh. The settings with the hole are below, and then the last cycles without it and with it.

```
ENCUT = 450
LREAL = Auto
NBANDS = 304
ISMEAR = 0
SIGMA = 0.03
NELECT = 582.0
METAGGA = R2SCAN
ICORELEVEL = 2
CLNT = 4
CLN = 1
CLL = 0
CLZ = 1

       N       E                     dE             d eps       ncg     rms          rms(c)
DAV:  11    -0.146452416474E+04    0.48763E-04   -0.85761E-04  5880   0.703E-02    0.305E-02
DAV:  12    -0.146452417967E+04   -0.14931E-04   -0.65370E-05  2800   0.371E-02
   1 F= -.14645242E+04 E0= -.14645242E+04  d E =-.263603E-27
the core state eigenenergies are
  55-  1s  -3978.7138  2s   -415.4658  2p   -336.2071

       N       E                     dE             d eps       ncg     rms          rms(c)
DAV: 110    -0.150968226655E+04    0.12451E-03   -0.17012E-03  5780   0.119E-01    0.122E-01
DAV: 111    -0.150968224441E+04    0.22139E-04   -0.16701E-04  3040   0.698E-02
   1 F= -.15096822E+04 E0= -.15096822E+04  d E =-.715717E-14
```

The transitions use 960 bands on a 3×3×3 mesh, and are amplified 600000 times. These are VASP's rows round the strongest, with the energy in eV on its own scale and ε₂ along xx, yy and zz, cut of the off-diagonal columns, which aren't used:

```
   3963.907453172716      0.210671104094      0.380662512913      0.276033150051
   3963.932518690443      0.205451495839      0.429352608284      0.378310545614
   3963.957584208169      0.196966081973      0.432374234696      0.412252682098
   3963.982649725895      0.181048040080      0.428592691857      0.352273247049
   3964.007715243622      0.185480927735      0.475810569918      0.281289859690
   3964.032780761348      0.212813417214      0.561905551797      0.265902026619
   3964.057846279074      0.241349479188      0.609142147073      0.283804235656
   3964.082911796801      0.261881290906      0.576876595815      0.281044574384
   3964.107977314527      0.276304466312      0.499826142884      0.247942184832
   3964.133042832253      0.287852864535      0.417496850150      0.212085890662
   3964.158108349979      0.294405690783      0.336547195561      0.185210141498
   3964.183173867706      0.298238114323      0.270902082295      0.166395960253
   3964.208239385432      0.309728196890      0.248413201596      0.162993622924
```

In the strongest row the mean of xx, yy and zz is 0.378, so before any further broadening σ = 3964.1 eV × (0.378/600000) × 1128 Å³/(ħc = 1973.3 eV Å) = 0.143 Mb, as 1 Å² is 100 Mb. The table's scale differs from the bands' by a constant, and on theirs that row is at 16.91 eV.

With the PAW file's arbitrary constant, the hole changes the energy by (-1509.682) − (-1464.524) = -45.158 eV, and the lowest empty level is at 4.384 eV. So on the scale with that constant, which isn't the photon's energy, the transitions begin at -40.774 eV. This site stands for Ca5.

A hole in Cu1's 1s shell, on a 3×2×2 mesh. The settings with the hole are below, and then the last cycles without it and with it.

```
ENCUT = 450
LREAL = Auto
NBANDS = 303
ISMEAR = 0
SIGMA = 0.03
METAGGA = R2SCAN
ICORELEVEL = 2
CLNT = 5
CLN = 1
CLL = 0
CLZ = 1
NELECT = 580.0

       N       E                     dE             d eps       ncg     rms          rms(c)
DAV:  10    -0.145959863944E+04   -0.35699E-04   -0.12334E-03  6110   0.899E-02    0.222E-01
DAV:  11    -0.145959861186E+04    0.27575E-04   -0.17200E-04  3080   0.611E-02
   1 F= -.14595986E+04 E0= -.14595986E+04  d E =-.547003E-25
the core state eigenenergies are
  67-  1s  -8905.6980  2s  -1076.1122  2p   -931.7616  3s   -116.2114  3p    -72.8348

       N       E                     dE             d eps       ncg     rms          rms(c)
DAV:  14    -0.151867177665E+04    0.25604E-03   -0.40090E-03  6370   0.162E-01    0.702E-02
DAV:  15    -0.151867179619E+04   -0.19542E-04   -0.68232E-04  4900   0.980E-02
   1 F= -.15186718E+04 E0= -.15186718E+04  d E =-.585146E-14
```

The transitions use 960 bands on a 3×3×3 mesh, and are amplified 3e+06 times. These are VASP's rows round the strongest, with the energy in eV on its own scale and ε₂ along xx, yy and zz, cut of the off-diagonal columns, which aren't used:

```
   8858.308714674304      0.226299469531      0.644184412137      0.083244759807
   8858.333210201610      0.208221401929      0.531091544916      0.073233824275
   8858.357705728919      0.150310070836      0.414492813046      0.056623864278
   8858.382201256227      0.083436110966      0.433991810432      0.047792341579
   8858.406696783533      0.045560456134      0.772414811939      0.065582925361
   8858.431192310842      0.042873934472      1.347922126279      0.112045995697
   8858.455687838150      0.055007600422      1.700042891463      0.155746208098
   8858.480183365458      0.060531315139      1.489632712878      0.158495337770
   8858.504678892765      0.053937619697      0.934982624341      0.118821208428
   8858.529174420073      0.044958476620      0.463492145309      0.069292374847
   8858.553669947381      0.043064485642      0.239978223621      0.038135845683
   8858.578165474688      0.045709515576      0.176786378677      0.027579863443
   8858.602661001996      0.045536768458      0.149866022529      0.025380951921
```

In the strongest row the mean of xx, yy and zz is 0.637, so before any further broadening σ = 8858.5 eV × (0.637/3e+06) × 1128 Å³/(ħc = 1973.3 eV Å) = 0.108 Mb, as 1 Å² is 100 Mb. The table's scale differs from the bands' by a constant, and on theirs that row is at 8.01 eV.

With the PAW file's arbitrary constant, the hole changes the energy by (-1518.672) − (-1459.599) = -59.073 eV, and the lowest empty level is at 3.862 eV. So on the scale with that constant, which isn't the photon's energy, the transitions begin at -55.211 eV. This site stands for Cu1.

### Ca4Ta2O9, a competing phase

Within 0.02 Å its space group is P21/c, and its cell of 60 atoms has these vectors in Å, which fix x, y and z: a₁ = (0.0000, -5.5003, 0.0000); a₂ = (-9.7725, 0.0000, -0.0021); a₃ = (-0.2711, 0.0000, -14.0796). Each atom's number in VASP's tables for this cell (a supercell has its own), its site and its fractional coordinates are:

(This output is printed above, under “Field gradients at the nuclei of K2NaCa6Ta6Tl2CuO24, polymorph S98”.)

(This table is printed above, under “NMR shieldings of K2NaCa6Ta6Tl2CuO24, polymorph S98”.)

Its holes are made in a supercell of 120 atoms, in which a hole's images lie at least 11.0 Å away. The electron leaves the cell, whose charge a uniform background cancels.

With this electronic permittivity, from r²SCAN for independent particles, the images' energy is 0.408 eV.

(This output is printed above, under “Core-level photoemission of K2NaCa6Ta6Tl2CuO24, polymorph S98”.)

A hole in O6's 1s shell, on a 2×2×2 mesh. The settings with the hole are below, and then the last cycles without it and with it.

(This output is printed above, under “Core-level photoemission of K2NaCa6Ta6Tl2CuO24, polymorph S98”.)

The transitions use 1320 bands on a 3×3×2 mesh, and are amplified 10000 times. These are VASP's rows round the strongest, with the energy in eV on its own scale and ε₂ along xx, yy and zz, cut of the off-diagonal columns, which aren't used:

```
    520.627523123206      0.540426844784      0.503463209799      1.825356622165
    520.650110276845      0.558990531266      0.535147565504      1.879296160646
    520.672697430483      0.429628298544      0.486040473271      1.447041818776
    520.695284584121      0.253078957246      0.567270410171      0.867665556961
    520.717871737759      0.146426100338      1.033220137846      0.528600731127
    520.740458891398      0.136554104848      1.868894664535      0.505888459491
    520.763046045036      0.163637181449      2.569102649140      0.584125332146
    520.785633198674      0.158145527757      2.508665057345      0.539795583725
    520.808220352312      0.107661220295      1.702616705800      0.354878315831
    520.830807505951      0.050239752280      0.793862246840      0.161760760059
    520.853394659589      0.015935496052      0.252335512703      0.050618517033
    520.875981813227      0.003420336698      0.054379886332      0.010800953333
    520.898568966865      0.000495220635      0.007913233374      0.001563049087
```

In the strongest row the mean of xx, yy and zz is 1.11, so before any further broadening σ = 520.8 eV × (1.11/10000) × 1514 Å³/(ħc = 1973.3 eV Å) = 4.42 Mb, as 1 Å² is 100 Mb. The table's scale differs from the bands' by a constant, and on theirs that row is at 6.06 eV.

With the PAW file's arbitrary constant, the hole changes the energy by (-1965.110) − (-1833.895) = -131.215 eV, and the lowest empty level is at 5.897 eV. So on the scale with that constant, which isn't the photon's energy, the transitions begin at -125.318 eV. This site stands for O6.

A hole in O7's 1s shell, on a 2×2×2 mesh. The settings with the hole are below, and then the last cycles without it and with it.

(This output is printed above, under “Core-level photoemission of K2NaCa6Ta6Tl2CuO24, polymorph S98”.)

The transitions use 1320 bands on a 3×3×2 mesh, and are amplified 10000 times. These are VASP's rows round the strongest, with the energy in eV on its own scale and ε₂ along xx, yy and zz, cut of the off-diagonal columns, which aren't used:

```
    520.479203413123      0.001298833816      0.000037000689      0.002042866976
    520.501794430362      0.010080343849      0.000301441041      0.015806095411
    520.524385447602      0.054105092564      0.001718969119      0.084796099295
    520.546976464841      0.202554375962      0.006860087483      0.318218877792
    520.569567482081      0.533615028411      0.019109253440      0.842465946448
    520.592158499320      0.996621249100      0.037131358360      1.583356441486
    520.614749516560      1.324831083825      0.051654151215      2.116960254845
    520.637340533799      1.254115691944      0.062784197435      2.007302029393
    520.659931551038      0.854556640149      0.120929557355      1.340137191689
    520.682522568278      0.471565885986      0.363765603140      0.626591181385
    520.705113585517      0.352608315478      0.971288023243      0.212776378154
    520.727704602757      0.468035228690      1.925681730297      0.073094752093
    520.750295619996      0.611886478687      2.743077166094      0.050528390359
```

In the strongest row the mean of xx, yy and zz is 1.16, so before any further broadening σ = 520.6 eV × (1.16/10000) × 1514 Å³/(ħc = 1973.3 eV Å) = 4.65 Mb, as 1 Å² is 100 Mb. The table's scale differs from the bands' by a constant, and on theirs that row is at 5.91 eV.

With the PAW file's arbitrary constant, the hole changes the energy by (-1964.984) − (-1833.895) = -131.089 eV, and the lowest empty level is at 5.891 eV. So on the scale with that constant, which isn't the photon's energy, the transitions begin at -125.199 eV. This site stands for O2, O3, O4, O5, O7.

A hole in O8's 1s shell, on a 2×2×2 mesh. The settings with the hole are below, and then the last cycles without it and with it.

(This output is printed above, under “Core-level photoemission of K2NaCa6Ta6Tl2CuO24, polymorph S98”.)

The transitions use 1320 bands on a 3×3×2 mesh, and are amplified 10000 times. These are VASP's rows round the strongest, with the energy in eV on its own scale and ε₂ along xx, yy and zz, cut of the off-diagonal columns, which aren't used:

```
    521.251362178122      0.404267223185      0.250444265719      0.467977472123
    521.273849696126      0.262477534312      0.189279084163      0.275813620661
    521.296337214129      0.295246989212      0.217452055486      0.168575164061
    521.318824732133      0.574092234642      0.410471389294      0.176928997681
    521.341312250137      1.073632629477      0.761241145707      0.264020658401
    521.363799768141      1.594379112672      1.116880460161      0.359235168630
    521.386287286145      1.873484783258      1.267649324262      0.421044986983
    521.408774804148      1.795312949645      1.153534760960      0.442572120329
    521.431262322152      1.427515764341      0.878717059541      0.409248460647
    521.453749840156      0.930973153358      0.565830420383      0.310117999214
    521.476237358160      0.489063127994      0.303505767991      0.182749296210
    521.498724876163      0.217741775221      0.139994358878      0.085249739023
    521.521212394167      0.110343523505      0.070146533349      0.038968988733
```

In the strongest row the mean of xx, yy and zz is 1.19, so before any further broadening σ = 521.4 eV × (1.19/10000) × 1514 Å³/(ħc = 1973.3 eV Å) = 4.75 Mb, as 1 Å² is 100 Mb. The table's scale differs from the bands' by a constant, and on theirs that row is at 6.68 eV.

With the PAW file's arbitrary constant, the hole changes the energy by (-1964.849) − (-1833.888) = -130.961 eV, and the lowest empty level is at 6.085 eV. So on the scale with that constant, which isn't the photon's energy, the transitions begin at -124.876 eV. This site stands for O1, O8.

A hole in O9's 1s shell, on a 2×2×2 mesh. The settings with the hole are below, and then the last cycles without it and with it.

(This output is printed above, under “Core-level photoemission of K2NaCa6Ta6Tl2CuO24, polymorph S98”.)

The transitions use 1320 bands on a 3×3×2 mesh, and are amplified 10000 times. These are VASP's rows round the strongest, with the energy in eV on its own scale and ε₂ along xx, yy and zz, cut of the off-diagonal columns, which aren't used:

```
    521.117146401888      0.238464491097      0.062110363421      0.023167126666
    521.139642935379      0.549576031941      0.162798703893      0.052461023775
    521.162139468870      0.981807743708      0.354509660677      0.101520952578
    521.184636002362      1.361240091878      0.642231859668      0.183628893507
    521.207132535853      1.447383111921      0.970485093156      0.321383553902
    521.229629069345      1.192114176576      1.262181407492      0.520601048462
    521.252125602836      0.821110892282      1.453773926776      0.717369285612
    521.274622136328      0.577276529487      1.463230345048      0.796024351470
    521.297118669819      0.544895300676      1.248631520048      0.719576284497
    521.319615203311      0.681524945390      0.900657150562      0.578585796205
    521.342111736802      0.851438847179      0.564936854897      0.474549009550
    521.364608270294      0.925933146430      0.321715495223      0.434491124346
    521.387104803785      0.942380031953      0.183271253457      0.452453889375
```

In the strongest row the mean of xx, yy and zz is 0.997, so before any further broadening σ = 521.3 eV × (0.997/10000) × 1514 Å³/(ħc = 1973.3 eV Å) = 3.99 Mb, as 1 Å² is 100 Mb. The table's scale differs from the bands' by a constant, and on theirs that row is at 6.55 eV.

With the PAW file's arbitrary constant, the hole changes the energy by (-1964.883) − (-1833.888) = -130.995 eV, and the lowest empty level is at 6.122 eV. So on the scale with that constant, which isn't the photon's energy, the transitions begin at -124.872 eV. This site stands for O9.

A hole in Ca2's 1s shell, on a 2×2×2 mesh. The settings with the hole are below, and then the last cycles without it and with it.

```
ENCUT = 450
LREAL = Auto
NBANDS = 451
ISMEAR = 0
SIGMA = 0.03
NELECT = 866.0
METAGGA = R2SCAN
ICORELEVEL = 2
CLNT = 2
CLN = 1
CLL = 0
CLZ = 1

       N       E                     dE             d eps       ncg     rms          rms(c)
DAV:   8    -0.183889833123E+04    0.12159E-03   -0.75564E-04  7380   0.721E-02    0.718E-02
DAV:   9    -0.183889825328E+04    0.77949E-04   -0.20957E-04  5160   0.611E-02
   1 F= -.18388983E+04 E0= -.18388983E+04  d E =-.167633E-35
the core state eigenenergies are
  73-  1s  -3976.9948  2s   -413.8049  2p   -334.5400

       N       E                     dE             d eps       ncg     rms          rms(c)
DAV:  15    -0.188570668722E+04   -0.46121E-04   -0.34904E-03 10020   0.138E-01    0.132E-01
DAV:  16    -0.188570660515E+04    0.82076E-04   -0.18416E-04  5385   0.544E-02
   1 F= -.18857066E+04 E0= -.18857066E+04  d E =-.643318E-18
```

The transitions use 1320 bands on a 3×3×2 mesh, and are amplified 600000 times. These are VASP's rows round the strongest, with the energy in eV on its own scale and ε₂ along xx, yy and zz, cut of the off-diagonal columns, which aren't used:

```
   3968.092306248493      0.185419421626      0.203136543426      0.238712335477
   3968.117269337321      0.194643635127      0.199191105444      0.230497953036
   3968.142232426148      0.199060949098      0.188025291730      0.232159082147
   3968.167195514976      0.227530648176      0.200811794602      0.240506934855
   3968.192158603804      0.280973740770      0.246666584152      0.258813126577
   3968.217121692632      0.319870330812      0.297587479381      0.277355966000
   3968.242084781459      0.301561968719      0.321185734321      0.272098010504
   3968.267047870287      0.248452104237      0.296996478994      0.245076027350
   3968.292010959115      0.209245072026      0.236021169123      0.222852750907
   3968.316974047942      0.181450931044      0.175292299289      0.204590390007
   3968.341937136770      0.149284609352      0.140132559278      0.176100244111
   3968.366900225598      0.133967690043      0.136361065427      0.152195666492
   3968.391863314426      0.147103285378      0.157622573384      0.151724663064
```

In the strongest row the mean of xx, yy and zz is 0.298, so before any further broadening σ = 3968.2 eV × (0.298/600000) × 1514 Å³/(ħc = 1973.3 eV Å) = 0.151 Mb, as 1 Å² is 100 Mb. The table's scale differs from the bands' by a constant, and on theirs that row is at 21.10 eV.

With the PAW file's arbitrary constant, the hole changes the energy by (-1885.707) − (-1838.898) = -46.808 eV, and the lowest empty level is at 5.719 eV. So on the scale with that constant, which isn't the photon's energy, the transitions begin at -41.089 eV. This site stands for Ca1, Ca2.

A hole in Ca3's 1s shell, on a 2×2×2 mesh. The settings with the hole are below, and then the last cycles without it and with it.

```
ENCUT = 450
LREAL = Auto
NBANDS = 451
ISMEAR = 0
SIGMA = 0.03
NELECT = 866.0
METAGGA = R2SCAN
ICORELEVEL = 2
CLNT = 2
CLN = 1
CLL = 0
CLZ = 1

       N       E                     dE             d eps       ncg     rms          rms(c)
DAV:   7    -0.183887722707E+04   -0.73469E-03   -0.13463E-02 10635   0.216E-01    0.858E-02
DAV:   8    -0.183887717123E+04    0.55841E-04   -0.43970E-04  6240   0.647E-02
   1 F= -.18388772E+04 E0= -.18388772E+04  d E =-.276022E-17
the core state eigenenergies are
  73-  1s  -3978.1795  2s   -414.9197  2p   -335.6624

       N       E                     dE             d eps       ncg     rms          rms(c)
DAV:  18    -0.188452429210E+04   -0.20048E-04   -0.20042E-03  8550   0.136E-01    0.184E-01
DAV:  19    -0.188452424885E+04    0.43243E-04   -0.37480E-04  5685   0.670E-02
   1 F= -.18845242E+04 E0= -.18845242E+04  d E =-.623891E-19
```

The transitions use 1320 bands on a 3×3×2 mesh, and are amplified 600000 times. These are VASP's rows round the strongest, with the energy in eV on its own scale and ε₂ along xx, yy and zz, cut of the off-diagonal columns, which aren't used:

```
   3961.337608492734      0.593209260367      0.327980587402      0.192393635231
   3961.362610369489      0.580164389527      0.279354738025      0.175775742296
   3961.387612246243      0.537452191839      0.253176655790      0.157695568980
   3961.412614122997      0.511803502709      0.277916739015      0.145235550426
   3961.437615999751      0.515039153721      0.331731260689      0.141099373024
   3961.462617876505      0.540200441490      0.376467848173      0.151999285390
   3961.487619753259      0.548545701835      0.386413059515      0.183434206705
   3961.512621630014      0.494652405089      0.363188068172      0.229086482356
   3961.537623506768      0.391862138758      0.320785122760      0.272546851799
   3961.562625383522      0.296866279707      0.267816001200      0.298390599039
   3961.587627260276      0.251218811620      0.219802310046      0.304272169360
   3961.612629137030      0.262824549948      0.193670579252      0.289199718296
   3961.637631013784      0.307802181530      0.179731515659      0.247375682971
```

In the strongest row the mean of xx, yy and zz is 0.373, so before any further broadening σ = 3961.5 eV × (0.373/600000) × 1514 Å³/(ħc = 1973.3 eV Å) = 0.189 Mb, as 1 Å² is 100 Mb. The table's scale differs from the bands' by a constant, and on theirs that row is at 14.34 eV.

With the PAW file's arbitrary constant, the hole changes the energy by (-1884.524) − (-1838.877) = -45.647 eV, and the lowest empty level is at 5.318 eV. So on the scale with that constant, which isn't the photon's energy, the transitions begin at -40.329 eV. This site stands for Ca3.

A hole in Ca4's 1s shell, on a 2×2×2 mesh. The settings with the hole are below, and then the last cycles without it and with it.

```
ENCUT = 450
LREAL = Auto
NBANDS = 451
ISMEAR = 0
SIGMA = 0.03
NELECT = 866.0
METAGGA = R2SCAN
ICORELEVEL = 2
CLNT = 2
CLN = 1
CLL = 0
CLZ = 1

       N       E                     dE             d eps       ncg     rms          rms(c)
DAV:   7    -0.183888092930E+04   -0.73821E-03   -0.13213E-02 10725   0.214E-01    0.887E-02
DAV:   8    -0.183888087198E+04    0.57329E-04   -0.38777E-04  6120   0.639E-02
   1 F= -.18388809E+04 E0= -.18388809E+04  d E =-.256152E-11
the core state eigenenergies are
  73-  1s  -3978.2739  2s   -415.0127  2p   -335.7555

       N       E                     dE             d eps       ncg     rms          rms(c)
DAV:  17    -0.188445439399E+04    0.13580E-03   -0.20930E-04  5160   0.113E-01    0.163E-01
DAV:  18    -0.188445443557E+04   -0.41577E-04   -0.96665E-04  7995   0.112E-01
   1 F= -.18844544E+04 E0= -.18844544E+04  d E =-.398973E-26
```

The transitions use 1320 bands on a 3×3×2 mesh, and are amplified 600000 times. These are VASP's rows round the strongest, with the energy in eV on its own scale and ε₂ along xx, yy and zz, cut of the off-diagonal columns, which aren't used:

```
   3961.518016596032      0.210616174139      0.229545021444      0.182911779663
   3961.543023387549      0.182288502378      0.212039511418      0.188786335154
   3961.568030179065      0.186344380192      0.199055886684      0.224213291057
   3961.593036970582      0.211983579485      0.193217131983      0.272663247894
   3961.618043762098      0.251545152241      0.207326889542      0.341656011578
   3961.643050553615      0.288768781708      0.244831647564      0.412030763765
   3961.668057345131      0.299895822915      0.281464569898      0.427972143683
   3961.693064136648      0.288287998288      0.295122247695      0.385502204327
   3961.718070928164      0.266802698548      0.284695706445      0.332866287169
   3961.743077719680      0.225159016858      0.263665757675      0.292040181357
   3961.768084511197      0.170793614211      0.255282702003      0.272870420557
   3961.793091302713      0.136535176684      0.264087539583      0.282450803258
   3961.818098094230      0.129769995422      0.267755717728      0.293250838785
```

In the strongest row the mean of xx, yy and zz is 0.336, so before any further broadening σ = 3961.7 eV × (0.336/600000) × 1514 Å³/(ħc = 1973.3 eV Å) = 0.17 Mb, as 1 Å² is 100 Mb. The table's scale differs from the bands' by a constant, and on theirs that row is at 14.52 eV.

With the PAW file's arbitrary constant, the hole changes the energy by (-1884.454) − (-1838.881) = -45.574 eV, and the lowest empty level is at 5.288 eV. So on the scale with that constant, which isn't the photon's energy, the transitions begin at -40.285 eV. This site stands for Ca4.

A hole in Ca5's 1s shell, on a 2×2×2 mesh. The settings with the hole are below, and then the last cycles without it and with it.

```
ENCUT = 450
LREAL = Auto
NBANDS = 451
ISMEAR = 0
SIGMA = 0.03
NELECT = 866.0
METAGGA = R2SCAN
ICORELEVEL = 2
CLNT = 2
CLN = 1
CLL = 0
CLZ = 1

       N       E                     dE             d eps       ncg     rms          rms(c)
DAV:   7    -0.183888060105E+04   -0.76028E-03   -0.12966E-02 10635   0.213E-01    0.873E-02
DAV:   8    -0.183888054053E+04    0.60521E-04   -0.38208E-04  6120   0.643E-02
   1 F= -.18388805E+04 E0= -.18388805E+04  d E =-.775765E-37
the core state eigenenergies are
  73-  1s  -3978.3636  2s   -415.0991  2p   -335.8422

       N       E                     dE             d eps       ncg     rms          rms(c)
DAV:  21    -0.188437898123E+04    0.11582E-02   -0.27111E-03 10260   0.264E-01    0.262E-01
DAV:  22    -0.188437889014E+04    0.91087E-04   -0.10729E-03  9825   0.708E-02
   1 F= -.18843789E+04 E0= -.18843789E+04  d E =-.203355E-27
```

The transitions use 1320 bands on a 3×3×2 mesh, and are amplified 600000 times. These are VASP's rows round the strongest, with the energy in eV on its own scale and ε₂ along xx, yy and zz, cut of the off-diagonal columns, which aren't used:

```
   3963.919048439639      0.177665876004      0.253187692889      0.135649634659
   3963.944056774041      0.151951150515      0.277051320131      0.115425468717
   3963.969065108444      0.134879316878      0.263251498567      0.097100758481
   3963.994073442846      0.165948645395      0.230694053077      0.099716888565
   3964.019081777249      0.255622222747      0.234679741611      0.137737785139
   3964.044090111652      0.358063297112      0.273901212879      0.184481588054
   3964.069098446054      0.418963733986      0.303555317270      0.197303404021
   3964.094106780457      0.411628492585      0.308480804891      0.168966496791
   3964.119115114860      0.335447782134      0.287170568334      0.130579119072
   3964.144123449262      0.243434205603      0.235812890314      0.110036246184
   3964.169131783665      0.198087817150      0.177460441750      0.107319798671
   3964.194140118067      0.192525925278      0.136169392625      0.112512268489
   3964.219148452470      0.183719973190      0.113203843636      0.118447797474
```

In the strongest row the mean of xx, yy and zz is 0.307, so before any further broadening σ = 3964.1 eV × (0.307/600000) × 1514 Å³/(ħc = 1973.3 eV Å) = 0.155 Mb, as 1 Å² is 100 Mb. The table's scale differs from the bands' by a constant, and on theirs that row is at 16.92 eV.

With the PAW file's arbitrary constant, the hole changes the energy by (-1884.379) − (-1838.881) = -45.498 eV, and the lowest empty level is at 5.196 eV. So on the scale with that constant, which isn't the photon's energy, the transitions begin at -40.302 eV. This site stands for Ca5.

### KTaO3, a competing phase

Within 0.02 Å its space group is Pm-3m, and its cell of 5 atoms has these vectors in Å, which fix x, y and z: a₁ = (2.8158, 1.6257, 2.2990); a₂ = (-2.8158, 1.6257, 2.2990); a₃ = (0.0000, -3.2514, 2.2990). Each atom's number in VASP's tables for this cell (a supercell has its own), its site and its fractional coordinates are:

```
  1 O1    0.49089 0.99082 0.99082
  2 O1    0.99082 0.99082 0.49088
  3 O1    0.99082 0.49089 0.99082
  4 K1    0.49065 0.49065 0.49065
  5 Ta1   0.99049 0.99049 0.99049
```

(This table is printed above, under “NMR shieldings of K2NaCa6Ta6Tl2CuO24, polymorph S98”.)

Its holes are made in a supercell of 45 atoms, in which a hole's images lie at least 8.9 Å away. The electron leaves the cell, whose charge a uniform background cancels.

With this electronic permittivity, from r²SCAN for independent particles, the images' energy is 0.507 eV.

```
  frequency dependent      REAL DIELECTRIC FUNCTION (independent particle, no local field effects) density-density
     E(ev)        X           Y           Z
  ------------------------------------------------
    0.000000    4.939755    4.939755    4.939565
```

Only the diagonal is shown and used.

A hole in O1's 1s shell, on a 2×2×2 mesh. The settings with the hole are below, and then the last cycles without it and with it.

(This output is printed above, under “Core-level photoemission of K2NaCa6Ta6Tl2CuO24, polymorph S98”.)

The transitions use 496 bands on a 3×3×3 mesh, and are amplified 10000 times. These are VASP's rows round the strongest, with the energy in eV on its own scale and ε₂ along xx, yy and zz, cut of the off-diagonal columns, which aren't used:

```
    524.650555527244      0.733219171699      0.843294133172      0.657621033214
    524.673592657702      0.589670997445      0.780434365123      0.770846138038
    524.696629788159      0.513437511265      0.719866306491      0.871867942513
    524.719666918616      0.548716705086      0.807816564059      0.972196195873
    524.742704049073      0.820771713017      1.263256410952      1.216533561791
    524.765741179530      1.369546302438      2.041282655097      1.588263061213
    524.788778309987      1.895275329205      2.538811004843      1.760016240166
    524.811815440445      2.031382494602      2.230072154930      1.508815999693
    524.834852570902      1.835616388551      1.454062807200      1.125193206032
    524.857889701359      1.582407130350      0.956683441460      1.060745934730
    524.880926831816      1.383357982377      1.015598636009      1.325588008094
    524.903963962273      1.300791112419      1.383339012478      1.533868015527
    524.927001092731      1.378882674398      1.712157806796      1.451233843029
```

In the strongest row the mean of xx, yy and zz is 2.06, so before any further broadening σ = 524.8 eV × (2.06/10000) × 568 Å³/(ħc = 1973.3 eV Å) = 3.12 Mb, as 1 Å² is 100 Mb. The table's scale differs from the bands' by a constant, and on theirs that row is at 10.08 eV.

With the PAW file's arbitrary constant, the hole changes the energy by (-912.282) − (-783.345) = -128.937 eV, and the lowest empty level is at 2.745 eV. So on the scale with that constant, which isn't the photon's energy, the transitions begin at -126.192 eV. This site stands for O1.

A hole in K1's 1s shell, on a 2×2×2 mesh. The settings with the hole are below, and then the last cycles without it and with it.

```
ENCUT = 450
LREAL = Auto
NBANDS = 171
ISMEAR = 0
SIGMA = 0.03
NELECT = 326.0
METAGGA = R2SCAN
ICORELEVEL = 2
CLNT = 2
CLN = 1
CLL = 0
CLZ = 1

       N       E                     dE             d eps       ncg     rms          rms(c)
DAV:   6    -0.785961280341E+03   -0.33165E-04   -0.14040E-03  3360   0.128E-01    0.615E-02
DAV:   7    -0.785961292249E+03   -0.11908E-04   -0.24631E-04  2644   0.546E-02
   1 F= -.78596129E+03 E0= -.78596129E+03  d E =-.578871E-17
the core state eigenenergies are
  28-  1s  -3551.6585  2s   -356.2028  2p   -283.1525

       N       E                     dE             d eps       ncg     rms          rms(c)
DAV:  31    -0.805253102046E+03    0.32112E-03   -0.60694E-04  3288   0.806E-02    0.107E-01
DAV:  32    -0.805253103711E+03   -0.16643E-05   -0.60601E-05  1632   0.255E-02
   1 F= -.80525310E+03 E0= -.80525310E+03  d E =-.628691E-29
```

The transitions use 496 bands on a 3×3×3 mesh, and are amplified 500000 times. These are VASP's rows round the strongest, with the energy in eV on its own scale and ε₂ along xx, yy and zz, cut of the off-diagonal columns, which aren't used:

```
   3538.737462498953      0.826507686219      0.745795813950      0.724740771753
   3538.761948516721      0.525523225503      0.414297055909      0.386475768726
   3538.786434534488      0.560445027700      0.440453596063      0.411249301102
   3538.810920552256      0.774203476838      0.718347702661      0.705866252766
   3538.835406570024      1.351126020730      1.391819583236      1.403761947519
   3538.859892587791      2.324323959286      2.461067887766      2.496266253575
   3538.884378605559      2.978059075033      3.208239152755      3.264748707330
   3538.908864623326      2.680221298936      2.950835287003      3.015914156737
   3538.933350641094      1.763986464906      1.985372920811      2.038726577282
   3538.957836658862      0.883407635749      1.013631289702      1.045708345789
   3538.982322676629      0.345463889746      0.420488314044      0.439686190941
   3539.006808694397      0.154140584534      0.247723172153      0.271848856843
   3539.031294712164      0.181607624694      0.330651597531      0.368365466294
```

In the strongest row the mean of xx, yy and zz is 3.15, so before any further broadening σ = 3538.9 eV × (3.15/500000) × 568 Å³/(ħc = 1973.3 eV Å) = 0.642 Mb, as 1 Å² is 100 Mb. The table's scale differs from the bands' by a constant, and on theirs that row is at 14.67 eV.

With the PAW file's arbitrary constant, the hole changes the energy by (-805.253) − (-785.961) = -19.292 eV, and the lowest empty level is at 3.169 eV. So on the scale with that constant, which isn't the photon's energy, the transitions begin at -16.122 eV. This site stands for K1.

### NaTaO3, a competing phase

Within 0.02 Å its space group is Pmc21, and its cell of 20 atoms has these vectors in Å, which fix x, y and z: a₁ = (0.0000, 5.4252, 0.0000); a₂ = (0.0000, 0.0000, 5.5072); a₃ = (7.7384, 0.0000, 0.0000). Each atom's number in VASP's tables for this cell (a supercell has its own), its site and its fractional coordinates are:

(This output is printed above, under “NMR shieldings of K2NaCa6Ta6Tl2CuO24, polymorph S98”.)

(This table is printed above, under “NMR shieldings of K2NaCa6Ta6Tl2CuO24, polymorph S98”.)

Its holes are made in a supercell of 80 atoms, in which a hole's images lie at least 10.9 Å away. The electron leaves the cell, whose charge a uniform background cancels.

With this electronic permittivity, from r²SCAN for independent particles, the images' energy is 0.448 eV.

```
  frequency dependent      REAL DIELECTRIC FUNCTION (independent particle, no local field effects) density-density
     E(ev)        X           Y           Z
  ------------------------------------------------
    0.000000    4.754848    4.735658    4.790342
```

Only the diagonal is shown and used.

A hole in O3's 1s shell, on a 2×2×2 mesh. The settings with the hole are below, and then the last cycles without it and with it.

(This output is printed above, under “Core-level photoemission of K2NaCa6Ta6Tl2CuO24, polymorph S98”.)

The transitions use 768 bands on a 3×3×3 mesh, and are amplified 10000 times. These are VASP's rows round the strongest, with the energy in eV on its own scale and ε₂ along xx, yy and zz, cut of the off-diagonal columns, which aren't used:

```
    520.344671951970      0.030469688704      0.041219026571      0.037899514928
    520.367489013985      0.079108302894      0.075137099902      0.072262453652
    520.390306076000      0.306077257814      0.221019788458      0.216640462710
    520.413123138015      0.913381521015      0.546318972917      0.540498615819
    520.435940200030      1.952589517022      0.995683163831      0.995900162364
    520.458757262045      3.017100269857      1.376020243845      1.395970529325
    520.481574324060      3.459614705701      1.529074731780      1.574572874573
    520.504391386075      3.083966503663      1.442243201154      1.497758274446
    520.527208448090      2.271984388763      1.175229142202      1.212574751187
    520.550025510105      1.443124564824      0.808196378650      0.812769495197
    520.572842572120      0.788443520158      0.455914647745      0.437898511099
    520.595659634135      0.362658488471      0.210659462968      0.189560252430
    520.618476696150      0.138166375019      0.080648926076      0.067436041230
```

In the strongest row the mean of xx, yy and zz is 2.19, so before any further broadening σ = 520.5 eV × (2.19/10000) × 925 Å³/(ħc = 1973.3 eV Å) = 5.34 Mb, as 1 Å² is 100 Mb. The table's scale differs from the bands' by a constant, and on theirs that row is at 5.78 eV.

With the PAW file's arbitrary constant, the hole changes the energy by (-1485.454) − (-1355.030) = -130.424 eV, and the lowest empty level is at 4.686 eV. So on the scale with that constant, which isn't the photon's energy, the transitions begin at -125.739 eV. This site stands for O1, O2, O3, O4.

A hole in Na2's 1s shell, on a 2×2×2 mesh. The settings with the hole are below, and then the last cycles without it and with it.

(This output is printed above, under “Core-level photoemission of K2NaCa6Ta6Tl2CuO24, polymorph S98”.)

The transitions use 768 bands on a 3×3×3 mesh, and are amplified 40000 times. These are VASP's rows round the strongest, with the energy in eV on its own scale and ε₂ along xx, yy and zz, cut of the off-diagonal columns, which aren't used:

```
   1044.918604911519      0.158533000008      0.199129736986      0.261945730449
   1044.943593061941      0.145159851936      0.185870648443      0.240619329991
   1044.968581212363      0.246442243775      0.175164112866      0.263389840604
   1044.993569362786      0.535938889090      0.201249217459      0.351566212400
   1045.018557513208      0.931487761830      0.297450720593      0.475271182438
   1045.043545663630      1.184255366552      0.446986621406      0.557609050720
   1045.068533814053      1.128884626007      0.561347424665      0.548009609789
   1045.093521964475      0.838873246738      0.538914641840      0.485762490091
   1045.118510114897      0.499602538972      0.413868686139      0.488528452042
   1045.143498265320      0.267448437762      0.311205586830      0.571225474631
   1045.168486415742      0.173687853825      0.255006965614      0.585846991049
   1045.193474566164      0.161541039974      0.236907640297      0.519993390704
   1045.218462716587      0.201190059470      0.321057117598      0.533475467552
```

In the strongest row the mean of xx, yy and zz is 0.746, so before any further broadening σ = 1045.1 eV × (0.746/40000) × 925 Å³/(ħc = 1973.3 eV Å) = 0.914 Mb, as 1 Å² is 100 Mb. The table's scale differs from the bands' by a constant, and on theirs that row is at 11.32 eV.

With the PAW file's arbitrary constant, the hole changes the energy by (-1540.525) − (-1354.962) = -185.563 eV, and the lowest empty level is at 4.897 eV. So on the scale with that constant, which isn't the photon's energy, the transitions begin at -180.665 eV. This site stands for Na1, Na2.

### Tl2O, a competing phase

Within 0.02 Å its space group is R-3m, and its cell of 6 atoms has these vectors in Å, which fix x, y and z: a₁ = (-3.5104, 0.0000, 0.0000); a₂ = (1.7552, -3.0401, 0.0000); a₃ = (1.7552, 1.0134, 12.7663). Each atom's number in VASP's tables for this cell (a supercell has its own), its site and its fractional coordinates are:

```
  1 O1    0.16697 0.58349 0.75046
  2 O1    0.83303 0.41651 0.24954
  3 Tl1   0.57944 0.28972 0.86915
  4 Tl1   0.42057 0.71028 0.13085
  5 Tl2   0.75490 0.87745 0.63235
  6 Tl2   0.24510 0.12255 0.36765
```

(This table is printed above, under “Field gradients at the nuclei of K2NaCa6Ta6Tl2CuO24, polymorph S98”.)

Its holes are made in a supercell of 42 atoms, in which a hole's images lie at least 9.3 Å away. The electron leaves the cell, whose charge a uniform background cancels.

With this electronic permittivity, from r²SCAN for independent particles, the images' energy is 0.154 eV.

(This output is printed above, under “Core-level photoemission of K2NaCa6Ta6Tl2CuO24, polymorph S98”.)

A hole in O1's 1s shell, on a 3×3×2 mesh. The settings with the hole are below, and then the last cycles without it and with it.

(This output is printed above, under “Core-level photoemission of K2NaCa6Ta6Tl2CuO24, polymorph S98”.)

The transitions use 624 bands on a 3×3×2 mesh, and are amplified 10000 times. These are VASP's rows round the strongest, with the energy in eV on its own scale and ε₂ along xx, yy and zz, cut of the off-diagonal columns, which aren't used:

```
    520.504265766496      0.428987431827      0.794721947142      0.716611245057
    520.523600911681      0.400399932206      0.982545793698      0.716257622953
    520.542936056866      0.437302704911      1.114359779143      0.685888120357
    520.562271202052      0.555506977179      1.142203925638      0.648744733598
    520.581606347237      0.752499619211      1.083529815082      0.648975411355
    520.600941492422      0.963994363198      0.995875734039      0.704218218985
    520.620276637607      1.072620204490      0.900810733001      0.774763630148
    520.639611782792      1.019674082083      0.777715974750      0.815014658360
    520.658946927977      0.879092017054      0.635824103114      0.841929999814
    520.678282073162      0.775480403283      0.529950979002      0.894036344457
    520.697617218347      0.760549469560      0.487966382863      0.940585867655
    520.716952363532      0.790863713138      0.473191002418      0.905057045988
    520.736287508717      0.790115047428      0.438038245321      0.767977117404
```

In the strongest row the mean of xx, yy and zz is 0.916, so before any further broadening σ = 520.6 eV × (0.916/10000) × 954 Å³/(ħc = 1973.3 eV Å) = 2.3 Mb, as 1 Å² is 100 Mb. The table's scale differs from the bands' by a constant, and on theirs that row is at 5.92 eV.

With the PAW file's arbitrary constant, the hole changes the energy by (-1735.799) − (-1604.046) = -131.753 eV, and the lowest empty level is at 3.725 eV. So on the scale with that constant, which isn't the photon's energy, the transitions begin at -128.028 eV. This site stands for O1.

### Cu2O, a competing phase

Within 0.02 Å its space group is Pn-3m, and its cell of 6 atoms has these vectors in Å, which fix x, y and z: a₁ = (4.2335, 0.0000, 0.0000); a₂ = (0.0000, 4.2335, 0.0000); a₃ = (0.0000, 0.0000, 4.2335). Each atom's number in VASP's tables for this cell (a supercell has its own), its site and its fractional coordinates are:

```
  1 O1    0.50000 0.50000 0.50000
  2 O1    0.00000 0.00000 0.00000
  3 Cu1   0.25000 0.25000 0.75000
  4 Cu1   0.75000 0.25000 0.25000
  5 Cu1   0.25000 0.75000 0.25000
  6 Cu1   0.75000 0.75000 0.75000
```

| Site | Atoms in the cell | Neighbours (within 1.2 times either atom's nearest, as they are or scaled by covalent radii, with no atom but hydrogen between; a cation among anions lists only those) |
| --- | --- | --- |
| O1 | 2 | 4 Cu at 1.83 Å |
| Cu1 | 4 | 2 O at 1.83 Å |

Its holes are made in a supercell of 48 atoms, in which a hole's images lie at least 8.5 Å away. The electron leaves the cell, whose charge a uniform background cancels.

With this electronic permittivity, from r²SCAN for independent particles, the images' energy is 0.293 eV.

(This output is printed above, under “Core-level photoemission of K2NaCa6Ta6Tl2CuO24, polymorph S98”.)

A hole in O1's 1s shell, on a 3×3×3 mesh. The settings with the hole are below, and then the last cycles without it and with it.

(This output is printed above, under “Core-level photoemission of K2NaCa6Ta6Tl2CuO24, polymorph S98”.)

The transitions use 576 bands on a 4×3×4 mesh, and are amplified 10000 times. These are VASP's rows round the strongest, with the energy in eV on its own scale and ε₂ along xx, yy and zz, cut of the off-diagonal columns, which aren't used:

```
    521.396940485092      0.633999919197      1.897229225885      0.966289705816
    521.418029453459      0.657977673434      1.903755054571      0.728383580688
    521.439118421826      0.805250936729      1.746889863017      0.645178234829
    521.460207390194      1.087183190174      1.644078370218      0.711998592267
    521.481296358561      1.533560559897      1.714861260817      0.918768483308
    521.502385326928      2.079616860191      1.826240164346      1.293370261141
    521.523474295295      2.415574162597      1.756405086648      1.744962438641
    521.544563263662      2.250851824062      1.450464106262      1.973000554052
    521.565652232029      1.752689553504      1.073246548178      1.750488960429
    521.586741200397      1.402678877014      0.840034102669      1.248138458059
    521.607830168764      1.444749255501      0.819070965636      0.878932120450
    521.628919137131      1.700834201064      0.906092931151      0.895417503036
    521.650008105498      1.865050951381      0.951233565022      1.258285936377
```

In the strongest row the mean of xx, yy and zz is 1.97, so before any further broadening σ = 521.5 eV × (1.97/10000) × 607 Å³/(ħc = 1973.3 eV Å) = 3.16 Mb, as 1 Å² is 100 Mb. The table's scale differs from the bands' by a constant, and on theirs that row is at 6.82 eV.

With the PAW file's arbitrary constant, the hole changes the energy by (-595.928) − (-465.575) = -130.353 eV, and the lowest empty level is at 5.513 eV. So on the scale with that constant, which isn't the photon's energy, the transitions begin at -124.839 eV. This site stands for O1.

A hole in Cu1's 1s shell, on a 3×3×3 mesh. The settings with the hole are below, and then the last cycles without it and with it.

```
ENCUT = 450
LREAL = Auto
NBANDS = 232
ISMEAR = 0
SIGMA = 0.03
METAGGA = R2SCAN
ICORELEVEL = 2
CLNT = 2
CLN = 1
CLL = 0
CLZ = 1
NELECT = 448.0

       N       E                     dE             d eps       ncg     rms          rms(c)
DAV:  10    -0.465652146179E+03   -0.14005E-03   -0.11639E-03 10072   0.275E-01    0.416E-02
DAV:  11    -0.465652129567E+03    0.16611E-04   -0.25760E-04  5832   0.197E-01
   1 F= -.46565213E+03 E0= -.46565213E+03  d E =-.326103E-19
the core state eigenenergies are
  17-  1s  -8904.7362  2s  -1075.1464  2p   -930.7970  3s   -115.2040  3p    -71.8237

       N       E                     dE             d eps       ncg     rms          rms(c)
DAV:  13    -0.525971240248E+03   -0.53280E-04   -0.43895E-04  6576   0.136E-01    0.166E-01
DAV:  14    -0.525971248788E+03   -0.85395E-05   -0.10884E-05  3584   0.230E-02
   1 F= -.52597125E+03 E0= -.52597125E+03  d E =-.198466E-22
```

The transitions use 576 bands on a 4×3×4 mesh, and are amplified 3e+06 times. These are VASP's rows round the strongest, with the energy in eV on its own scale and ε₂ along xx, yy and zz, cut of the off-diagonal columns, which aren't used:

```
   8871.748896190666      0.682734141540      0.815810162140      1.047408014665
   8871.773007045469      0.543768132703      0.828628547690      1.021485810050
   8871.797117900272      0.483679105096      0.778374581039      0.891117386986
   8871.821228755078      0.571351451695      0.732831146864      0.738887136416
   8871.845339609881      0.817644501861      0.805142199139      0.700801229443
   8871.869450464685      1.061181406874      0.949287835666      0.788649442398
   8871.893561319490      1.106518321102      0.969191011106      0.871240186846
   8871.917672174293      0.998230549500      0.821788652858      0.885456670892
   8871.941783029097      0.901051219582      0.691891738184      0.848469764399
   8871.965893883902      0.814586681618      0.707108058611      0.748663457060
   8871.990004738705      0.662532057525      0.778340770581      0.610183303862
   8872.014115593509      0.499809637107      0.765220016248      0.517921394600
   8872.038226448314      0.465460553118      0.700283362246      0.539335131103
```

In the strongest row the mean of xx, yy and zz is 0.982, so before any further broadening σ = 8871.9 eV × (0.982/3e+06) × 607 Å³/(ħc = 1973.3 eV Å) = 0.0894 Mb, as 1 Å² is 100 Mb. The table's scale differs from the bands' by a constant, and on theirs that row is at 21.45 eV.

With the PAW file's arbitrary constant, the hole changes the energy by (-525.971) − (-465.652) = -60.319 eV, and the lowest empty level is at 5.417 eV. So on the scale with that constant, which isn't the photon's energy, the transitions begin at -54.902 eV. This site stands for Cu1.

### The spectra

Each is the mean over directions and sites, broadened by a Gaussian of 0.7 eV and a Lorentzian of 0.4 eV. Energies are counted from where the reference's curve first reaches half its greatest height. Two crystals' maxima need not be the same features. So the reference's whole curve is moved, in steps of 0.01 eV up to 4 either way, and scaled, until it fits the other best by least squares, leaving out the last 4 eV. The misfit is the root mean square of what is left, as a share of the curve's own, and the shift is given only where that is under 15%. Transitions are kept up to 20 eV above the lowest empty level, or until bands run out, so an edge with weak low states ends soon after its main peak. A charged cell's images would raise a tightly bound final state by their energy and lower a free one by as much, so they aren't corrected for. The error bar is the largest of the difference between two crystals' image energies, the fit's own uncertainty, taken as half the range of shifts whose misfit is within a tenth of the best, and the spectra's step of 0.05 eV. Ta's edge in K2NaCa6Ta6Tl2CuO24 wasn't calculated. Tl's edge in K2NaCa6Ta6Tl2CuO24 wasn't calculated. K's curve in S98 rests only on K2 (of 2 sites). No edge came from K1, which may differ. Ca's curve in S98 rests only on Ca1, Ca4 and Ca5 (of 6 sites). No edge came from Ca3, which may differ. In S98 these sites' edges stand in for their element's other sites: O4, O8, O11, O12, O13, O22, O23 and O24 (of 24 sites).

#### O

The curves' zero, the half height of Ca4Ta2O9's, lies at -125.28 eV on the scale with the file's constant. The cross-sections are in Mb per atom.

| Energy (eV) | K2NaCa6Ta6Tl2CuO24 (S98) | Ca4Ta2O9 | KTaO3 | NaTaO3 | Tl2O | Cu2O |
| --- | --- | --- | --- | --- | --- | --- |
| -5.75 | 0 | 0 | 0 | 0 | 0.0058 | 0 |
| -5.50 | 0.00113 | 0.00113 | 0 | 0 | 0.00685 | 0 |
| -5.25 | 0.00174 | 0.00145 | 0 | 0.00119 | 0.00798 | 0 |
| -5.00 | 0.00236 | 0.00195 | 0.00176 | 0.00174 | 0.00939 | 0 |
| -4.75 | 0.00301 | 0.00246 | 0.00239 | 0.00223 | 0.0114 | 0 |
| -4.50 | 0.00359 | 0.00288 | 0.00306 | 0.003 | 0.0143 | 0 |
| -4.25 | 0.0042 | 0.00331 | 0.00362 | 0.00351 | 0.0193 | 0 |
| -4.00 | 0.00485 | 0.00378 | 0.00425 | 0.00405 | 0.0269 | 0.00219 |
| -3.75 | 0.00559 | 0.00434 | 0.00488 | 0.00467 | 0.035 | 0.00325 |
| -3.50 | 0.00647 | 0.00497 | 0.00556 | 0.00535 | 0.0403 | 0.00437 |
| -3.25 | 0.00754 | 0.00571 | 0.00637 | 0.00614 | 0.0448 | 0.00569 |
| -3.00 | 0.00882 | 0.00667 | 0.00737 | 0.00704 | 0.056 | 0.00684 |
| -2.75 | 0.0105 | 0.00831 | 0.00855 | 0.00816 | 0.08 | 0.00799 |
| -2.50 | 0.0127 | 0.0102 | 0.0101 | 0.0095 | 0.12 | 0.00925 |
| -2.25 | 0.0157 | 0.0127 | 0.012 | 0.0112 | 0.179 | 0.0107 |
| -2.00 | 0.02 | 0.0159 | 0.0147 | 0.0134 | 0.253 | 0.0125 |
| -1.75 | 0.0265 | 0.0202 | 0.0185 | 0.0164 | 0.355 | 0.0145 |
| -1.50 | 0.0372 | 0.0263 | 0.0247 | 0.0208 | 0.518 | 0.017 |
| -1.25 | 0.0564 | 0.0361 | 0.0351 | 0.0275 | 0.748 | 0.0203 |
| -1.00 | 0.0922 | 0.054 | 0.0556 | 0.0387 | 0.983 | 0.0252 |
| -0.75 | 0.156 | 0.0929 | 0.0966 | 0.0606 | 1.14 | 0.0326 |
| -0.50 | 0.252 | 0.182 | 0.168 | 0.104 | 1.17 | 0.0422 |
| -0.25 | 0.374 | 0.35 | 0.262 | 0.185 | 1.07 | 0.0524 |
| +0.00 | 0.518 | 0.546 | 0.372 | 0.321 | 0.903 | 0.0647 |
| +0.25 | 0.662 | 0.644 | 0.508 | 0.525 | 0.748 | 0.087 |
| +0.50 | 0.758 | 0.617 | 0.657 | 0.745 | 0.653 | 0.133 |
| +0.75 | 0.769 | 0.561 | 0.752 | 0.851 | 0.635 | 0.227 |
| +1.00 | 0.7 | 0.5 | 0.754 | 0.805 | 0.681 | 0.409 |
| +1.25 | 0.588 | 0.411 | 0.678 | 0.692 | 0.747 | 0.705 |
| +1.50 | 0.478 | 0.32 | 0.56 | 0.558 | 0.799 | 1.07 |
| +1.75 | 0.399 | 0.264 | 0.436 | 0.429 | 0.828 | 1.35 |
| +2.00 | 0.354 | 0.242 | 0.329 | 0.339 | 0.836 | 1.46 |
| +2.25 | 0.336 | 0.251 | 0.247 | 0.281 | 0.817 | 1.43 |
| +2.50 | 0.34 | 0.315 | 0.196 | 0.233 | 0.768 | 1.31 |
| +2.75 | 0.367 | 0.458 | 0.169 | 0.193 | 0.717 | 1.12 |
| +3.00 | 0.428 | 0.645 | 0.154 | 0.162 | 0.702 | 0.91 |
| +3.25 | 0.525 | 0.799 | 0.147 | 0.14 | 0.716 | 0.755 |
| +3.50 | 0.647 | 0.893 | 0.158 | 0.131 | 0.724 | 0.659 |
| +3.75 | 0.765 | 0.936 | 0.207 | 0.149 | 0.703 | 0.578 |
| +4.00 | 0.85 | 0.944 | 0.311 | 0.206 | 0.647 | 0.49 |
| +4.25 | 0.904 | 0.952 | 0.441 | 0.302 | 0.56 | 0.421 |
| +4.50 | 0.943 | 0.988 | 0.537 | 0.437 | 0.461 | 0.403 |
| +4.75 | 0.964 | 1.03 | 0.59 | 0.625 | 0.37 | 0.427 |
| +5.00 | 0.956 | 1.03 | 0.661 | 0.86 | 0.302 | 0.453 |
| +5.25 | 0.926 | 0.969 | 0.786 | 1.05 | 0.262 | 0.438 |
| +5.50 | 0.886 | 0.885 | 0.931 | 1.09 | 0.244 | 0.385 |
| +5.75 | 0.846 | 0.821 | 1.06 | 1.03 | 0.237 | 0.333 |
| +6.00 | 0.804 | 0.785 | 1.2 | 1.03 | 0.229 | 0.306 |
| +6.25 | 0.749 | 0.765 | 1.36 | 1.11 | 0.22 | 0.299 |
| +6.50 | 0.683 | 0.748 | 1.46 | 1.17 | 0.224 | 0.304 |
| +6.75 | 0.622 | 0.729 | 1.42 | 1.14 | 0.256 | 0.316 |
| +7.00 | 0.582 | 0.708 | 1.27 | 1.05 | 0.316 | 0.341 |
| +7.25 | 0.563 | 0.683 | 1.1 | 0.995 | 0.374 | 0.388 |
| +7.50 | 0.558 | 0.654 | 0.975 | 0.968 | 0.404 | 0.452 |
| +7.75 | 0.559 | 0.624 | 0.915 | 0.959 | 0.407 | 0.514 |
| +8.00 | 0.562 | 0.597 | 0.929 | 0.949 | 0.402 | 0.548 |
| +8.25 | 0.563 | 0.573 | 0.963 | 0.913 | 0.416 | 0.54 |
| +8.50 | 0.559 | 0.552 | 0.938 | 0.845 | 0.469 | 0.498 |
| +8.75 | 0.545 | 0.535 | 0.832 | 0.765 | 0.538 | 0.437 |
| +9.00 | 0.526 | 0.521 | 0.683 | 0.705 | 0.57 | 0.384 |
| +9.25 | 0.511 | 0.51 | 0.549 | 0.67 | 0.547 | 0.358 |
| +9.50 | 0.507 | 0.506 | 0.455 | 0.647 | 0.51 | 0.358 |
| +9.75 | 0.512 | 0.514 | 0.377 | 0.625 | 0.488 | 0.366 |
| +10.00 | 0.527 | 0.54 | 0.304 | 0.612 | 0.471 | 0.371 |
| +10.25 | 0.55 | 0.584 | 0.265 | 0.604 | 0.439 | 0.382 |
| +10.50 | 0.572 | 0.651 | 0.288 | 0.597 | 0.38 | 0.416 |
| +10.75 | 0.583 | 0.734 | 0.37 | 0.59 | 0.3 | 0.474 |
| +11.00 | 0.581 | 0.797 | 0.484 | 0.597 | 0.219 | 0.541 |
| +11.25 | 0.576 | 0.801 | 0.607 | 0.63 | 0.157 | 0.603 |
| +11.50 | 0.575 | 0.748 | 0.695 | 0.682 | 0.129 | 0.66 |
| +11.75 | 0.574 | 0.666 | 0.704 | 0.732 | 0.13 | 0.723 |
| +12.00 | 0.567 | 0.579 | 0.665 | 0.758 | 0.14 | 0.81 |
| +12.25 | 0.554 | 0.507 | 0.652 | 0.75 | 0.136 | 0.928 |
| +12.50 | 0.534 | 0.46 | 0.678 | 0.708 | 0.116 | 1.04 |
| +12.75 | 0.507 | 0.426 | 0.69 | 0.641 | 0.0924 | 1.09 |
| +13.00 | 0.481 | 0.394 | 0.653 | 0.569 | 0.0779 | 1.04 |
| +13.25 | 0.457 | 0.362 | 0.583 | 0.504 | 0.078 | 0.935 |
| +13.50 | 0.435 | 0.335 | 0.526 | 0.454 | 0.0915 | 0.838 |
| +13.75 | 0.408 | 0.317 | 0.5 | 0.414 | 0.112 | 0.778 |
| +14.00 | 0.382 | 0.308 | 0.481 | 0.381 | 0.132 | 0.738 |
| +14.25 | 0.363 | 0.303 | 0.436 | 0.353 | 0.148 | 0.689 |
| +14.50 | 0.356 | 0.297 | 0.368 | 0.33 | 0.162 | 0.639 |
| +14.75 | 0.357 | 0.292 | 0.302 | 0.311 | 0.178 | 0.604 |
| +15.00 | 0.36 | 0.291 | 0.244 | 0.298 | 0.205 | 0.583 |
| +15.25 | 0.358 | 0.295 | 0.198 | 0.292 | 0.238 | 0.565 |
| +15.50 | 0.352 | 0.296 | 0.17 | 0.29 | 0.27 | 0.546 |
| +15.75 | 0.345 | 0.292 | 0.156 | 0.286 | 0.301 | 0.526 |
| +16.00 | 0.339 | 0.287 | 0.15 | 0.28 | 0.329 | 0.51 |
| +16.25 | 0.335 | 0.286 | 0.144 | 0.272 |  | 0.498 |
| +16.50 | 0.333 | 0.284 | 0.132 | 0.263 |  | 0.474 |
| +16.75 | 0.33 | 0.276 | 0.123 | 0.251 |  | 0.432 |
| +17.00 | 0.327 | 0.266 | 0.119 | 0.237 |  | 0.395 |
| +17.25 | 0.324 | 0.263 | 0.122 | 0.228 |  | 0.383 |
| +17.50 | 0.323 | 0.268 | 0.133 | 0.223 |  | 0.39 |
| +17.75 |  | 0.273 | 0.15 | 0.221 |  | 0.392 |
| +18.00 |  | 0.27 |  | 0.223 |  | 0.371 |
| +18.25 |  | 0.264 |  | 0.229 |  | 0.332 |
| +18.50 |  | 0.264 |  |  |  | 0.295 |
| +18.75 |  | 0.278 |  |  |  | 0.275 |
| +19.00 |  |  |  |  |  | 0.275 |
| +19.25 |  |  |  |  |  | 0.294 |

#### Na

The curves' zero, the half height of NaTaO3's, lies at -175.63 eV on the scale with the file's constant. The cross-sections are in Mb per atom.

| Energy (eV) | K2NaCa6Ta6Tl2CuO24 (S98) | NaTaO3 |
| --- | --- | --- |
| -8.75 | 0 | 0 |
| -8.50 | 0 | 0 |
| -8.25 | 0 | 0 |
| -8.00 | 0.000309 | 0 |
| -7.75 | 0.000362 | 0 |
| -7.50 | 0.000431 | 0 |
| -7.25 | 0.000574 | 0 |
| -7.00 | 0.000747 | 0 |
| -6.75 | 0.000955 | 0 |
| -6.50 | 0.00122 | 0 |
| -6.25 | 0.00157 | 0 |
| -6.00 | 0.00204 | 0.000508 |
| -5.75 | 0.00267 | 0.000786 |
| -5.50 | 0.00355 | 0.00117 |
| -5.25 | 0.00497 | 0.00168 |
| -5.00 | 0.00773 | 0.00232 |
| -4.75 | 0.0129 | 0.00325 |
| -4.50 | 0.0205 | 0.00454 |
| -4.25 | 0.0287 | 0.00632 |
| -4.00 | 0.0348 | 0.00883 |
| -3.75 | 0.0378 | 0.0121 |
| -3.50 | 0.0392 | 0.0159 |
| -3.25 | 0.0406 | 0.0203 |
| -3.00 | 0.0432 | 0.0245 |
| -2.75 | 0.0474 | 0.0269 |
| -2.50 | 0.052 | 0.0277 |
| -2.25 | 0.0568 | 0.028 |
| -2.00 | 0.0662 | 0.0275 |
| -1.75 | 0.0875 | 0.0268 |
| -1.50 | 0.12 | 0.0284 |
| -1.25 | 0.152 | 0.0357 |
| -1.00 | 0.173 | 0.0522 |
| -0.75 | 0.187 | 0.0797 |
| -0.50 | 0.196 | 0.12 |
| -0.25 | 0.201 | 0.176 |
| +0.00 | 0.202 | 0.243 |
| +0.25 | 0.201 | 0.294 |
| +0.50 | 0.2 | 0.311 |
| +0.75 | 0.203 | 0.31 |
| +1.00 | 0.209 | 0.331 |
| +1.25 | 0.215 | 0.382 |
| +1.50 | 0.217 | 0.431 |
| +1.75 | 0.214 | 0.455 |
| +2.00 | 0.205 | 0.466 |
| +2.25 | 0.192 | 0.465 |
| +2.50 | 0.183 | 0.437 |
| +2.75 | 0.186 | 0.382 |
| +3.00 | 0.206 | 0.321 |
| +3.25 | 0.238 | 0.269 |
| +3.50 | 0.266 | 0.225 |
| +3.75 | 0.272 | 0.192 |
| +4.00 | 0.259 | 0.173 |
| +4.25 | 0.241 | 0.168 |
| +4.50 | 0.228 | 0.171 |
| +4.75 | 0.219 | 0.175 |
| +5.00 | 0.214 | 0.174 |
| +5.25 | 0.213 | 0.167 |
| +5.50 | 0.223 | 0.156 |
| +5.75 | 0.243 | 0.147 |
| +6.00 | 0.267 | 0.144 |
| +6.25 | 0.282 | 0.147 |
| +6.50 | 0.279 | 0.152 |
| +6.75 | 0.262 | 0.155 |
| +7.00 | 0.244 | 0.154 |
| +7.25 | 0.23 | 0.149 |
| +7.50 | 0.221 | 0.144 |
| +7.75 | 0.213 | 0.138 |
| +8.00 | 0.207 | 0.13 |
| +8.25 | 0.202 | 0.122 |
| +8.50 | 0.199 | 0.116 |
| +8.75 | 0.194 | 0.11 |
| +9.00 | 0.185 | 0.104 |
| +9.25 | 0.172 | 0.098 |
| +9.50 | 0.16 | 0.0928 |
| +9.75 | 0.148 | 0.0892 |
| +10.00 | 0.137 | 0.0866 |
| +10.25 | 0.127 | 0.0861 |
| +10.50 | 0.119 | 0.0877 |
| +10.75 | 0.116 | 0.0895 |
| +11.00 | 0.116 | 0.09 |
| +11.25 | 0.119 | 0.0888 |
| +11.50 | 0.121 | 0.0865 |
| +11.75 | 0.121 | 0.0836 |
| +12.00 | 0.118 | 0.0805 |
| +12.25 | 0.111 | 0.0784 |
| +12.50 | 0.103 | 0.0787 |
| +12.75 | 0.0976 | 0.0819 |
| +13.00 | 0.0955 | 0.087 |
| +13.25 |  | 0.0929 |
| +13.50 |  | 0.0985 |
| +13.75 |  | 0.103 |

#### K

The curves' zero, the half height of KTaO3's, lies at -8.97 eV on the scale with the file's constant. The cross-sections are in Mb per atom.

| Energy (eV) | K2NaCa6Ta6Tl2CuO24 (S98) | KTaO3 |
| --- | --- | --- |
| -10.15 | 0 | 0 |
| -9.90 | 0 | 0 |
| -9.65 | 0 | 0 |
| -9.40 | 0 | 0 |
| -9.15 | 0 | 0 |
| -8.90 | 0 | 0 |
| -8.65 | 0 | 0 |
| -8.40 | 0.000139 | 0 |
| -8.15 | 0.0002 | 0 |
| -7.90 | 0.000267 | 0 |
| -7.65 | 0.000336 | 0 |
| -7.40 | 0.000419 | 0 |
| -7.15 | 0.000524 | 0 |
| -6.90 | 0.000649 | 0 |
| -6.65 | 0.000805 | 0.000297 |
| -6.40 | 0.00102 | 0.000451 |
| -6.15 | 0.00139 | 0.00065 |
| -5.90 | 0.0021 | 0.000917 |
| -5.65 | 0.00325 | 0.00133 |
| -5.40 | 0.0047 | 0.0019 |
| -5.15 | 0.00612 | 0.00252 |
| -4.90 | 0.00753 | 0.00309 |
| -4.65 | 0.00918 | 0.00378 |
| -4.40 | 0.0111 | 0.00463 |
| -4.15 | 0.0131 | 0.00534 |
| -3.90 | 0.0149 | 0.00556 |
| -3.65 | 0.0169 | 0.00523 |
| -3.40 | 0.0201 | 0.0047 |
| -3.15 | 0.0257 | 0.00433 |
| -2.90 | 0.035 | 0.0043 |
| -2.65 | 0.0477 | 0.0048 |
| -2.40 | 0.0592 | 0.00606 |
| -2.15 | 0.0639 | 0.00815 |
| -1.90 | 0.062 | 0.0113 |
| -1.65 | 0.0581 | 0.0164 |
| -1.40 | 0.0554 | 0.0245 |
| -1.15 | 0.0543 | 0.037 |
| -0.90 | 0.0542 | 0.0535 |
| -0.65 | 0.0547 | 0.071 |
| -0.40 | 0.0555 | 0.0859 |
| -0.15 | 0.0564 | 0.0972 |
| +0.10 | 0.0577 | 0.107 |
| +0.35 | 0.06 | 0.114 |
| +0.60 | 0.0634 | 0.113 |
| +0.85 | 0.0662 | 0.104 |
| +1.10 | 0.0667 | 0.092 |
| +1.35 | 0.0657 | 0.0849 |
| +1.60 | 0.0664 | 0.085 |
| +1.85 | 0.0712 | 0.0891 |
| +2.10 | 0.0797 | 0.092 |
| +2.35 | 0.0882 | 0.0917 |
| +2.60 | 0.0915 | 0.0902 |
| +2.85 | 0.0885 | 0.0914 |
| +3.10 | 0.0821 | 0.097 |
| +3.35 | 0.076 | 0.106 |
| +3.60 | 0.0723 | 0.122 |
| +3.85 | 0.0715 | 0.153 |
| +4.10 | 0.0734 | 0.188 |
| +4.35 | 0.0768 | 0.202 |
| +4.60 | 0.0805 | 0.191 |
| +4.85 | 0.0843 | 0.164 |
| +5.10 | 0.09 | 0.134 |
| +5.35 | 0.1 | 0.11 |
| +5.60 | 0.114 | 0.0968 |
| +5.85 | 0.124 | 0.0955 |
| +6.10 | 0.123 | 0.104 |
| +6.35 | 0.114 | 0.113 |
| +6.60 | 0.103 | 0.114 |
| +6.85 | 0.0943 | 0.103 |
| +7.10 | 0.0869 | 0.088 |
| +7.35 | 0.0811 | 0.0742 |
| +7.60 | 0.0777 | 0.0632 |
| +7.85 | 0.0763 | 0.0533 |
| +8.10 | 0.075 | 0.0432 |
| +8.35 | 0.0729 | 0.0339 |
| +8.60 | 0.0708 | 0.0273 |
| +8.85 | 0.0699 | 0.0235 |
| +9.10 | 0.0703 | 0.0211 |
| +9.35 | 0.0706 | 0.019 |
| +9.60 | 0.0703 | 0.0178 |
| +9.85 | 0.0697 | 0.0178 |
| +10.10 | 0.0679 | 0.0182 |
| +10.35 | 0.0637 | 0.0185 |
| +10.60 | 0.058 | 0.0185 |
| +10.85 | 0.0532 | 0.0182 |
| +11.10 | 0.0503 | 0.0177 |
| +11.35 | 0.0489 | 0.0178 |
| +11.60 | 0.0486 | 0.0193 |
| +11.85 | 0.048 |  |

#### Ca

The curves' zero, the half height of Ca4Ta2O9's, lies at -33.03 eV on the scale with the file's constant. The cross-sections are in Mb per atom.

| Energy (eV) | K2NaCa6Ta6Tl2CuO24 (S98) | Ca4Ta2O9 |
| --- | --- | --- |
| -11.05 | 0 | 0 |
| -10.80 | 0 | 0 |
| -10.55 | 0 | 0 |
| -10.30 | 0.0000984 | 0.0000954 |
| -10.05 | 0.000116 | 0.000116 |
| -9.80 | 0.000139 | 0.000138 |
| -9.55 | 0.000169 | 0.000166 |
| -9.30 | 0.000209 | 0.000202 |
| -9.05 | 0.000269 | 0.000254 |
| -8.80 | 0.000367 | 0.000331 |
| -8.55 | 0.000538 | 0.000445 |
| -8.30 | 0.000887 | 0.000636 |
| -8.05 | 0.00161 | 0.00102 |
| -7.80 | 0.00287 | 0.00183 |
| -7.55 | 0.00448 | 0.00333 |
| -7.30 | 0.00574 | 0.00529 |
| -7.05 | 0.006 | 0.00711 |
| -6.80 | 0.0055 | 0.00835 |
| -6.55 | 0.00523 | 0.0085 |
| -6.30 | 0.0058 | 0.00759 |
| -6.05 | 0.00686 | 0.00674 |
| -5.80 | 0.00788 | 0.00672 |
| -5.55 | 0.00864 | 0.00711 |
| -5.30 | 0.00904 | 0.0075 |
| -5.05 | 0.00892 | 0.00806 |
| -4.80 | 0.00842 | 0.00911 |
| -4.55 | 0.00787 | 0.0105 |
| -4.30 | 0.00757 | 0.0116 |
| -4.05 | 0.00785 | 0.0118 |
| -3.80 | 0.009 | 0.0123 |
| -3.55 | 0.0113 | 0.0144 |
| -3.30 | 0.0148 | 0.0185 |
| -3.05 | 0.0189 | 0.0234 |
| -2.80 | 0.0227 | 0.0275 |
| -2.55 | 0.026 | 0.0299 |
| -2.30 | 0.0294 | 0.0312 |
| -2.05 | 0.0331 | 0.0319 |
| -1.80 | 0.0364 | 0.0321 |
| -1.55 | 0.0391 | 0.032 |
| -1.30 | 0.0413 | 0.0323 |
| -1.05 | 0.0439 | 0.0337 |
| -0.80 | 0.0475 | 0.0363 |
| -0.55 | 0.0522 | 0.0393 |
| -0.30 | 0.0568 | 0.0424 |
| -0.05 | 0.0595 | 0.0466 |
| +0.20 | 0.0599 | 0.0524 |
| +0.45 | 0.0593 | 0.0597 |
| +0.70 | 0.059 | 0.0679 |
| +0.95 | 0.0599 | 0.0763 |
| +1.20 | 0.0627 | 0.0838 |
| +1.45 | 0.0673 | 0.0902 |
| +1.70 | 0.0723 | 0.0945 |
| +1.95 | 0.0756 | 0.0949 |
| +2.20 | 0.0766 | 0.0914 |
| +2.45 | 0.0759 | 0.0866 |
| +2.70 | 0.0737 | 0.0836 |
| +2.95 | 0.0706 | 0.0831 |
| +3.20 | 0.0679 | 0.0836 |
| +3.45 | 0.0667 | 0.0839 |
| +3.70 | 0.0678 | 0.0854 |
| +3.95 | 0.0714 | 0.0887 |
| +4.20 | 0.0769 | 0.0918 |
| +4.45 | 0.0831 | 0.0921 |
| +4.70 | 0.0884 | 0.0899 |
| +4.95 | 0.0916 | 0.0862 |
| +5.20 | 0.0934 | 0.082 |
| +5.45 | 0.0947 | 0.0787 |
| +5.70 | 0.095 | 0.0778 |
| +5.95 | 0.0941 | 0.0784 |
| +6.20 | 0.0923 | 0.0786 |
| +6.45 | 0.0897 | 0.0777 |
| +6.70 | 0.0865 | 0.0763 |
| +6.95 | 0.0835 | 0.074 |
| +7.20 | 0.0818 | 0.0704 |
| +7.45 | 0.0816 | 0.0658 |
| +7.70 | 0.0822 | 0.0617 |
| +7.95 | 0.0825 | 0.0594 |
| +8.20 | 0.0819 | 0.0592 |
| +8.45 | 0.0804 | 0.0603 |
| +8.70 | 0.0784 | 0.0611 |
| +8.95 | 0.0768 | 0.0611 |
| +9.20 | 0.076 | 0.0606 |
| +9.45 | 0.0755 | 0.0602 |
| +9.70 | 0.074 | 0.06 |
| +9.95 | 0.071 | 0.0599 |
| +10.20 | 0.0673 | 0.0602 |
| +10.45 | 0.0641 | 0.0613 |
| +10.70 | 0.0614 | 0.0628 |

#### Cu

The curves' zero, the half height of Cu2O's, lies at -53.45 eV on the scale with the file's constant. The cross-sections are in Mb per atom.

| Energy (eV) | K2NaCa6Ta6Tl2CuO24 (S98) | Cu2O |
| --- | --- | --- |
| -4.75 | 0.000144 | 0.000165 |
| -4.50 | 0.000172 | 0.000195 |
| -4.25 | 0.000206 | 0.000227 |
| -4.00 | 0.000248 | 0.000261 |
| -3.75 | 0.000303 | 0.000302 |
| -3.50 | 0.000379 | 0.00035 |
| -3.25 | 0.000465 | 0.000408 |
| -3.00 | 0.000586 | 0.000481 |
| -2.75 | 0.000789 | 0.000573 |
| -2.50 | 0.00118 | 0.000691 |
| -2.25 | 0.002 | 0.000848 |
| -2.00 | 0.00345 | 0.00106 |
| -1.75 | 0.00522 | 0.00138 |
| -1.50 | 0.0063 | 0.0019 |
| -1.25 | 0.0063 | 0.00287 |
| -1.00 | 0.00658 | 0.00484 |
| -0.75 | 0.00859 | 0.00879 |
| -0.50 | 0.0119 | 0.0156 |
| -0.25 | 0.0155 | 0.0248 |
| +0.00 | 0.0193 | 0.0334 |
| +0.25 | 0.0226 | 0.0381 |
| +0.50 | 0.0243 | 0.0382 |
| +0.75 | 0.0244 | 0.035 |
| +1.00 | 0.0236 | 0.0303 |
| +1.25 | 0.0229 | 0.0255 |
| +1.50 | 0.0233 | 0.0213 |
| +1.75 | 0.0253 | 0.0183 |
| +2.00 | 0.0282 | 0.0164 |
| +2.25 | 0.0296 | 0.0154 |
| +2.50 | 0.0278 | 0.015 |
| +2.75 | 0.0255 | 0.0149 |
| +3.00 | 0.0259 | 0.0149 |
| +3.25 | 0.0283 | 0.0154 |
| +3.50 | 0.0301 | 0.0167 |
| +3.75 | 0.0311 | 0.0182 |
| +4.00 | 0.0325 | 0.019 |
| +4.25 | 0.0349 | 0.0192 |
| +4.50 | 0.0373 | 0.0195 |
| +4.75 | 0.0385 | 0.0203 |
| +5.00 | 0.0385 | 0.0214 |
| +5.25 | 0.0379 | 0.0221 |
| +5.50 | 0.0373 | 0.0225 |
| +5.75 | 0.0368 | 0.0234 |
| +6.00 | 0.0359 | 0.0251 |
| +6.25 | 0.0344 | 0.0271 |
| +6.50 | 0.0327 | 0.0292 |
| +6.75 | 0.0311 | 0.0308 |
| +7.00 | 0.0296 | 0.0314 |
| +7.25 | 0.0284 | 0.0316 |
| +7.50 | 0.0278 | 0.0321 |
| +7.75 | 0.0279 | 0.0324 |
| +8.00 | 0.028 | 0.0316 |
| +8.25 | 0.0279 | 0.0301 |
| +8.50 | 0.0284 | 0.0294 |
| +8.75 | 0.0291 | 0.0302 |
| +9.00 | 0.0292 | 0.0328 |
| +9.25 | 0.0287 | 0.0361 |
| +9.50 | 0.0285 | 0.0389 |
| +9.75 | 0.0297 | 0.0402 |
| +10.00 | 0.0327 | 0.0402 |
| +10.25 | 0.0367 | 0.0403 |
| +10.50 | 0.0401 | 0.0425 |
| +10.75 | 0.0426 | 0.0476 |
| +11.00 | 0.0441 | 0.0541 |
| +11.25 | 0.0448 | 0.0591 |
| +11.50 | 0.0448 | 0.0619 |
| +11.75 | 0.0447 | 0.0628 |
| +12.00 | 0.0448 | 0.0617 |
| +12.25 | 0.0461 | 0.0582 |
| +12.50 | 0.0491 | 0.0537 |
| +12.75 | 0.0523 | 0.0511 |
| +13.00 | 0.0536 | 0.051 |
| +13.25 | 0.0534 | 0.0528 |
| +13.50 | 0.0531 | 0.0558 |
| +13.75 | 0.0532 | 0.0595 |
| +14.00 | 0.053 | 0.0627 |
| +14.25 | 0.0524 | 0.0642 |
| +14.50 | 0.0514 | 0.0631 |
| +14.75 | 0.0503 | 0.0591 |
| +15.00 | 0.0493 | 0.0543 |
| +15.25 | 0.048 | 0.0514 |
| +15.50 | 0.047 | 0.05 |
| +15.75 | 0.0473 | 0.0473 |
| +16.00 | 0.0484 | 0.0427 |
| +16.25 | 0.0484 | 0.0374 |
| +16.50 | 0.0458 | 0.0338 |
| +16.75 | 0.0419 | 0.0325 |
| +17.00 | 0.0386 | 0.0331 |
| +17.25 |  | 0.0348 |

| Element | Phase | Reference | Up to five most prominent maxima, in eV (height in Mb) | Misfit to the reference (%) | Shift that aligns them (eV) |
| --- | --- | --- | --- | --- | --- |
| O | K2NaCa6Ta6Tl2CuO24 (S98) | Ca4Ta2O9 | +0.6 (0.776), +4.8 (0.964), +10.8 (0.583) | 15.4 | shapes differ |
| O | Ca4Ta2O9 | Ca4Ta2O9 | +0.3 (0.646), +4.8 (1.04), +11.1 (0.807) | the reference |  |
| O | KTaO3 | Ca4Ta2O9 | +0.9 (0.765), +6.5 (1.46), +8.3 (0.964), +11.6 (0.71) | 33.5 | shapes differ |
| O | NaTaO3 | Ca4Ta2O9 | +0.8 (0.851), +5.4 (1.09), +6.5 (1.17), +12.0 (0.76) | 29.7 | shapes differ |
| O | Tl2O | Ca4Ta2O9 | -0.6 (1.17), +1.9 (0.836), +9.0 (0.57) | 43.1 | shapes differ |
| O | Cu2O | Ca4Ta2O9 | +2.0 (1.46), +5.0 (0.454), +8.1 (0.55), +12.7 (1.09) | 55.9 | shapes differ |
| Na | K2NaCa6Ta6Tl2CuO24 (S98) | NaTaO3 | +1.5 (0.217), +3.7 (0.272), +6.3 (0.283) | 50.5 | shapes differ |
| Na | NaTaO3 | NaTaO3 | +2.1 (0.467) | the reference |  |
| K | K2NaCa6Ta6Tl2CuO24 (S98) | KTaO3 | -2.1 (0.0639), +2.6 (0.0915), +5.9 (0.125) | 38.8 | shapes differ |
| K | KTaO3 | KTaO3 | +0.4 (0.114), +4.3 (0.202), +6.5 (0.115) | the reference |  |
| Ca | K2NaCa6Ta6Tl2CuO24 (S98) | Ca4Ta2O9 | +2.2 (0.0766), +5.6 (0.0951) | 17.5 | shapes differ |
| Ca | Ca4Ta2O9 | Ca4Ta2O9 | +1.8 (0.0952), +4.3 (0.0923) | the reference |  |
| Cu | K2NaCa6Ta6Tl2CuO24 (S98) | Cu2O | +0.6 (0.0245), +2.2 (0.0296), +4.8 (0.0386), +13.0 (0.0536), +16.1 (0.0487) | 29.7 | shapes differ |
| Cu | Cu2O | Cu2O | +0.3 (0.0386), +7.7 (0.0324), +11.7 (0.0628), +14.3 (0.0643) | the reference |  |

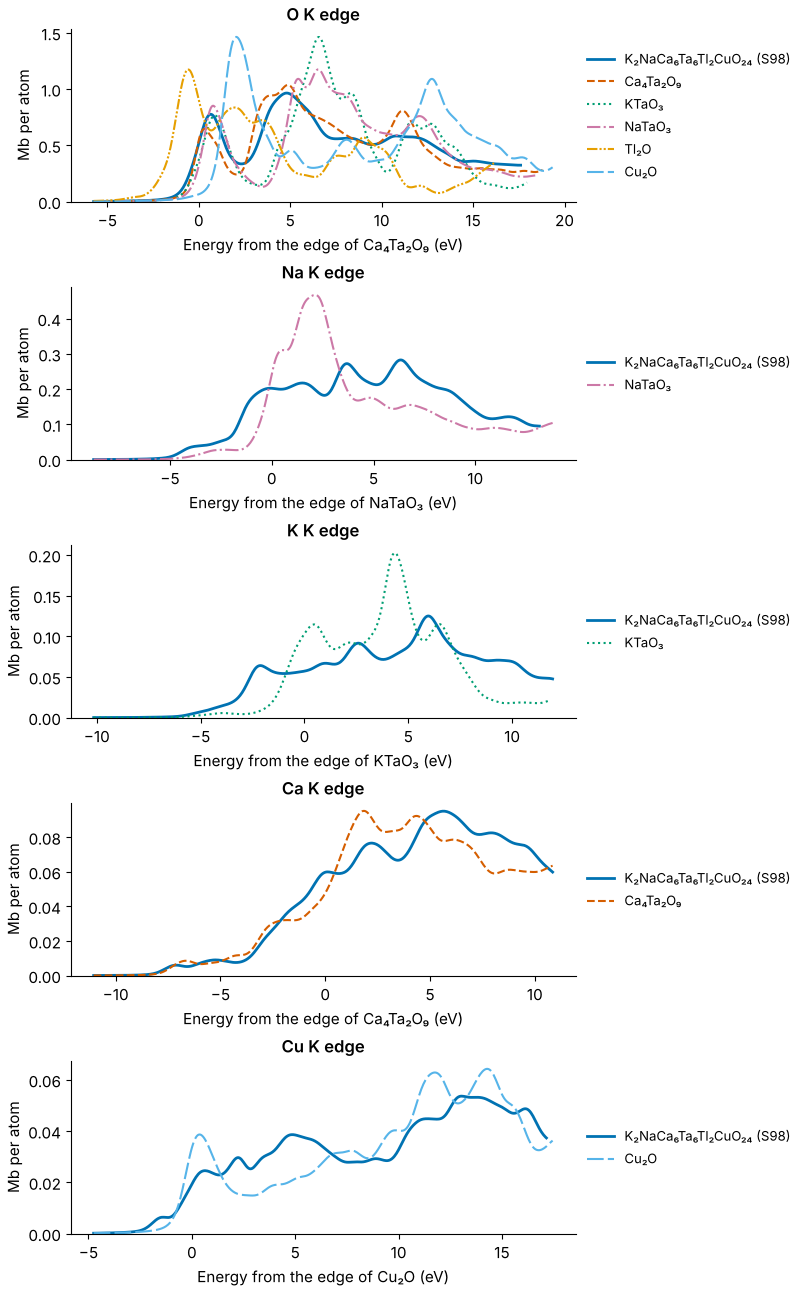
The K edges of a powder of K2NaCa6Ta6Tl2CuO24 (S98) and of its competing phases, with a whole core hole, in r²SCAN. Lines are broadened by a Gaussian of 0.7 eV and a Lorentzian of 0.4 eV. The hole's lifetime isn't included, and would blur a heavy element's edge much more.

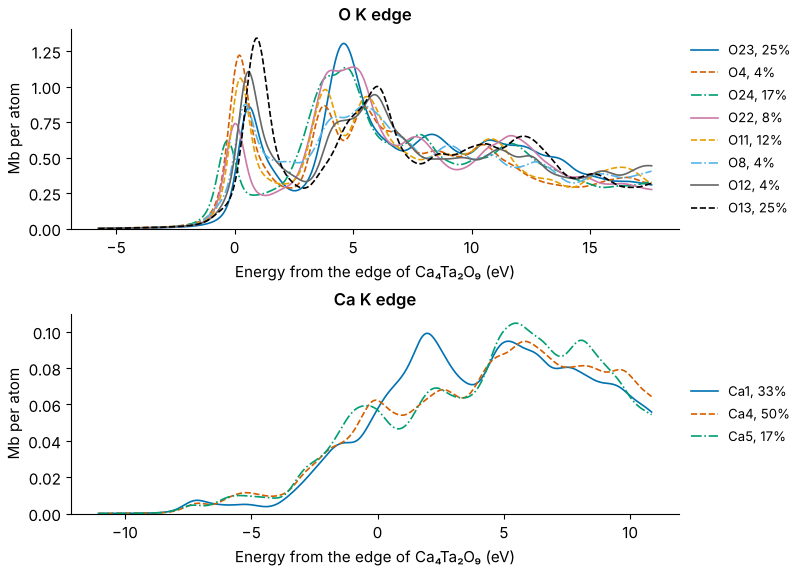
The K edges of single sites of K2NaCa6Ta6Tl2CuO24 (S98), each with the share of the element's atoms that it stands for.

### Wall times

Each is the whole time from the start to the converged result. Like runs can differ several times over from one machine to another.

```
VASP, r²SCAN, ground state, a hole in O4's 1s and its K edge, K2NaCa6Ta6Tl2CuO24 (S98), 84 atoms, 450 eV, 3×2×2 k-points, then 960 bands on 3×3×3: 23.5 min on 60 virtual CPU cores (Intel(R) Xeon(R) Processor)
VASP, r²SCAN, ground state, a hole in O8's 1s and its K edge, K2NaCa6Ta6Tl2CuO24 (S98), 84 atoms, 450 eV, 3×2×2 k-points, then 960 bands on 3×3×3: 27.1 min on 60 virtual CPU cores (AMD EPYC)
VASP, r²SCAN, ground state, a hole in O11's 1s and its K edge, K2NaCa6Ta6Tl2CuO24 (S98), 84 atoms, 450 eV, 3×2×2 k-points, then 960 bands on 3×3×3: 42.3 min on 60 virtual CPU cores (AMD EPYC)
VASP, r²SCAN, ground state, a hole in O12's 1s and its K edge, K2NaCa6Ta6Tl2CuO24 (S98), 84 atoms, 450 eV, 3×2×2 k-points, then 960 bands on 3×3×3: 25.1 min on 60 virtual CPU cores (Intel(R) Xeon(R) Processor)
VASP, r²SCAN, ground state, a hole in O13's 1s and its K edge, K2NaCa6Ta6Tl2CuO24 (S98), 84 atoms, 450 eV, 3×2×2 k-points, then 960 bands on 3×3×3: 29.2 min on 60 virtual CPU cores (Intel(R) Xeon(R) Processor)
VASP, r²SCAN, ground state, a hole in O22's 1s and its K edge, K2NaCa6Ta6Tl2CuO24 (S98), 84 atoms, 450 eV, 3×2×2 k-points, then 960 bands on 3×3×3: 27.0 min on 60 virtual CPU cores (AMD EPYC)
VASP, r²SCAN, ground state, a hole in O23's 1s and its K edge, K2NaCa6Ta6Tl2CuO24 (S98), 84 atoms, 450 eV, 3×2×2 k-points, then 960 bands on 3×3×3: 22.1 min on 60 virtual CPU cores (Intel(R) Xeon(R) Processor)
VASP, r²SCAN, ground state, a hole in O24's 1s and its K edge, K2NaCa6Ta6Tl2CuO24 (S98), 84 atoms, 450 eV, 3×2×2 k-points, then 960 bands on 3×3×3: 23.1 min on 60 virtual CPU cores (Intel(R) Xeon(R) Processor)
VASP, r²SCAN, ground state, a hole in Na1's 1s and its K edge, K2NaCa6Ta6Tl2CuO24 (S98), 84 atoms, 450 eV, 3×2×2 k-points, then 960 bands on 3×3×3: 33.4 min on 60 virtual CPU cores (AMD EPYC)
VASP, r²SCAN, ground state, a hole in K1's 1s and its K edge (the edge failed), K2NaCa6Ta6Tl2CuO24 (S98), 84 atoms, 450 eV, 3×2×2 k-points: 263.1 min on 60 virtual CPU cores (Intel(R) Xeon(R) Processor)
VASP, r²SCAN, ground state, a hole in K2's 1s and its K edge, K2NaCa6Ta6Tl2CuO24 (S98), 84 atoms, 450 eV, 3×2×2 k-points, then 960 bands on 3×3×3: 55.1 min on 60 virtual CPU cores (Intel(R) Xeon(R) Processor)
VASP, r²SCAN, ground state, a hole in Ca1's 1s and its K edge, K2NaCa6Ta6Tl2CuO24 (S98), 84 atoms, 450 eV, 3×2×2 k-points, then 960 bands on 3×3×3: 46.7 min on 60 virtual CPU cores (Intel(R) Xeon(R) Processor)
VASP, r²SCAN, ground state, a hole in Ca4's 1s and its K edge, K2NaCa6Ta6Tl2CuO24 (S98), 84 atoms, 450 eV, 3×2×2 k-points, then 960 bands on 3×3×3: 62.1 min on 60 virtual CPU cores (Intel(R) Xeon(R) Processor)
VASP, r²SCAN, ground state, a hole in Ca5's 1s and its K edge, K2NaCa6Ta6Tl2CuO24 (S98), 84 atoms, 450 eV, 3×2×2 k-points, then 960 bands on 3×3×3: 117.6 min on 60 virtual CPU cores (Intel(R) Xeon(R) Processor)
VASP, r²SCAN, ground state, a hole in Cu1's 1s and its K edge, K2NaCa6Ta6Tl2CuO24 (S98), 84 atoms, 450 eV, 3×2×2 k-points, then 960 bands on 3×3×3: 32.8 min on 60 virtual CPU cores (Intel(R) Xeon(R) Processor)
VASP, r²SCAN, ground state, a hole in O6's 1s and its K edge, Ca4Ta2O9, 120 atoms, 450 eV, 2×2×2 k-points, then 1320 bands on 3×3×2: 39.8 min on 60 virtual CPU cores (Intel(R) Xeon(R) Processor)
VASP, r²SCAN, ground state, a hole in O7's 1s and its K edge, Ca4Ta2O9, 120 atoms, 450 eV, 2×2×2 k-points, then 1320 bands on 3×3×2: 56.5 min on 60 virtual CPU cores (AMD EPYC)
VASP, r²SCAN, ground state, a hole in O8's 1s and its K edge, Ca4Ta2O9, 120 atoms, 450 eV, 2×2×2 k-points, then 1320 bands on 3×3×2: 99.5 min on 60 virtual CPU cores (Intel(R) Xeon(R) Processor)
VASP, r²SCAN, ground state, a hole in O9's 1s and its K edge, Ca4Ta2O9, 120 atoms, 450 eV, 2×2×2 k-points, then 1320 bands on 3×3×2: 49.1 min on 60 virtual CPU cores (Intel(R) Xeon(R) Processor)
VASP, r²SCAN, ground state, a hole in Ca2's 1s and its K edge, Ca4Ta2O9, 120 atoms, 450 eV, 2×2×2 k-points, then 1320 bands on 3×3×2: 21.0 min on 60 virtual CPU cores (AMD EPYC)
VASP, r²SCAN, ground state, a hole in Ca3's 1s and its K edge, Ca4Ta2O9, 120 atoms, 450 eV, 2×2×2 k-points, then 1320 bands on 3×3×2: 32.9 min on 60 virtual CPU cores (Intel(R) Xeon(R) Processor)
VASP, r²SCAN, ground state, a hole in Ca4's 1s and its K edge, Ca4Ta2O9, 120 atoms, 450 eV, 2×2×2 k-points, then 1320 bands on 3×3×2: 32.6 min on 60 virtual CPU cores (Intel(R) Xeon(R) Processor)
VASP, r²SCAN, ground state, a hole in Ca5's 1s and its K edge, Ca4Ta2O9, 120 atoms, 450 eV, 2×2×2 k-points, then 1320 bands on 3×3×2: 64.2 min on 60 virtual CPU cores (Intel(R) Xeon(R) Processor)
VASP, r²SCAN, ground state, a hole in O1's 1s and its K edge, KTaO3, 45 atoms, 450 eV, 2×2×2 k-points, then 496 bands on 3×3×3: 11.2 min on 16 virtual CPU cores (AMD EPYC)
VASP, r²SCAN, ground state, a hole in K1's 1s and its K edge, KTaO3, 45 atoms, 450 eV, 2×2×2 k-points, then 496 bands on 3×3×3: 17.1 min on 16 virtual CPU cores (Intel(R) Xeon(R) Processor @ 2.80GHz)
VASP, r²SCAN, ground state, a hole in O3's 1s and its K edge, NaTaO3, 80 atoms, 450 eV, 2×2×2 k-points, then 768 bands on 3×3×3: 23.4 min on 16 virtual CPU cores (AMD EPYC)
VASP, r²SCAN, ground state, a hole in Na2's 1s and its K edge, NaTaO3, 80 atoms, 450 eV, 2×2×2 k-points, then 768 bands on 3×3×3: 19.6 min on 16 virtual CPU cores (AMD EPYC)
VASP, r²SCAN, ground state, a hole in O1's 1s and its K edge, Tl2O, 42 atoms, 450 eV, 3×3×2 k-points, then 624 bands on 3×3×2: 12.0 min on 16 virtual CPU cores (Intel(R) Xeon(R) Processor)
VASP, r²SCAN, ground state, a hole in O1's 1s and its K edge, Cu2O, 48 atoms, 450 eV, 3×3×3 k-points, then 576 bands on 4×3×4: 23.9 min on 16 virtual CPU cores (Intel(R) Xeon(R) Processor @ 2.80GHz)
VASP, r²SCAN, ground state, a hole in Cu1's 1s and its K edge, Cu2O, 48 atoms, 450 eV, 3×3×3 k-points, then 576 bands on 4×3×4: 28.5 min on 16 virtual CPU cores (AMD EPYC)
```

Further known sources of error: forms, sites, paths or phases that the search missed; a numerical error that none of the above covers.

## Surface energies, cleavage and equilibrium shape of K₂NaCa₆Ta₆Tl₂CuO₂₄, polymorph S98

### Set-up

The slabs are cut from polymorph S98, as DFT relaxed it. Miller indices refer to the conventional P1 cell with a = 6.717, b = 9.801 and c = 9.849 Å, α = 119.5°, β = 90.5° and γ = 90.0°.

A face's energy γ is what it costs to make a unit of its area, found from a slab with two faces: γ = (E_slab − N e_crystal)/2A, where the slab has N atoms and A is the area of one side. It sets which faces a crystal shows, where it cleaves, and how much small particles or thin films pay for their surface.

The many faces and cuts are ranked first in PET-MAD, an open machine-learned potential trained on r²SCAN, with the D3 dispersion correction added. The faces tried are the lattice's densest planes and those whose planes of atoms lie furthest apart. Each is cut between every two planes of atoms, through a plane whose atoms can be shared between the two sides, and along the path that breaks the weakest bonds, which needn't be flat. Every slab has the crystal's own composition. The lowest cuts are relaxed with their middle held, first in their own symmetry and then after a random shake of 0.1 Å.

### The ranking in PET-MAD

| Face | Spacing of lattice planes (Å) | Widest empty space between planes of atoms (Å) | Faces of its kind, with their opposites |
| --- | --- | --- | --- |
| (001) | 8.57 | 0.94 | 2 |
| (010) | 8.53 | 0.89 | 2 |
| (0 1 −1) | 8.49 | 0.92 | 2 |
| (100) | 6.72 | 0.94 | 2 |
| (1 0 −1) | 5.31 | 0.65 | 2 |
| (1 −1 0) | 5.29 | 0.49 | 2 |
| (1 1 −1) | 5.28 | 0.44 | 2 |
| (110) | 5.26 | 0.49 | 2 |
| (101) | 5.26 | 0.41 | 2 |
| (1 −1 1) | 5.26 | 0.44 | 2 |
| (011) | 4.95 | 0.83 | 2 |

For the cuts that were relaxed the program returned the following, with energies in J/m². Each relaxation has at most 90 steps, and a shake is kept only if it gains over 0.02 J/m² and 4%. A result is rejected if an atom moves over 3 Å, atoms come too close, the slab swells by 2.4 Å or its surface energy falls below −0.03 J/m², which may also drop a real reconstruction. Broken bonds are counted for one surface cell, whose area is given. A bond's cutoff is put in the widest gap among that pair's distances in the crystal, between 1.15 and 1.4 times the shortest, which gives 2.67 Å for Ca–O, 2.26 Å for Cu–O, 3.43 Å for K–O, 2.88 Å for Na–O, 2.42 Å for Ta–O and 3.36 Å for Tl–O.

| Face | Atoms | Area (Å²) | Like sides | Broken bonds | Largest move (Å) | As cut | Relaxed | Shaken |
| --- | --- | --- | --- | --- | --- | --- | --- | --- |
| (0 1 −1) | 84 | 66.5 | no | 2 Ta–O, 3 Ca–O, 4 Tl–O, 1 Na–O, 3 K–O | 2.41 | 1.681 | 0.966 (cut to 40 steps, as more were rejected) | rejected |
| (0 1 −1) | 84 | 66.5 | no | 4 Tl–O, 2 Ta–O, 3 Ca–O, 3 K–O, 1 Cu–O | 1.91 | 2.006 | 1.006 (cut to 40 steps, as more were rejected) | rejected |
| (100) | 84 | 84.0 | no | 6 K–O, 8 Ca–O, 2 Na–O, 1 Cu–O | 1.46 | 1.381 | 1.007 | 1.007 |
| (0 1 −1) | 168 | 132.9 | no | 10 Tl–O, 4 Ta–O, 1 Na–O, 6 Ca–O, 6 K–O, 2 Cu–O | 2.03 | 1.943 | 1.030 | 1.030 |
| (010) | 84 | 66.2 | no | 2 Ta–O, 3 Ca–O, 5 Tl–O, 3 K–O, 1 Na–O | 0.68 | 1.728 | 1.040 | 1.040 |
| (010) | 84 | 66.2 | no | 4 Tl–O, 4 Ca–O, 2 Ta–O, 3 K–O | 0.84 | 1.792 | 1.049 | 1.049 |
| (100) | 168 | 168.0 | no | 2 Cu–O, 12 K–O, 16 Ca–O, 4 Na–O | 1.52 | 1.412 | 1.059 | 1.059 |
| (001) | 84 | 65.8 | no | 5 Tl–O, 3 Ca–O, 2 Ta–O, 3 K–O, 1 Cu–O | 1.57 | 2.144 | 1.081 | 1.081 |
| (001) | 168 | 131.7 | no | 9 Tl–O, 4 Ta–O, 8 Ca–O, 6 K–O | 1.06 | 1.836 | 1.092 | 1.092 |
| (010) | 168 | 132.3 | no | 9 Tl–O, 4 Ta–O, 6 Ca–O, 6 K–O, 2 Na–O | 1.21 | 1.866 | 1.129 | 1.127 |
| (001) | 84 | 65.8 | no | 2 Ta–O, 4 Tl–O, 4 Ca–O, 3 K–O | 1.03 | 1.973 | 1.158 | 1.158 |
| (1 −1 1) | 84 | 107.3 | no | 5 Ta–O, 10 Ca–O, 5 K–O, 5 Tl–O, 1 Na–O | 2.68 | 2.158 | 1.175 | 1.175 |
| (100) | 84 | 84.0 | no | 1 Cu–O, 6 K–O, 8 Ca–O, 2 Na–O | 0.67 | 1.454 | 1.177 | 1.174 |
| (011) | 84 | 114.0 | no | 8 K–O, 4 Ta–O, 9 Ca–O, 5 Tl–O, 2 Na–O | 2.48 | 1.748 | 1.181 | 1.181 |
| (1 0 −1) | 84 | 106.2 | no | 9 Ca–O, 5 Ta–O, 5 Tl–O, 2 Na–O, 5 K–O | 2.14 | 2.284 | 1.207 | 1.207 |
| (1 −1 1) | 84 | 107.3 | no | 6 K–O, 6 Ta–O, 10 Ca–O, 4 Tl–O, 1 Na–O | 2.53 | 2.355 | 1.209 | 1.209 |
| (110) | 84 | 107.2 | no | 8 Ca–O, 5 K–O, 6 Tl–O, 5 Ta–O, 1 Na–O | 2.53 | 2.038 | 1.210 | 1.210 |
| (010) | 168 | 132.3 | no | 4 Ta–O, 7 Ca–O, 11 Tl–O, 6 K–O, 2 Na–O | 1.64 | 1.875 | 1.216 | 1.216 |
| (001) | 84 | 65.8 | no | 5 Tl–O, 2 Ta–O, 4 Ca–O, 3 K–O | 0.69 | 1.829 | 1.227 | 1.227 |
| (1 0 −1) | 168 | 212.4 | no | 17 Ca–O, 11 Ta–O, 9 Tl–O, 5 Na–O, 11 K–O | 2.20 | 2.367 | 1.229 | 1.229 |
| (1 −1 1) | 84 | 107.3 | no | 9 Ca–O, 4 K–O, 6 Tl–O, 4 Ta–O, 1 Cu–O, 1 Na–O | 1.59 | 1.909 | 1.235 | 1.235 |
| (110) | 168 | 214.4 | no | 16 Ca–O, 11 K–O, 11 Tl–O, 11 Ta–O, 2 Na–O | 2.78 | 2.200 | 1.236 | 1.236 |
| (011) | 84 | 114.0 | no | 9 Ca–O, 8 K–O, 4 Ta–O, 6 Tl–O, 1 Na–O | 1.09 | 1.825 | 1.242 | 1.242 |
| (011) | 168 | 228.1 | no | 18 Ca–O, 17 K–O, 8 Ta–O, 12 Tl–O, 2 Na–O | 2.84 | 1.951 | 1.246 | 1.246 |
| (0 1 −1) | 84 | 66.5 | no | 2 Ta–O, 4 Tl–O, 5 Ca–O, 1 Na–O, 3 K–O | 1.86 | 2.020 | 1.256 | 1.256 |
| (0 1 −1) | 84 | 66.5 | no | 3 Ca–O, 2 Ta–O, 3 K–O, 1 Na–O, 1 Cu–O, 6 Tl–O | 1.60 | 1.982 | 1.261 | 1.260 |
| (100) | 168 | 168.0 | no | 15 K–O, 2 Cu–O, 16 Ca–O, 4 Na–O | 2.55 | 1.610 | 1.272 (cut to 40 steps, as more were rejected) | rejected |
| (001) | 84 | 65.8 | no | 4 Tl–O, 2 Ta–O, 3 K–O, 5 Ca–O | 1.00 | 1.977 | 1.282 | 1.282 |
| (1 −1 0) | 84 | 106.6 | no | 1 Tl–O, 9 Ca–O, 5 Ta–O, 1 Cu–O, 2 Na–O, 5 K–O | 2.26 | 2.405 | 1.290 | 1.290 |
| (101) | 84 | 107.2 | no | 3 Na–O, 8 Ca–O, 5 K–O, 5 Ta–O, 1 Tl–O, 1 Cu–O | 2.10 | 2.376 | 1.311 | 1.311 |
| (1 −1 1) | 168 | 214.6 | no | 22 Ca–O, 10 Ta–O, 10 K–O, 10 Tl–O, 2 Na–O | 2.49 | 2.356 | 1.332 (cut to 40 steps, as more were rejected) | rejected |
| (100) | 84 | 84.0 | no | 9 Ca–O, 2 Na–O, 8 K–O, 1 Ta–O, 1 Tl–O | 2.40 | 1.969 | 1.347 (cut to 40 steps, as more were rejected) | rejected |
| (1 1 −1) | 84 | 106.9 | no | 9 Ca–O, 1 Tl–O, 5 Ta–O, 5 K–O, 3 Na–O | 2.97 | 2.503 | 1.361 | 1.361 |
| (011) | 84 | 114.0 | no | 4 Ta–O, 9 Tl–O, 8 Ca–O, 6 K–O | 0.97 | 1.998 | 1.369 | 1.369 |
| (110) | 84 | 107.2 | no | 8 Ca–O, 4 K–O, 7 Tl–O, 4 Ta–O, 2 Na–O, 1 Cu–O | 0.65 | 2.017 | 1.384 (cut to 15 steps, as more were rejected) | rejected |
| (1 0 −1) | 84 | 106.2 | no | 12 Ca–O, 2 Ta–O, 4 Tl–O, 3 Na–O, 7 K–O | 2.76 | 2.077 | 1.386 | 1.386 |
| (011) | 84 | 114.0 | no | 10 Ca–O, 8 K–O, 4 Ta–O, 5 Tl–O, 1 Na–O | 1.07 | 2.007 | 1.393 | 1.393 |
| (101) | 168 | 214.4 | no | 6 Na–O, 15 Ca–O, 9 K–O, 11 Ta–O, 2 Tl–O, 2 Cu–O | 2.06 | 2.536 | 1.411 | 1.411 |
| (101) | 168 | 214.4 | no | 6 Na–O, 15 Ca–O, 9 K–O, 11 Ta–O, 2 Tl–O, 2 Cu–O | 2.44 | 2.516 | 1.413 | 1.412 |
| (1 −1 0) | 84 | 106.6 | no | 11 Ca–O, 5 Ta–O, 5 K–O, 2 Na–O, 1 Tl–O | 2.25 | 2.461 | 1.413 (cut to 40 steps, as more were rejected) | rejected |
| (011) | 84 | 114.0 | no | 11 Ca–O, 8 K–O, 4 Ta–O, 5 Tl–O, 2 Na–O | 2.94 | 2.196 | 1.414 (cut to 40 steps, as more were rejected) | rejected |
| (1 −1 0) | 168 | 213.3 | no | 18 Ca–O, 9 K–O, 11 Ta–O, 3 Na–O, 2 Tl–O, 2 Cu–O | 2.41 | 2.553 | 1.418 | rejected |
| (1 −1 0) | 84 | 106.6 | no | 11 Ca–O, 5 K–O, 4 Ta–O, 1 Tl–O, 1 Cu–O, 2 Na–O | 1.91 | 2.402 | 1.435 | 1.435 |
| (1 −1 1) | 84 | 107.3 | no | 5 Ta–O, 9 Ca–O, 5 K–O, 4 Tl–O, 1 Na–O | 2.03 | 2.180 | 1.439 | 1.439 |
| (1 1 −1) | 168 | 213.7 | no | 12 Ca–O, 15 K–O, 12 Ta–O, 2 Na–O, 6 Tl–O | 2.16 | 2.573 | 1.448 | 1.448 |
| (1 1 −1) | 84 | 106.9 | no | 10 Ca–O, 4 Ta–O, 5 Tl–O, 1 Na–O, 8 K–O | 0.56 | 2.119 | 1.453 (cut to 15 steps, as more were rejected) | rejected |
| (1 −1 0) | 84 | 106.6 | no | 3 Ta–O, 10 Ca–O, 7 K–O, 3 Tl–O, 3 Na–O | 2.00 | 2.228 | 1.459 (cut to 40 steps, as more were rejected) | rejected |
| (110) | 84 | 107.2 | no | 8 Ca–O, 5 Ta–O, 5 K–O, 2 Na–O, 6 Tl–O, 1 Cu–O | 1.18 | 2.335 | 1.484 (cut to 15 steps, as more were rejected) | rejected |
| (1 0 −1) | 84 | 106.2 | no | 8 Ta–O, 9 Ca–O, 4 Tl–O, 4 K–O | 2.12 | 2.277 | 1.491 | 1.489 |
| (1 1 −1) | 84 | 106.9 | no | 11 Ca–O, 2 Ta–O, 8 K–O, 2 Na–O, 4 Tl–O | 2.91 | 1.993 | 1.491 | 1.491 |
| (1 1 −1) | 84 | 106.9 | no | 6 Ca–O, 7 K–O, 6 Ta–O, 1 Na–O, 3 Tl–O | 2.04 | 2.538 | 1.554 | 1.554 |
| (101) | 84 | 107.2 | no | 2 Tl–O, 5 Ta–O, 9 Ca–O, 4 K–O, 2 Na–O, 1 Cu–O | 1.69 | 2.393 | 1.653 | 1.653 |
| (1 0 −1) | 84 | 106.2 | no | 7 Tl–O, 8 Ta–O, 9 Ca–O, 4 K–O | 0.58 | 2.301 | 1.663 (cut to 15 steps, as more were rejected) | rejected |
| (110) | 84 | 107.2 | no | 13 Ca–O, 7 K–O, 4 Ta–O, 3 Tl–O, 1 Na–O | 0.85 | 2.392 | 1.680 | 1.680 |
| (010) | 84 | 66.2 | no | 3 K–O, 2 Ta–O, 5 Ca–O, 3 Tl–O | 1.12 | 2.331 | 1.769 | 1.769 |
| (1 1 −1) | 84 | 106.9 | no | 11 Ca–O, 2 Ta–O, 8 K–O, 3 Na–O, 6 Tl–O | 1.69 | 2.272 | 1.812 | 1.812 |
| (1 0 −1) | 84 | 106.2 | no | 11 Ca–O, 2 Ta–O, 3 Tl–O, 3 Na–O, 7 K–O | 0.97 | 2.296 | 1.815 | 1.815 |
| (1 −1 0) | 84 | 106.6 | no | 4 Ta–O, 13 Ca–O, 2 Tl–O, 5 K–O, 2 Na–O | 1.17 | 2.553 | 1.909 (cut to 40 steps, as more were rejected) | 1.909 |
| (101) | 84 | 107.2 | no | 9 K–O, 14 Ca–O, 5 Tl–O, 3 Ta–O, 2 Na–O | 2.86 | 3.098 | 2.195 (cut to 40 steps, as more were rejected) | rejected |
| (101) | 84 | 107.2 | no | 9 K–O, 12 Ca–O, 5 Tl–O, 3 Ta–O, 1 Na–O | 2.08 | 2.910 | 2.311 (cut to 40 steps, as more were rejected) | rejected |

A face's best cut is its lowest, though a tie within 5% goes to one with like sides, and then to the one with fewest atoms. The whole ranking took 29 minutes on a machine with 16 CPU cores.

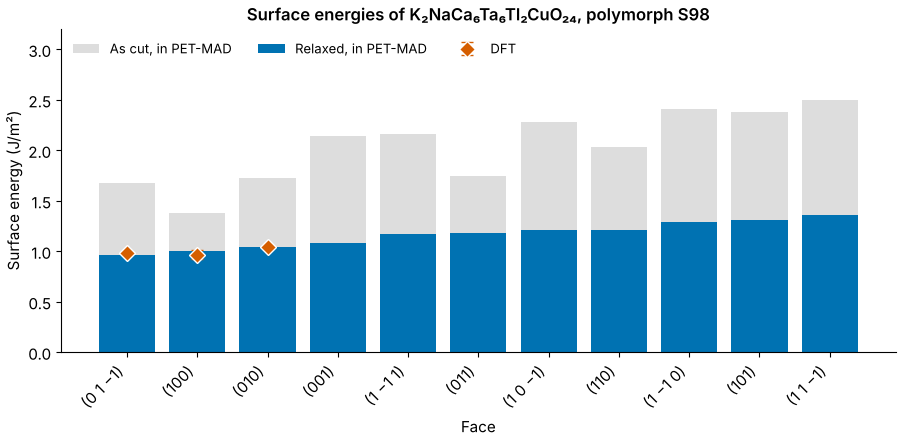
The energy of each face's best cut, before and after relaxing in PET-MAD, and in DFT for the faces that were run there, with their numerical errors where those are larger than the markers.

### The equilibrium shape

By Wulff's construction, the shape of least surface energy for its volume has each face at a distance from the centre in proportion to its γ. A face whose plane lies outside the others' doesn't appear. Where a slab's sides differ, both get their mean energy.

| Face | γ (J/m²) | Share of the area |
| --- | --- | --- |
| (0 1 −1) | 0.966 | 22% |
| (100) | 1.007 | 19% |
| (010) | 1.040 | 17% |
| (001) | 1.081 | 15% |
| (1 −1 1) | 1.175 | 6% |
| (011) | 1.181 | 2% |
| (1 0 −1) | 1.207 | 7% |
| (110) | 1.210 | 6% |
| (1 −1 0) | 1.290 | 2% |
| (101) | 1.311 | 2% |
| (1 1 −1) | 1.361 | under 1% |

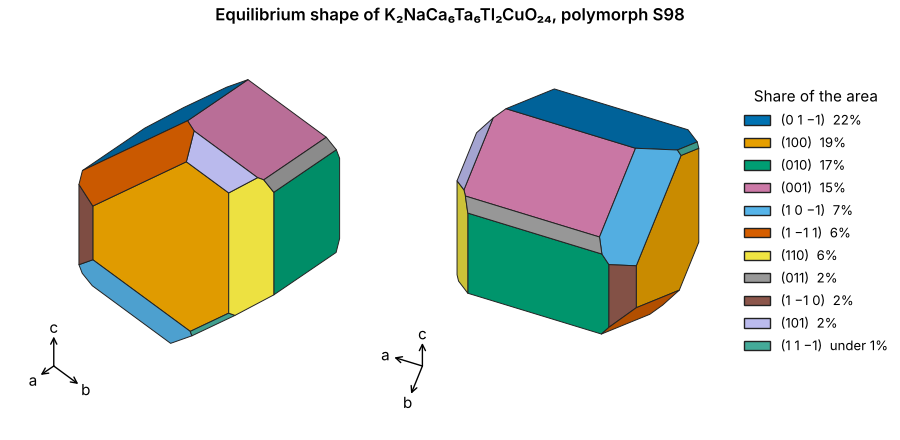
The equilibrium shape by Wulff's construction from PET-MAD's surface energies, seen from two directions. Faces that symmetry makes equal share a colour with their opposites, and the arrows are the cell's edges.

The mean over the area is Σ share × γ = 1.068 J/m², and the faces' spread about it is 9% of that. With the distances in units of γ, the shape has an area of 19.27 and a volume of 6.865, so its shape factor A/V^(2/3) is 5.34, against (36π)^(1/3) = 4.84 for a sphere. The crystal has 13.43 Å³ an atom, so a particle whose volume is that of a cube of side L has a surface energy per atom of 66.69 meV/Å² × 5.34 × 13.43 Å³/L, which is 96 meV for 5 nm, 24 meV for 20 nm and 5 meV for 100 nm.

### Slabs in DFT

The faces (100), (0 1 −1) and (010) are calculated in r²SCAN+rVV10, in VASP with a 600 eV cutoff. Each run starts from PET-MAD's slab. After each DFT point, the next geometry is the least of PET-MAD's energy with its slope corrected to DFT's forces, within 0.2 Å.

#### The (100) face

The slab has 84 atoms in 2 repeats of the crystal, and as cut is 12.5 Å thick between its outermost atoms, with 15.6 Å of vacuum. Its surface cell is 9.801 by 9.849 Å at 119.5°, with an area of 83.98 Å², and its k-mesh is 2×2×1. The cut breaks 6 K–O bonds, 8 Ca–O bonds, 2 Na–O bonds and 1 Cu–O bond in each surface cell. For speed the projectors are applied in real space, here and in the crystal's run. Its two sides differ, so a dipole correction is applied, and the energy is the mean of the two. The 32 atoms nearest the middle are held.

The crystal itself is calculated first, in a cell with the same surface vectors and a 2×2×3 mesh, so that errors of the mesh cancel. VASP printed:

```
  FREE ENERGIE OF THE ION-ELECTRON SYSTEM (eV)
  ---------------------------------------------------
  free  energy   TOTEN  =      -769.96323311 eV

  energy  without entropy=     -769.96323311  energy(sigma->0) =     -769.96323311

 POSITION                                       TOTAL-FORCE (eV/Angst)
 -----------------------------------------------------------------------------------
      1.75747      6.35824      5.99629         0.004226      0.001957      0.002398
     -1.42194      6.68621      6.05720        -0.003087     -0.001221      0.001002
     -0.29087      3.79268      6.06421        -0.006365      0.000159      0.005401
      5.38194      0.11060      4.46003        -0.004008      0.015643      0.004768
     -1.17097      6.98371      2.18451         0.001335     -0.001995     -0.002552
      1.87211      6.16407      2.23898         0.006503      0.000649     -0.005367
      6.98866      4.52376      4.43573        -0.004374     -0.002281      0.004452
      2.25893      3.72436      4.51377         0.017335      0.018054      0.017875
     -0.75374      3.97986      2.23004        -0.005663     -0.002935     -0.005396
      4.46810      5.48827      2.19566         0.001341     -0.013889     -0.004126
      7.44706      1.86501      2.23678        -0.003755      0.001967     -0.005573
      2.77530      0.94081      2.23133         0.020873     -0.011870     -0.013831
      2.37892      4.09498      0.47119         0.015711      0.002854      0.010988
      7.04193      4.39881      0.48592        -0.011586     -0.001520      0.001090
      5.17275      0.00692      0.51863         0.007094      0.010625      0.001724
      2.65153      1.16311      6.24593         0.016147      0.000865      0.000203
      7.38369      1.60913      6.11005        -0.011702      0.002821     -0.003522
      4.63552      5.60583      6.12773        -0.003996     -0.007061     -0.003309
     -3.63482      7.05665      4.43305         0.000438     -0.010707      0.005826
      3.24366      7.86765      0.67283        -0.005911      0.000107     -0.000718
     -3.41542      7.36728      0.67207        -0.000296     -0.008880     -0.002216
      3.14262      8.06214      4.42873        -0.008860      0.001823      0.005687
      0.17397      1.80481      0.63987        -0.008285      0.003528      0.000431
      0.53194      1.68958      4.58336        -0.006581     -0.000255      0.029107
     -1.69350      8.31314      4.23146        -0.006907     -0.000513     -0.020647
      0.06018      5.60396      4.11801        -0.000088     -0.002156      0.003242
      0.10798      0.08016      2.57428         0.001229      0.003473     -0.002759
      0.10085      5.61985      0.78083         0.000328     -0.004278      0.002415
      4.95496      8.44738      5.91845         0.005310      0.008964     -0.002823
      1.62804      8.41503      2.47944         0.002545     -0.000877     -0.000944
      3.30406      5.74350      4.16699        -0.007647     -0.002233     -0.001568
     -3.05320      5.67400      2.47262         0.003254      0.003390     -0.000689
     -1.45582      2.72247      4.17841         0.013263     -0.001000     -0.002556
      2.41286      2.41156      3.23291        -0.028532     -0.007099     -0.014475
     -3.16159      5.78981      5.79037         0.011348      0.013041     -0.003647
      3.19147      5.89231      0.84819        -0.015473      0.005616      0.004123
     -1.47835      2.86699      0.88971         0.022073      0.000136      0.012705
      1.39271      2.70406      5.97961        -0.013379     -0.015289     -0.035452
      1.79338      8.34218      5.79940         0.009203     -0.008626     -0.002940
     -1.66446      8.27284      0.85872        -0.015109      0.009479      0.013305
      4.84431      2.62014      5.02175         0.008145     -0.001570     -0.012767
      4.63717      2.87521      1.48702         0.003903      0.001105      0.021136
 -----------------------------------------------------------------------------------
    total drift:                               -0.006771     -0.012519     -0.003635
```

Its 42 atoms have −769.9632 eV, or −18.33246 eV each, and its largest force is 0.041 eV/Å. Those leftover forces are taken off the slab's, and the work that they do is added back to its energy, so that only the face moves the atoms.

The slab's point 1:

```
       N       E                     dE             d eps       ncg     rms          rms(c)
DAV:   1    -0.152996377587E+04   -0.15300E+04   -0.22360E+01  4592   0.175E+01    0.123E+02
DAV:   2    -0.152984612261E+04    0.11765E+00   -0.19603E+00  5152   0.801E+00    0.104E+02
DAV:   3    -0.153007081155E+04   -0.22469E+00   -0.24833E+00  5888   0.529E+00    0.138E+01
DAV:   4    -0.152980714442E+04    0.26367E+00   -0.52074E-01  5936   0.318E+00    0.400E+00
DAV:   5    -0.152978109798E+04    0.26046E-01   -0.50168E-01  6056   0.166E+00    0.120E+00
DAV:   6    -0.152977931114E+04    0.17868E-02   -0.29563E-02  5680   0.565E-01    0.116E+00
DAV:   7    -0.152977832124E+04    0.98990E-03   -0.89543E-03  5816   0.365E-01    0.981E-01
DAV:   8    -0.152977771726E+04    0.60397E-03   -0.28335E-03  5912   0.227E-01    0.158E-01
DAV:   9    -0.152977761703E+04    0.10024E-03   -0.98510E-04  5752   0.116E-01    0.207E-01
DAV:  10    -0.152977765802E+04   -0.40993E-04   -0.23241E-04  5224   0.502E-02    0.608E-02
DAV:  11    -0.152977768425E+04   -0.26232E-04   -0.20278E-05  2864   0.306E-02    0.406E-02
DAV:  12    -0.152977774433E+04   -0.60074E-04   -0.49364E-05  3088   0.265E-02    0.154E-02
DAV:  13    -0.152977776439E+04   -0.20066E-04   -0.26165E-05  2888   0.272E-02
   1 F= -.15297778E+04 E0= -.15297778E+04  d E =-.975522E-12

  FREE ENERGIE OF THE ION-ELECTRON SYSTEM (eV)
  ---------------------------------------------------
  free  energy   TOTEN  =     -1529.77776439 eV

  energy  without entropy=    -1529.77776439  energy(sigma->0) =    -1529.77776439

 dipolmoment           0.000000      0.000000     -0.135891 electrons x Angstroem

 POSITION                                       TOTAL-FORCE (eV/Angst)
 -----------------------------------------------------------------------------------
      3.17668      8.21204      8.14732        -0.011098      0.013811      0.074014
     -3.88967      6.93438      8.16090         0.026054     -0.006096      0.082080
      7.19803      4.46689      8.05746         0.019763      0.014738      0.067157
      5.25590      0.01905      8.11588        -0.011956     -0.056640      0.086457
      2.37824      3.84026      8.16937        -0.015622      0.018953      0.065927
      0.60384      1.69646      8.16996        -0.073720     -0.076120      0.123547
      1.78576      6.35509      9.55737         0.014028     -0.029461      0.054600
     -1.44467      6.69409      9.63756         0.040210      0.051702      0.022452
     -0.26796      3.79363      9.61887        -0.031589     -0.020107      0.060058
      7.24371      1.63838      9.82810        -0.018341     -0.014893     -0.008767
      4.66554      5.40281      9.86597        -0.007333     -0.033941     -0.014074
      2.70430      1.23793      9.88726         0.009529      0.019077      0.016675
      2.32245      4.05118     10.89866        -0.003357     -0.029695      0.057687
      7.07010      4.34137     10.87203        -0.013869      0.019830      0.053347
      0.30245      8.46527     10.91648         0.030821      0.001845      0.032261
      0.13209      1.76352     10.97794         0.017295     -0.004906      0.001497
     -3.39627      7.31411     11.04287        -0.034154     -0.011451      0.026569
      3.24971      7.76154     11.03321         0.020760      0.039528      0.023963
     -1.17438      6.91953     12.56361        -0.039453     -0.046229     -0.107167
      4.46470      5.42409     12.57477         0.223145     -0.055569      0.605678
     -0.75714      3.91568     12.60915         0.093484      0.123053      0.175165
      2.77189      0.87663     12.61044        -0.054103      0.065767      0.096083
      7.44365      1.80083     12.61589        -0.046676     -0.155972      0.445038
      1.86871      6.09989     12.61809        -0.172305      0.053545      0.235283
      3.13921      7.99796     14.80784         0.046846      0.185490      0.307211
     -3.63823      6.99246     14.81216        -0.024704     -0.047411      0.414000
      6.98525      4.45958     14.81483        -0.051046      0.176060      0.299991
      5.37853      0.04642     14.83913         0.168733     -0.004665      0.265395
      2.25552      3.66018     14.89288        -0.099181     -0.090568      0.757424
      0.52853      1.62540     14.96247         0.071788     -0.009570      0.681077
      1.75407      6.29406     16.37540         0.246262      0.585309      0.377326
     -1.42535      6.62203     16.43630        -0.159883     -0.120207      0.428433
     -0.29428      3.72850     16.44332         0.233126     -0.446529      0.307510
      7.38029      1.54495     16.48916         0.135649      0.057361     -0.032371
      4.63211      5.54165     16.50684         0.006979      0.127469      0.094422
      2.64812      1.09893     16.62503        -0.117590     -0.030803     -0.121717
      2.34258      3.97249     17.68682         0.035947      0.215831      0.033665
      6.92184      4.18927     17.54961        -0.080689     -0.064309      0.076739
      5.14989      0.00584     17.58030         0.019922      0.012940      0.058186
      0.18336      1.67927     17.80122        -0.048208     -0.002760      0.067155
     -3.38586      7.23127     17.84219        -0.019477     -0.059074     -0.009136
      3.27944      7.76855     17.81856        -0.048668      0.049985     -0.047158
     -1.02178      6.95792     19.27631        -0.002228      0.008935     -0.005548
      4.65813      5.50714     19.31476         0.100788     -0.059605      0.010008
     -0.95981      3.97962     19.26130        -0.007959      0.062645      0.004704
      2.69598      0.82751     19.37077         0.015740     -0.193146      0.182958
      7.44315      1.59618     19.30759        -0.028847     -0.050206      0.001669
      1.89555      6.10256     19.31727        -0.051710     -0.001576     -0.020981
     -2.07241      8.48057      7.99365         0.027471     -0.000981     -0.024439
     -1.69690      8.24896     14.61056         0.046934     -0.018605     -0.122445
     -0.00799      5.68883      7.69230         0.011000      0.009226      0.088377
      0.10457      0.01598     12.95339        -0.005747      0.017874     -0.222917
      0.05677      5.53978     14.49711         0.005772      0.017890     -0.119425
      0.09941      0.06138     19.80678         0.011764      0.014639     -0.084005
      3.59303      5.95586      8.02491        -0.019097      0.020243     -0.004228
      8.30802      2.44308      8.05230         0.022188      0.032047     -0.021476
      4.98303      8.49210      9.60693         0.003829     -0.002305     -0.023297
      0.10499      5.54472     11.12078         0.017456      0.003378      0.008594
     -3.05661      5.60982     12.85172         0.043064      0.025873     -0.456687
      1.62463      8.35084     12.85855         0.042978     -0.128524     -0.423277
      3.30065      5.67932     14.54609        -0.073402      0.081492     -0.000820
     -1.45923      2.65829     14.55752        -0.029508      0.080274     -0.143566
      4.95155      8.38320     16.29755         0.054453     -0.082723     -0.037374
      0.17886      5.46240     17.90398         0.050419      0.001365     -0.000386
     -2.75494      5.48099     19.41756        -0.004808      0.027294     -0.072402
      1.38756      8.21143     19.46109         0.084996     -0.060791     -0.028903
      2.40945      2.34738     13.61202         0.036348     -0.040134     -0.157340
      2.32588      2.55171     18.89259         0.099819     -0.023294      0.003291
     -3.10879      5.69140      9.37641        -0.044530     -0.090160     -0.178341
      1.71898      8.33357      9.39225        -0.109912      0.056462     -0.193432
      1.46829      2.81046      9.46884         0.048978      0.007752     -0.215313
      3.19445      5.80853     11.23737        -0.056114     -0.044831     -0.086881
     -1.67518      8.21080     11.23781         0.015588      0.038339     -0.049640
     -1.46821      2.78433     11.28142         0.029699      0.027138     -0.111763
     -3.16500      5.72563     16.16947        -0.098307     -0.145007     -0.864614
      1.78997      8.27800     16.17851         0.009045     -0.485358     -0.930238
      1.38930      2.63988     16.35872        -0.564899      0.447734     -1.763786
      3.29648      5.83395     18.07667        -0.107586     -0.074725      0.018655
     -1.67137      8.18831     17.97665        -0.018925      0.044269     -0.032512
     -1.50789      2.68651     18.03000         0.078763     -0.039498     -0.014014
      4.74066      2.57062      8.50895         0.073249      0.033656      0.022710
      4.63376      2.81103     11.86613         0.041302      0.041341     -0.266932
      4.84090      2.55596     15.40085         0.001490     -0.005404      0.083649
      5.01321      2.86959     18.86850        -0.026877      0.031686      0.018686
 -----------------------------------------------------------------------------------
    total drift:                                0.022572      0.005312      0.171499
```

The slab's point 2, which is its lowest:

```
       N       E                     dE             d eps       ncg     rms          rms(c)
DAV:   1    -0.152981539902E+04   -0.15298E+04   -0.48171E-04  5456   0.679E-02    0.599E-02
DAV:   2    -0.152981536707E+04    0.31946E-04   -0.81682E-05  3712   0.479E-02    0.384E-02
DAV:   3    -0.152981540302E+04   -0.35946E-04   -0.23140E-04  4768   0.433E-02    0.235E-02
DAV:   4    -0.152981540086E+04    0.21573E-05   -0.21821E-05  3024   0.222E-02    0.179E-02
DAV:   5    -0.152981543065E+04   -0.29788E-04   -0.15338E-05  2848   0.220E-02    0.125E-02
DAV:   6    -0.152981549131E+04   -0.60661E-04   -0.28635E-05  3040   0.140E-02    0.123E-02
DAV:   7    -0.152981550227E+04   -0.10956E-04   -0.10344E-05  2904   0.206E-02
   1 F= -.15298155E+04 E0= -.15298155E+04  d E =-.165203E-94

  FREE ENERGIE OF THE ION-ELECTRON SYSTEM (eV)
  ---------------------------------------------------
  free  energy   TOTEN  =     -1529.81550227 eV

  energy  without entropy=    -1529.81550227  energy(sigma->0) =    -1529.81550227

 dipolmoment           0.000000      0.000000     -0.100321 electrons x Angstroem

 POSITION                                       TOTAL-FORCE (eV/Angst)
 -----------------------------------------------------------------------------------
      3.17113      8.21488      8.15432        -0.008687     -0.001529      0.007779
     -3.89075      6.93485      8.17093         0.000885     -0.005754      0.003208
      7.20345      4.46348      8.06257         0.000599     -0.007305      0.001584
      0.38378      8.56119      8.12234        -0.001172      0.015310      0.008599
      2.36808      3.84533      8.17037         0.014364      0.016229      0.016803
      0.59368      1.68202      8.18558        -0.012805     -0.000272      0.024626
      1.78666      6.35270      9.56924         0.004993      0.006885     -0.004884
     -1.44664      6.69557      9.64473        -0.009365     -0.003522     -0.004278
     -0.27187      3.78736      9.62781        -0.004239     -0.003899      0.001633
      7.23209      1.64044      9.82338        -0.014750      0.001066     -0.006808
      4.66202      5.38499      9.85864        -0.002535     -0.011978     -0.009701
      2.70783      1.24195      9.88870         0.017930      0.003137     -0.001329
      2.31698      4.04243     10.90655         0.011162      0.007970      0.009746
      7.06686      4.34390     10.87831        -0.008642      0.002326     -0.003003
      0.30416      8.46590     10.92233         0.018604      0.005652     -0.002490
      0.13058      1.75885     10.98142        -0.003885      0.001882      0.003616
     -3.39982      7.31351     11.04941        -0.005348     -0.009596     -0.003436
      3.25544      7.75776     11.03805        -0.007072      0.005646     -0.006173
     -1.17438      6.91953     12.56361        -0.036497     -0.034531     -0.105744
      4.46470      5.42409     12.57477         0.191505     -0.066570      0.549955
     -0.75714      3.91568     12.60915         0.077201      0.091091      0.144016
      2.77189      0.87663     12.61044        -0.050724      0.056214      0.084718
      7.44365      1.80083     12.61589        -0.026737     -0.133832      0.391064
      1.86871      6.09989     12.61809        -0.174517      0.027025      0.230569
      3.13921      7.99796     14.80784         0.052767      0.189334      0.315391
     -3.63823      6.99246     14.81216        -0.026622     -0.079358      0.457381
      6.98525      4.45958     14.81483        -0.024621      0.190150      0.324536
      5.37853      0.04642     14.83913         0.164747     -0.034219      0.283116
      2.25552      3.66018     14.89288        -0.123331     -0.084749      0.785015
      0.52853      1.62540     14.96247         0.099201      0.008205      0.730346
      1.75407      6.29406     16.37540         0.230871      0.545640      0.375644
     -1.42535      6.62203     16.43630        -0.120436     -0.175320      0.422478
     -0.29428      3.72850     16.44332         0.231598     -0.421314      0.302192
      7.38029      1.54495     16.48916         0.180487      0.034965     -0.045087
      4.63211      5.54165     16.50684         0.006247      0.171222      0.060516
      2.64812      1.09893     16.62503        -0.134228     -0.033499     -0.063998
      2.35829      3.97146     17.69139         0.015868      0.010159      0.026514
      6.88707      4.16816     17.55608        -0.014120     -0.015747      0.014126
      5.15745      0.01811     17.58804         0.007802      0.004006      0.000675
      0.18737      1.68690     17.80475         0.000446      0.005677      0.006093
     -3.37989      7.22922     17.83849         0.005407     -0.000401      0.009385
      3.27379      7.76245     17.81587        -0.004583     -0.005073      0.004472
     -1.00791      6.95243     19.26212        -0.003464      0.002764      0.005889
      4.66939      5.49593     19.31390         0.008779     -0.016136     -0.004953
     -0.97430      3.99362     19.25083        -0.004961     -0.000158     -0.006312
      2.70733      0.79709     19.40239         0.009074      0.008048      0.002000
      7.46632      1.58255     19.31030         0.006019      0.002997     -0.012902
      1.90174      6.08635     19.31743         0.004711      0.007428     -0.005256
     -2.04962      8.47703      7.99849        -0.009965     -0.020279     -0.007497
     -1.69690      8.24896     14.61056         0.049094     -0.017738     -0.128865
     -0.00127      5.68480      7.72501         0.000378      0.001748      0.009336
      0.10457      0.01598     12.95339        -0.012643      0.014092     -0.213179
      0.05677      5.53978     14.49711         0.003565      0.019818     -0.110483
      0.11303      0.07246     19.78609         0.000715     -0.003806     -0.005069
      3.58563      5.96486      8.02565         0.000022     -0.002313      0.009161
      8.31137      2.44069      8.05127         0.009818     -0.000174      0.001005
      4.97981      8.48781      9.61385         0.006133      0.011506      0.002857
      0.10493      5.54282     11.12998         0.002333     -0.006047      0.002907
     -3.05661      5.60982     12.85172         0.033045      0.028220     -0.449724
      1.62463      8.35084     12.85855         0.065319     -0.118551     -0.412460
      3.30065      5.67932     14.54609        -0.063063      0.081030     -0.006736
     -1.45923      2.65829     14.55752        -0.047518      0.074915     -0.161827
      4.95155      8.38320     16.29755         0.047093     -0.092570     -0.018862
      0.18946      5.45752     17.90524        -0.000851      0.003909     -0.001406
     -2.74883      5.49619     19.40072         0.006596      0.004351      0.000892
      1.42502      8.19965     19.44933         0.001570     -0.001467      0.004224
      2.40945      2.34738     13.61202         0.032062     -0.040749     -0.177786
      2.40425      2.52513     18.87331         0.032281     -0.032437     -0.043528
     -3.11184      5.68605      9.37611         0.027468      0.013897      0.007495
      1.70708      8.33453      9.39066        -0.010039     -0.006953     -0.001305
      1.47134      2.80643      9.46540        -0.010837     -0.006286     -0.029205
      3.19096      5.80448     11.23626        -0.014021     -0.008021      0.014423
     -1.67684      8.21007     11.23719        -0.018548      0.011585      0.020311
     -1.46605      2.78423     11.27846         0.012530      0.006267      0.020910
     -3.16500      5.72563     16.16947        -0.127581     -0.207399     -0.851752
      1.78997      8.27800     16.17851         0.009637     -0.467608     -0.947728
      1.38930      2.63988     16.35872        -0.609308      0.430328     -1.792763
      3.30129      5.82031     18.07540        -0.022129      0.004462     -0.007601
     -1.65775      8.19086     17.97600        -0.014464     -0.008709      0.008429
     -1.51333      2.68723     18.02720         0.027932     -0.007178      0.008428
      4.76698      2.59918      8.54152         0.010327     -0.003586     -0.002417
      4.63376      2.81103     11.86613         0.030109      0.036859     -0.230244
      4.84090      2.55596     15.40085         0.036783      0.020950      0.155433
      5.04729      2.90542     19.06204        -0.021769      0.011670      0.017297
 -----------------------------------------------------------------------------------
    total drift:                                0.008352      0.003326      0.081580
```

The whole job in r²SCAN+rVV10, with the crystal's run, took 94 minutes on a machine with 16 CPU cores. For each point the relaxation's driver returned the following. Its force is the largest on a free atom, after the crystal's are taken off.

| Point | Energy (eV) | Work added back (eV) | Largest force (eV/Å) | Surface energy (J/m²) | Expected further fall (J/m²) | Electronic cycles |
| --- | --- | --- | --- | --- | --- | --- |
| 1 | −1529.7778 | 0.0100 | 0.267 | 0.9690 | 0.0029 | 13 |
| 2 | −1529.8155 | 0.0118 | 0.064 | 0.9656 | 0.0005 | 7 |

At the lowest point, γ = (E_slab + W − N e_crystal)/2A = (−1529.8155 + (0.0118) − 84 × (−18.33246))/(2 × 83.98) = 0.06027 eV/Å², or 0.966 J/m². PET-MAD gave 1.007. The largest force on a held atom is 1.94 eV/Å. The relaxation ends here, since a further step is expected to gain under 0.004 J/m².

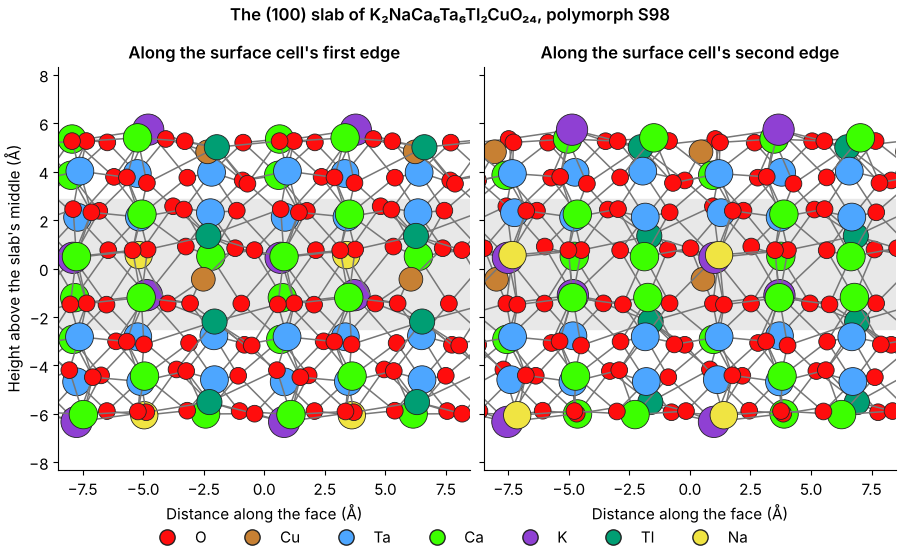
The (100) slab at its lowest point in DFT, seen edge on from two directions, with vacuum above and below. The grey band spans the atoms that were held where the crystal has them.

To test the thickness, the same cut is relaxed in PET-MAD with more repeats and a deeper skin of free atoms, in the cut's own symmetry. It returned:

| Atoms | Thickness (Å) | Energy (eV) | Crystal's energy per atom (eV) | γ (J/m²) |
| --- | --- | --- | --- | --- |
| 84 | 12.55 | −687.0859 | −8.305314 | 1.0074 |
| 126 | 19.27 | −1036.3870 | −8.305314 | 0.9618 |

Once relaxed it has K, Ca and O outermost on top and K, Na, Ca and O below. The atom that moved most is Cu 68, by 1.48 Å. The atoms are numbered in the order of VASP's output. In the table x and y lie in the face and z is the height above the slab's middle, all in Å. The move is from the atom's place in the crystal, and a positive outward move is away from the middle. Neighbours are counted out to the bonds' cutoffs.

| Atom | x | y | z | Move | Outward | Neighbours in the crystal, as cut and relaxed |
| --- | --- | --- | --- | --- | --- | --- |
| O 1 | 3.171 | 8.215 | −5.900 | 0.168 | −0.064 | 5, 3, 3 |
| O 2 | −3.891 | 6.935 | −5.884 | 0.293 | −0.076 | 5, 3, 4 |
| O 3 | 7.203 | 4.463 | −5.992 | 0.226 | +0.035 | 5, 4, 4 |
| O 4 | 5.240 | −0.008 | −5.932 | 0.185 | 0.000 | 5, 4, 4 |
| O 5 | 2.368 | 3.845 | −5.884 | 0.163 | +0.005 | 5, 4, 4 |
| O 6 | 0.594 | 1.682 | −5.869 | 0.086 | +0.060 | 4, 3, 4 |
| O 7 | 1.787 | 6.353 | −4.485 | 0.094 | +0.089 | 5, 5, 5 |
| O 8 | −1.447 | 6.696 | −4.410 | 0.079 | +0.074 | 5, 5, 5 |
| O 9 | −0.272 | 3.787 | −4.427 | 0.100 | +0.098 | 5, 5, 5 |
| O 10 | 7.232 | 1.640 | −4.231 | 0.163 | −0.051 | 4, 4, 4 |
| O 11 | 4.662 | 5.385 | −4.196 | 0.233 | −0.069 | 4, 4, 5 |
| O 12 | 2.708 | 1.242 | −4.166 | 0.099 | +0.019 | 5, 5, 5 |
| O 13 | 2.317 | 4.042 | −3.148 | 0.082 | −0.056 | 3, 3, 3 |
| O 14 | 7.067 | 4.344 | −3.176 | 0.033 | −0.013 | 4, 4, 4 |
| O 15 | 0.304 | 8.466 | −3.132 | 0.053 | −0.025 | 4, 4, 4 |
| O 16 | 0.131 | 1.759 | −3.073 | 0.058 | +0.038 | 4, 4, 4 |
| O 17 | −3.400 | 7.314 | −3.005 | 0.022 | +0.002 | 5, 5, 5 |
| O 18 | 3.255 | 7.758 | −3.017 | 0.050 | +0.014 | 5, 5, 5 |
| O 19 | −1.174 | 6.920 | −1.491 | held |  | 5, 5, 5 |
| O 20 | 4.465 | 5.424 | −1.480 | held |  | 5, 5, 5 |
| O 21 | −0.757 | 3.916 | −1.445 | held |  | 4, 4, 4 |
| O 22 | 2.772 | 0.877 | −1.444 | held |  | 5, 5, 5 |
| O 23 | 7.444 | 1.801 | −1.439 | held |  | 5, 5, 5 |
| O 24 | 1.869 | 6.100 | −1.436 | held |  | 5, 5, 5 |
| O 25 | 3.139 | 7.998 | 0.753 | held |  | 5, 5, 5 |
| O 26 | −3.638 | 6.992 | 0.758 | held |  | 5, 5, 5 |
| O 27 | 6.985 | 4.460 | 0.760 | held |  | 5, 5, 5 |
| O 28 | 5.379 | 0.046 | 0.785 | held |  | 5, 5, 5 |
| O 29 | 2.256 | 3.660 | 0.838 | held |  | 5, 5, 5 |
| O 30 | 0.529 | 1.625 | 0.908 | held |  | 4, 4, 4 |
| O 31 | 1.754 | 6.294 | 2.321 | held |  | 5, 5, 5 |
| O 32 | −1.425 | 6.622 | 2.382 | held |  | 5, 5, 5 |
| O 33 | −0.294 | 3.728 | 2.389 | held |  | 5, 5, 5 |
| O 34 | 7.380 | 1.545 | 2.435 | held |  | 4, 4, 4 |
| O 35 | 4.632 | 5.542 | 2.452 | held |  | 4, 4, 4 |
| O 36 | 2.648 | 1.099 | 2.570 | held |  | 5, 5, 4 |
| O 37 | 2.358 | 3.971 | 3.637 | 0.125 | +0.124 | 3, 3, 5 |
| O 38 | 6.887 | 4.168 | 3.502 | 0.182 | −0.026 | 4, 4, 4 |
| O 39 | 0.301 | 8.587 | 3.533 | 0.142 | −0.027 | 4, 4, 4 |
| O 40 | 0.187 | 1.687 | 3.750 | 0.072 | +0.069 | 4, 4, 4 |
| O 41 | −3.380 | 7.229 | 3.784 | 0.083 | +0.070 | 5, 5, 5 |
| O 42 | 3.274 | 7.762 | 3.761 | 0.064 | +0.047 | 5, 5, 5 |
| O 43 | −1.008 | 6.952 | 5.208 | 0.197 | −0.019 | 5, 3, 3 |
| O 44 | 4.669 | 5.496 | 5.259 | 0.250 | +0.022 | 5, 4, 4 |
| O 45 | −0.974 | 3.994 | 5.196 | 0.268 | −0.075 | 4, 2, 3 |
| O 46 | 2.707 | 0.797 | 5.348 | 0.098 | +0.075 | 5, 4, 4 |
| O 47 | 7.466 | 1.583 | 5.256 | 0.158 | −0.023 | 5, 4, 4 |
| O 48 | 1.902 | 6.086 | 5.263 | 0.065 | −0.018 | 5, 3, 3 |
| Na 49 | −2.050 | 8.477 | −6.056 | 0.406 | −0.105 | 6, 4, 5 |
| Na 50 | −1.697 | 8.249 | 0.556 | held |  | 6, 6, 6 |
| K 51 | −0.001 | 5.685 | −6.330 | 0.115 | +0.055 | 9, 6, 6 |
| K 52 | 0.105 | 0.016 | −1.101 | held |  | 9, 9, 9 |
| K 53 | 0.057 | 5.540 | 0.443 | held |  | 9, 9, 9 |
| K 54 | −4.743 | 8.641 | 5.732 | 0.168 | +0.116 | 9, 6, 6 |
| Ca 55 | 3.586 | 5.965 | −6.029 | 0.409 | −0.197 | 6, 4, 5 |
| Ca 56 | −1.489 | 2.441 | −6.003 | 0.354 | −0.211 | 6, 4, 4 |
| Ca 57 | 4.980 | 8.488 | −4.441 | 0.058 | −0.033 | 6, 6, 6 |
| Ca 58 | 0.105 | 5.543 | −2.925 | 0.033 | +0.030 | 6, 6, 6 |
| Ca 59 | −3.057 | 5.610 | −1.203 | held |  | 6, 6, 6 |
| Ca 60 | 1.625 | 8.351 | −1.196 | held |  | 6, 6, 6 |
| Ca 61 | 3.301 | 5.679 | 0.492 | held |  | 6, 6, 6 |
| Ca 62 | −1.459 | 2.658 | 0.503 | held |  | 6, 6, 6 |
| Ca 63 | 4.952 | 8.383 | 2.243 | held |  | 6, 6, 6 |
| Ca 64 | 0.189 | 5.458 | 3.851 | 0.105 | +0.028 | 6, 6, 7 |
| Ca 65 | −2.749 | 5.496 | 5.346 | 0.357 | −0.168 | 6, 4, 5 |
| Ca 66 | 1.425 | 8.200 | 5.395 | 0.249 | −0.126 | 6, 4, 4 |
| Cu 67 | 2.409 | 2.347 | −0.443 | held |  | 2, 2, 2 |
| Cu 68 | 2.404 | 2.525 | 4.819 | 1.476 | −1.456 | 2, 1, 2 |
| Ta 69 | −3.112 | 5.686 | −4.678 | 0.138 | +0.076 | 6, 6, 6 |
| Ta 70 | 1.707 | 8.335 | −4.664 | 0.112 | +0.071 | 6, 6, 6 |
| Ta 71 | 1.471 | 2.806 | −4.589 | 0.218 | +0.176 | 6, 6, 6 |
| Ta 72 | 3.191 | 5.804 | −2.818 | 0.025 | −0.009 | 6, 6, 6 |
| Ta 73 | −1.677 | 8.210 | −2.817 | 0.009 | +0.001 | 6, 6, 6 |
| Ta 74 | −1.466 | 2.784 | −2.776 | 0.026 | −0.010 | 6, 6, 6 |
| Ta 75 | −3.165 | 5.726 | 2.115 | held |  | 6, 6, 6 |
| Ta 76 | 1.790 | 8.278 | 2.124 | held |  | 6, 6, 6 |
| Ta 77 | 1.389 | 2.640 | 2.304 | held |  | 6, 6, 6 |
| Ta 78 | 3.301 | 5.820 | 4.021 | 0.184 | +0.131 | 6, 6, 6 |
| Ta 79 | −1.658 | 8.191 | 3.921 | 0.053 | +0.021 | 6, 6, 6 |
| Ta 80 | −1.513 | 2.687 | 3.973 | 0.072 | +0.041 | 6, 6, 6 |
| Tl 81 | 4.767 | 2.599 | −5.513 | 0.163 | +0.142 | 6, 6, 6 |
| Tl 82 | 4.634 | 2.811 | −2.188 | held |  | 7, 7, 8 |
| Tl 83 | 4.841 | 2.556 | 1.346 | held |  | 6, 6, 6 |
| Tl 84 | 5.047 | 2.905 | 5.007 | 0.654 | +0.479 | 7, 7, 6 |

These are the cut slab's bonds that have an atom within 2 Å of the outermost ones, with the same pairs of atoms after relaxing.

| Bond | Count | Mean and range as cut (Å) | Relaxed (Å) |
| --- | --- | --- | --- |
| Ca–O | 34 | 2.357 (2.25 to 2.50) | 2.338 (2.17 to 2.51) |
| Cu–O | 1 | 1.816 (1.82) | 1.832 (1.83) |
| K–O | 12 | 2.852 (2.59 to 3.24) | 2.814 (2.56 to 3.20) |
| Na–O | 4 | 2.390 (2.26 to 2.52) | 2.415 (2.32 to 2.50) |
| Ta–O | 42 | 2.037 (1.87 to 2.22) | 2.062 (1.85 to 2.35) |
| Tl–O | 13 | 2.932 (2.63 to 3.24) | 2.994 (2.63 to 3.87) |

No surface stress is taken from this slab, since a held atom is under more than 0.5 eV/Å or has lost a neighbour.

#### The (0 1 −1) face

The slab has 84 atoms in 2 repeats of the crystal, and as cut is 16.5 Å thick between its outermost atoms, with 15.6 Å of vacuum. Its surface cell is 6.717 by 9.893 Å at 89.5°, with an area of 66.45 Å², and its k-mesh is 3×2×1. The cut breaks 2 Ta–O bonds, 3 Ca–O bonds, 4 Tl–O bonds, 1 Na–O bond and 3 K–O bonds in each surface cell. For speed the projectors are applied in real space, here and in the crystal's run. Its two sides differ, so a dipole correction is applied, and the energy is the mean of the two. The 30 atoms nearest the middle are held.

The crystal itself is calculated first, in a cell with the same surface vectors and a 3×2×2 mesh, so that errors of the mesh cancel. VASP printed:

```
  FREE ENERGIE OF THE ION-ELECTRON SYSTEM (eV)
  ---------------------------------------------------
  free  energy   TOTEN  =      -769.96372834 eV

  energy  without entropy=     -769.96372834  energy(sigma->0) =     -769.96372834

 POSITION                                       TOTAL-FORCE (eV/Angst)
 -----------------------------------------------------------------------------------
      3.04708      8.41915      1.75968         0.002973     -0.003480      0.001530
      3.10148      4.82524      7.33053        -0.000369      0.004035     -0.000430
      3.05616      1.77175      1.26745         0.004682      0.003645     -0.005742
      1.48436      2.13921      8.02809         0.006700     -0.011795     -0.011489
      5.94342      4.47516      7.41601        -0.003527      0.001585      0.005139
      6.00915      8.56207      1.97231        -0.005811     -0.004664      0.005627
      1.41708     -2.48586      7.21423         0.007845      0.005020     -0.003044
      1.50516      0.56975      3.51681         0.021570     -0.025564      0.004637
      5.93804      1.87367      0.78962        -0.007965      0.007779     -0.004413
      5.88660     -2.04234      4.55874        -0.004262      0.011974      0.007842
      5.96580      4.50495      0.46075        -0.005803      0.001829     -0.003833
      5.96657      2.74198      5.36512        -0.018173      0.000992      0.024990
      4.17657      0.22327      3.45304         0.013963     -0.011464      0.010696
      4.18604     -2.37057      7.33995         0.000466      0.006699     -0.011388
      4.26166      2.36718      7.91581        -0.000579     -0.013236      0.002664
      3.26150      2.57706      5.12941        -0.000745     -0.007297      0.016711
      3.12395      4.72520      0.51696        -0.002102      0.002768     -0.009247
      3.09986     -2.26137      4.62795        -0.001353      0.010182      0.002398
      1.47500      5.62425      5.23577         0.006753      0.009724      0.005556
      4.42610      6.41446      2.31564        -0.001251      0.003082     -0.004668
      4.42853      5.27762      5.28687        -0.003750      0.008586      0.003252
      1.46261      6.26448      2.11464         0.004972      0.002830     -0.008451
      4.36824      3.30737      2.68709         0.003311      0.003627     -0.008661
      1.59506      3.19463      3.03763         0.029629      0.009082     -0.008677
      1.26042      3.56745      6.29014        -0.017166     -0.019949     -0.008689
      1.09257      0.04414      0.67471         0.001015      0.003390      0.000811
      6.31908      4.81758      3.48349        -0.000305     -0.005736     -0.001846
      4.47279      0.03851      0.71646         0.001456      0.002555     -0.001703
      2.94765      5.01231      3.48538        -0.003527     -0.007712      0.000767
      6.22822      6.73246      0.63489         0.000222      0.000653      0.005358
      1.13857     -1.69842      3.41441        -0.002343      0.001782     -0.006536
      6.16061     -3.34484      6.43906         0.001180     -0.005233      0.001876
      1.18127      3.29698      0.80149        -0.003189     -0.003761      0.012454
      0.23682      1.64076      4.31180        -0.016111      0.020475     -0.020216
      2.75974     -3.41926      6.27291        -0.003551     -0.014769      0.004123
      4.53598     -1.74273      3.25691         0.004206      0.003258     -0.015759
      4.60877      3.21112      0.72400         0.011984     -0.009550      0.018869
      2.98112      1.87387      3.27010        -0.039321      0.020028     -0.002797
      2.83122      6.68459      0.80010        -0.002971      0.003748      0.010619
      4.60563      3.61660      6.35005         0.014180     -0.002819     -0.018317
      2.02235      0.22962      6.30577        -0.014535     -0.000468      0.008121
      5.20287      0.14238      6.01421         0.021604     -0.001830      0.001864
 -----------------------------------------------------------------------------------
    total drift:                               -0.004927     -0.013844     -0.009958
```

Its 42 atoms have −769.9637 eV, or −18.33247 eV each, and its largest force is 0.044 eV/Å. Those leftover forces are taken off the slab's, and the work that they do is added back to its energy, so that only the face moves the atoms.

The slab's point 1:

```
       N       E                     dE             d eps       ncg     rms          rms(c)
DAV:   1    -0.153179598510E+04   -0.15318E+04   -0.23791E-05  2680   0.233E-02    0.103E-01
DAV:   2    -0.153179618160E+04   -0.19650E-03   -0.20951E-03  3288   0.148E-01    0.254E-01
DAV:   3    -0.153179586636E+04    0.31525E-03   -0.12028E-03  2832   0.992E-02    0.286E-02
DAV:   4    -0.153179588468E+04   -0.18327E-04   -0.34724E-05  2416   0.213E-02    0.418E-02
DAV:   5    -0.153179585833E+04    0.26358E-04   -0.45801E-05  2568   0.399E-02    0.293E-02
DAV:   6    -0.153179587163E+04   -0.13303E-04   -0.67865E-05  3144   0.266E-02
   1 F= -.15317959E+04 E0= -.15317947E+04  d E =-.230605E-02

  FREE ENERGIE OF THE ION-ELECTRON SYSTEM (eV)
  ---------------------------------------------------
  free  energy   TOTEN  =     -1531.79587163 eV

  energy  without entropy=    -1531.79356558  energy(sigma->0) =    -1531.79471860

 dipolmoment           0.000000      0.000000      0.808520 electrons x Angstroem

 POSITION                                       TOTAL-FORCE (eV/Angst)
 -----------------------------------------------------------------------------------
      4.37270      2.76733      8.10243        -0.128490     -0.148033     -0.118295
      1.50316      2.55567      7.98519        -0.010531     -0.105155     -0.080744
      6.11258      9.52426      9.07322         0.152453      0.133551     -0.016109
      3.35019      9.70947      8.66032        -0.213003      0.287065     -0.049733
      5.63274      6.89518      8.52095        -0.122235      0.059360      0.042305
      3.06185      6.89184      9.51695         0.004125      0.033290     -0.131199
      2.95440      3.62738     10.17718         0.003810     -0.122756     -0.141223
      5.97866      3.80110     10.28504        -0.012719     -0.109068     -0.039040
      1.54144      1.28797     10.38178        -0.001679     -0.013294     -0.234860
      4.44763      1.58578     10.68601        -0.089171      0.023216     -0.136656
      4.52422      8.27232     11.10120         0.142540      0.172381     -0.295663
      1.71038      8.27590     11.38895         0.094853      0.145492     -0.253851
      4.23233      5.29948     11.77088         0.136283     -0.307612     -0.185230
      1.55037      5.60876     11.80477        -0.000771     -0.028630     -0.135084
      5.97021      2.95550     12.87725        -0.095682      0.061197     -0.352443
      3.17927      2.73283     12.98098         0.211283      0.385464     -0.766832
      3.34091      7.57126     13.48244        -0.454903     -0.433549     -0.796821
      1.47003      0.72583     13.58881        -0.123159     -0.014989     -0.392005
      4.42356      0.37921     13.63990        -0.007695      0.123579     -0.303104
      6.04598      7.73618     13.71815         0.041363     -0.034853     -0.190598
      1.49648      2.50835     15.56727         0.119246     -0.090874     -0.509235
      3.18089      9.81944     15.68357        -0.015587      0.068514     -0.522364
      4.26544      2.62363     15.69298        -0.236814     -0.264439     -1.003567
      6.02283      9.46936     15.76905        -0.213422     -0.123959     -0.622562
      4.34107      7.36138     16.26885         0.279249      0.275309     -1.037631
      1.56377      7.13341     16.38113        -0.282857     -0.047927     -0.842052
      6.04023      4.60073     17.30264         0.194762      0.203097     -0.475165
      3.19838      4.82099     17.35884        -0.126139     -0.000197     -0.601634
      6.01247      1.96946     17.63150         0.087611     -0.040833     -0.355362
      3.13060      1.86753     18.10933         0.158928      0.105937     -0.285543
      3.12151      8.51493     18.60157        -0.172839     -0.056001     -0.567288
      6.08359      8.65785     18.81419         0.017650     -0.070114     -0.319830
      1.53704      6.36027     18.95652         0.134635      0.183575     -0.632026
      4.49660      6.51185     19.11865         0.003046      0.020305     -0.156150
      4.43478      3.43274     19.50391         0.087098      0.039706     -0.299565
      1.67733      3.30579     19.87668         0.097970      0.102884     -0.167779
      4.27045      0.33534     20.28918         0.030510     -0.143301     -0.089025
      1.59503      0.69271     20.36075         0.067502     -0.134720     -0.091866
      6.01581      8.03118     21.41102         0.226580     -0.043769      0.234769
      3.22710      7.70908     21.40386         0.121410      0.080293     -0.211039
      3.40484      2.66671     21.98287        -0.086253      0.018480     -0.130622
      1.48551      5.79918     22.02164        -0.021347      0.096595     -0.103860
      4.60808      5.50376     21.95917         0.060046      0.127363     -0.134432
      6.07823      2.93593     22.14889         0.035902     -0.040958     -0.071490
      1.56785      7.59837     24.07182         0.127243     -0.152946     -0.169300
      3.14004      4.83650     23.96276         0.052978      0.024949     -0.042876
      4.29243      7.62810     23.98851         0.201461     -0.247079     -0.093467
      5.96193      4.63052     24.20210         0.006220     -0.057694     -0.001241
      1.33983      8.56165     14.64317        -0.016155     -0.003520      0.219568
      1.24258      3.78910     23.27303        -0.030685     -0.059850     -0.032133
      1.05408      5.14251      8.83795        -0.006938      0.027486      0.094642
      6.41199      9.88154     11.88170         0.055419      0.013707      0.124424
      1.16700      0.13993     17.51659         0.030171     -0.013591      0.340857
      6.42369      4.93205     20.24899         0.027766     -0.018858      0.075219
      6.26722      1.88048      8.96646        -0.056789      0.079407      0.170087
      4.43491      4.98031      9.00946         0.073122      0.065433      0.097863
      1.41213      8.67094      9.25193         0.047602     -0.146440      0.109135
      1.22495      3.29204     11.73720        -0.035679      0.049708      0.079117
      2.95289      0.22753     11.85376         0.029463     -0.107221      0.261286
      6.24002      1.64936     14.79209        -0.059058      0.022367      0.486781
      6.30265      6.82824     17.47677         0.004201      0.166985      0.543639
      4.54723      0.13430     17.55835        -0.056612      0.034394      0.730887
      1.25571      3.39277     17.64337         0.144250     -0.107446      0.590972
      1.28423      8.32913     20.32258         0.065763      0.019594      0.030312
      2.97521      5.16331     20.32185        -0.053991     -0.119307      0.069786
      6.29518      6.76878     23.33783         0.126170     -0.054799      0.084324
      0.30061      6.64528     12.66666        -0.040525     -0.020160      0.005586
      0.37270      1.81420     21.13685        -0.222124      0.140075      0.162188
      4.66368      8.36266      9.22316         0.142413     -0.616307      0.325386
      2.89838      1.99458      9.03492         0.123517      0.023347      0.065129
      4.61122      3.28733     11.60712         0.100611      0.040783      0.481164
      3.01811      6.87040     11.66645        -0.190630      0.227324      0.201030
      2.83914      1.57494     14.62594         0.266829      0.173967      1.574066
      4.68504      8.61080     14.70309         0.315507      0.243020      1.582583
      4.68320      3.30691     17.56588        -0.436477     -0.202508      1.510695
      2.90565      6.78038     17.64199         0.012708      0.224467      1.706553
      4.68497      8.24517     20.12029        -0.521707      0.084597     -0.158599
      3.05387      1.97821     20.16394        -0.068840     -0.082035      0.362583
      2.87075      6.62217     23.12809        -0.103411      0.069916      0.302767
      4.70934      3.99716     23.02496        -0.044624     -0.208343      0.209747
      5.28228      5.13658     14.36724        -0.003959     -0.009194      0.558870
      2.10175      5.22382     14.65881        -0.048133     -0.000271      0.660061
      5.24750      0.41713     22.68201        -0.036320      0.138770      0.201876
      3.01414      9.19895     25.16944        -0.014315     -0.014347      0.050937
 -----------------------------------------------------------------------------------
    total drift:                                0.018430     -0.019419      0.199941
```

The whole job in r²SCAN+rVV10, with the crystal's run, took 398 minutes on a machine with 16 CPU cores. For each point the relaxation's driver returned the following. Its force is the largest on a free atom, after the crystal's are taken off.

| Point | Energy (eV) | Work added back (eV) | Largest force (eV/Å) | Surface energy (J/m²) | Expected further fall (J/m²) | Electronic cycles |
| --- | --- | --- | --- | --- | --- | --- |
| 1 | −1531.7947 | −0.0058 | 0.694 | 0.9797 | 0.0168 | 6 |

At the lowest point, γ = (E_slab + W − N e_crystal)/2A = (−1531.7947 + (−0.0058) − 84 × (−18.33247))/(2 × 66.45) = 0.06115 eV/Å², or 0.980 J/m². PET-MAD gave 0.966. The largest force on a held atom is 1.72 eV/Å. No step was taken in DFT, so this is its energy at PET-MAD's geometry, and a step is expected to gain 0.0168 J/m².

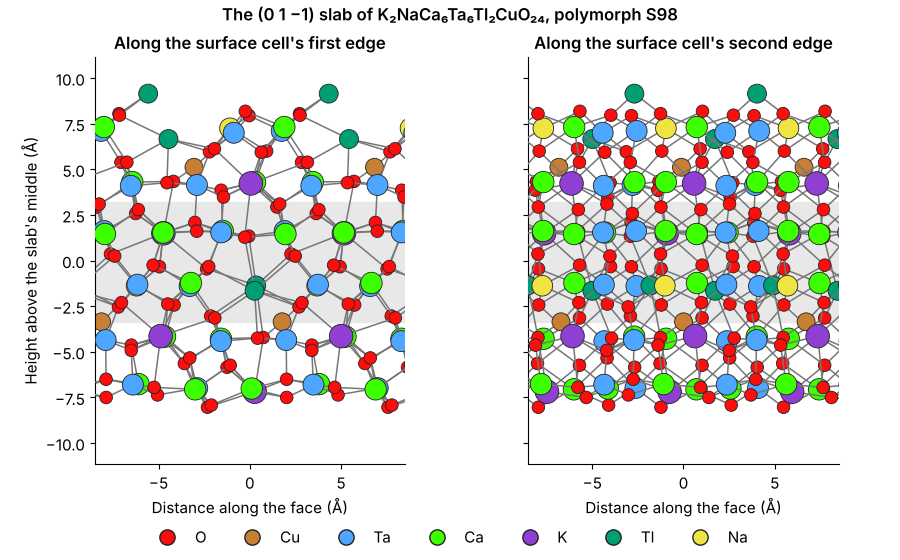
The (0 1 −1) slab as PET-MAD relaxed it, seen edge on from two directions, with vacuum above and below. The grey band spans the atoms that were held where the crystal has them.

The crystal has a gap of 1.56 eV, but this slab has only 0.07 eV, from 1.421 to 1.494 eV. The vacuum levels of its two sides differ by 2.20 eV, so it is polar, and charge can cross it by an amount that depends on the thickness. PET-MAD has no long-range field and can't test that, so this γ is rough and has no error bar.

To test the mesh, the first point is run again on 4×3×1, with the crystal on 4×3×3. The crystal's energy and then the slab's:

```
  FREE ENERGIE OF THE ION-ELECTRON SYSTEM (eV)
  ---------------------------------------------------
  free  energy   TOTEN  =      -769.96226010 eV

  energy  without entropy=     -769.96226010  energy(sigma->0) =     -769.96226010

  FREE ENERGIE OF THE ION-ELECTRON SYSTEM (eV)
  ---------------------------------------------------
  free  energy   TOTEN  =     -1531.79503803 eV

  energy  without entropy=    -1531.79278504  energy(sigma->0) =    -1531.79391153
```

With −0.0066 eV of work added back, they give 0.9793 J/m² against 0.9797, a change of −0.0004.

Once relaxed it has Tl outermost on top and O below. The atom that moved most is Tl 84, by 2.41 Å. The atoms are numbered in the order of VASP's output. In the table x and y lie in the face and z is the height above the slab's middle, all in Å. The move is from the atom's place in the crystal, and a positive outward move is away from the middle. Neighbours are counted out to the bonds' cutoffs.

| Atom | x | y | z | Move | Outward | Neighbours in the crystal, as cut and relaxed |
| --- | --- | --- | --- | --- | --- | --- |
| O 1 | 4.373 | 2.767 | −7.917 | 0.526 | −0.322 | 4, 2, 3 |
| O 2 | 1.503 | 2.556 | −8.034 | 0.427 | −0.093 | 5, 3, 3 |
| O 3 | 6.113 | 9.524 | −6.946 | 0.269 | −0.259 | 5, 4, 4 |
| O 4 | 3.350 | 9.709 | −7.359 | 0.256 | +0.210 | 4, 3, 3 |
| O 5 | 5.633 | 6.895 | −7.498 | 0.732 | +0.622 | 4, 4, 3 |
| O 6 | 3.062 | 6.892 | −6.502 | 0.179 | +0.104 | 5, 5, 5 |
| O 7 | 2.954 | 3.627 | −5.842 | 0.152 | −0.064 | 5, 5, 5 |
| O 8 | 5.979 | 3.801 | −5.734 | 0.145 | +0.040 | 5, 5, 5 |
| O 9 | 1.541 | 1.288 | −5.637 | 0.143 | +0.086 | 5, 5, 5 |
| O 10 | 4.448 | 1.586 | −5.333 | 0.077 | −0.017 | 5, 5, 5 |
| O 11 | 4.524 | 8.272 | −4.918 | 0.102 | −0.061 | 4, 4, 4 |
| O 12 | 1.710 | 8.276 | −4.630 | 0.094 | +0.002 | 4, 4, 4 |
| O 13 | 4.232 | 5.299 | −4.248 | 0.092 | +0.035 | 3, 3, 3 |
| O 14 | 1.550 | 5.609 | −4.214 | 0.086 | +0.065 | 5, 5, 5 |
| O 15 | 5.970 | 2.955 | −3.142 | 0.035 | +0.035 | 5, 5, 5 |
| O 16 | 3.179 | 2.733 | −3.038 | held |  | 4, 4, 4 |
| O 17 | 3.341 | 7.571 | −2.537 | held |  | 5, 5, 5 |
| O 18 | 1.470 | 0.726 | −2.430 | held |  | 5, 5, 5 |
| O 19 | 4.424 | 0.379 | −2.379 | held |  | 5, 5, 5 |
| O 20 | 6.046 | 7.736 | −2.301 | held |  | 5, 5, 5 |
| O 21 | 1.496 | 2.508 | −0.452 | held |  | 5, 5, 5 |
| O 22 | 3.181 | 9.819 | −0.335 | held |  | 5, 5, 5 |
| O 23 | 4.265 | 2.624 | −0.326 | held |  | 4, 4, 4 |
| O 24 | 6.023 | 9.469 | −0.250 | held |  | 5, 5, 5 |
| O 25 | 4.341 | 7.361 | 0.250 | held |  | 4, 4, 4 |
| O 26 | 1.564 | 7.133 | 0.362 | held |  | 5, 5, 5 |
| O 27 | 6.040 | 4.601 | 1.284 | held |  | 5, 5, 5 |
| O 28 | 3.198 | 4.821 | 1.340 | held |  | 4, 4, 4 |
| O 29 | 6.012 | 1.969 | 1.613 | held |  | 4, 4, 4 |
| O 30 | 3.131 | 1.868 | 2.090 | held |  | 5, 5, 5 |
| O 31 | 3.122 | 8.515 | 2.583 | held |  | 5, 5, 5 |
| O 32 | 6.084 | 8.658 | 2.795 | held |  | 5, 5, 5 |
| O 33 | 1.537 | 6.360 | 2.938 | held |  | 5, 5, 5 |
| O 34 | 4.497 | 6.512 | 3.100 | 0.039 | −0.039 | 5, 5, 5 |
| O 35 | 4.435 | 3.433 | 3.485 | 0.040 | −0.025 | 4, 4, 4 |
| O 36 | 1.677 | 3.306 | 3.858 | 0.017 | −0.003 | 4, 4, 4 |
| O 37 | 4.270 | 0.335 | 4.270 | 0.026 | −0.006 | 3, 3, 3 |
| O 38 | 1.595 | 0.693 | 4.342 | 0.031 | +0.002 | 5, 5, 4 |
| O 39 | 6.016 | 8.031 | 5.392 | 0.091 | +0.010 | 5, 5, 5 |
| O 40 | 3.227 | 7.709 | 5.385 | 0.075 | −0.066 | 4, 4, 3 |
| O 41 | 3.405 | 2.667 | 5.964 | 0.070 | +0.012 | 5, 5, 4 |
| O 42 | 1.486 | 5.799 | 6.003 | 0.116 | −0.056 | 5, 5, 5 |
| O 43 | 4.608 | 5.504 | 5.940 | 0.238 | −0.170 | 5, 5, 5 |
| O 44 | 6.078 | 2.936 | 6.130 | 0.120 | −0.058 | 5, 5, 5 |
| O 45 | 1.568 | 7.598 | 8.053 | 0.097 | +0.016 | 5, 3, 3 |
| O 46 | 3.140 | 4.837 | 7.944 | 0.229 | −0.210 | 5, 3, 3 |
| O 47 | 4.292 | 7.628 | 7.970 | 0.201 | −0.193 | 4, 3, 4 |
| O 48 | 5.962 | 4.631 | 8.183 | 0.099 | −0.056 | 5, 3, 3 |
| Na 49 | 1.340 | 8.562 | −1.376 | held |  | 6, 6, 6 |
| Na 50 | 1.243 | 3.789 | 7.254 | 0.210 | +0.141 | 6, 5, 5 |
| K 51 | 1.054 | 5.143 | −7.181 | 0.247 | +0.190 | 9, 6, 6 |
| K 52 | 6.412 | 9.882 | −4.137 | 0.084 | −0.045 | 9, 9, 9 |
| K 53 | 1.167 | 0.140 | 1.498 | held |  | 9, 9, 9 |
| K 54 | 6.424 | 4.932 | 4.230 | 0.084 | −0.076 | 9, 9, 9 |
| Ca 55 | 6.267 | 1.880 | −7.052 | 0.067 | +0.021 | 6, 6, 6 |
| Ca 56 | 4.435 | 4.980 | −7.009 | 0.142 | +0.060 | 6, 4, 5 |
| Ca 57 | 1.412 | 8.671 | −6.767 | 0.420 | −0.097 | 6, 5, 4 |
| Ca 58 | 1.225 | 3.292 | −4.282 | 0.031 | +0.030 | 6, 6, 6 |
| Ca 59 | 2.953 | 0.228 | −4.165 | 0.115 | −0.015 | 6, 6, 6 |
| Ca 60 | 6.240 | 1.649 | −1.227 | held |  | 6, 6, 6 |
| Ca 61 | 6.303 | 6.828 | 1.458 | held |  | 6, 6, 6 |
| Ca 62 | 4.547 | 0.134 | 1.539 | held |  | 6, 6, 6 |
| Ca 63 | 1.256 | 3.393 | 1.624 | held |  | 6, 6, 6 |
| Ca 64 | 1.284 | 8.329 | 4.304 | 0.078 | +0.066 | 6, 6, 6 |
| Ca 65 | 2.975 | 5.163 | 4.303 | 0.073 | −0.005 | 6, 6, 6 |
| Ca 66 | 6.295 | 6.769 | 7.319 | 0.140 | +0.057 | 6, 6, 6 |
| Cu 67 | 0.301 | 6.645 | −3.352 | 0.019 | −0.002 | 2, 2, 2 |
| Cu 68 | 0.373 | 1.814 | 5.118 | 0.100 | −0.017 | 2, 2, 2 |
| Ta 69 | 4.664 | 8.363 | −6.796 | 0.216 | −0.146 | 6, 5, 5 |
| Ta 70 | 2.898 | 1.995 | −6.984 | 0.250 | +0.118 | 6, 6, 6 |
| Ta 71 | 4.611 | 3.287 | −4.412 | 0.036 | +0.003 | 6, 6, 6 |
| Ta 72 | 3.018 | 6.870 | −4.352 | 0.061 | −0.043 | 6, 6, 6 |
| Ta 73 | 2.839 | 1.575 | −1.393 | held |  | 6, 6, 6 |
| Ta 74 | 4.685 | 8.611 | −1.316 | held |  | 6, 6, 6 |
| Ta 75 | 4.683 | 3.307 | 1.547 | held |  | 6, 6, 6 |
| Ta 76 | 2.906 | 6.780 | 1.623 | held |  | 6, 6, 6 |
| Ta 77 | 4.685 | 8.245 | 4.101 | 0.024 | +0.021 | 6, 6, 6 |
| Ta 78 | 3.054 | 1.978 | 4.145 | 0.053 | +0.052 | 6, 6, 6 |
| Ta 79 | 2.871 | 6.622 | 7.109 | 0.073 | +0.013 | 6, 6, 6 |
| Ta 80 | 4.709 | 3.997 | 7.006 | 0.331 | −0.167 | 6, 5, 5 |
| Tl 81 | 5.282 | 5.137 | −1.652 | held |  | 7, 7, 7 |
| Tl 82 | 2.102 | 5.224 | −1.360 | held |  | 6, 6, 6 |
| Tl 83 | 5.247 | 0.417 | 6.663 | 0.251 | −0.174 | 7, 5, 5 |
| Tl 84 | 2.930 | −0.694 | 9.150 | 2.412 | +2.022 | 6, 4, 2 |

These are the cut slab's bonds that have an atom within 2 Å of the outermost ones, with the same pairs of atoms after relaxing.

| Bond | Count | Mean and range as cut (Å) | Relaxed (Å) |
| --- | --- | --- | --- |
| Ca–O | 21 | 2.366 (2.25 to 2.50) | 2.384 (2.19 to 3.15) |
| K–O | 7 | 2.817 (2.62 to 3.13) | 2.803 (2.67 to 3.04) |
| Na–O | 5 | 2.431 (2.32 to 2.52) | 2.424 (2.27 to 2.76) |
| Ta–O | 17 | 2.011 (1.87 to 2.22) | 1.995 (1.83 to 2.30) |
| Tl–O | 5 | 2.979 (2.86 to 3.19) | 3.894 (2.42 to 5.18) |

No surface stress is taken from this slab, since a held atom is under more than 0.5 eV/Å or has lost a neighbour.

#### The (010) face

The slab has 84 atoms in 2 repeats of the crystal, and as cut is 16.6 Å thick between its outermost atoms, with 15.6 Å of vacuum. Its surface cell is 6.717 by 9.849 Å at 89.5°, with an area of 66.16 Å², and its k-mesh is 3×2×1. The cut breaks 2 Ta–O bonds, 3 Ca–O bonds, 5 Tl–O bonds, 3 K–O bonds and 1 Na–O bond in each surface cell. For speed the projectors are applied in real space, here and in the crystal's run. Its two sides differ, so a dipole correction is applied, and the energy is the mean of the two. The 30 atoms nearest the middle are held.

The crystal itself is calculated first, in a cell with the same surface vectors and a 3×2×2 mesh, so that errors of the mesh cancel. VASP printed:

```
  FREE ENERGIE OF THE ION-ELECTRON SYSTEM (eV)
  ---------------------------------------------------
  free  energy   TOTEN  =      -769.96396823 eV

  energy  without entropy=     -769.96396823  energy(sigma->0) =     -769.96396823

 POSITION                                       TOTAL-FORCE (eV/Angst)
 -----------------------------------------------------------------------------------
      2.95773      9.93905      5.36753         0.003644      0.000452      0.003880
      3.01711      8.08551      2.76353        -0.001871      0.001747     -0.002486
      3.05119     11.16037      2.32088         0.002749     -0.002911     -0.005955
      1.39998      7.32472      5.43233         0.008117     -0.015002      0.005364
      5.85905      7.98167      3.10860        -0.002106      0.002161      0.000339
      5.91981     10.19479      5.35217        -0.007924      0.003164      0.006969
      1.41708      9.29431      0.47954         0.006498      0.000434     -0.006268
      1.42078      2.64060      4.49748         0.019223     -0.004246      0.022148
      5.93307     10.80021      1.99073        -0.008561      0.000586     -0.008567
      5.88163     12.06310      7.27718        -0.005018      0.013565     -0.005792
      5.87645      6.83470      8.08252        -0.007499     -0.004800     -0.004632
      5.88220      5.33514      3.56247        -0.017412      0.018377      0.013959
      4.17160     12.25893      4.76377         0.016008      0.006452      0.015689
      4.18604      9.46111      0.44393         0.000721     -0.004972     -0.010216
      4.17729      7.34354      5.17891         0.000632     -0.005938      0.011101
      3.17713      5.04836      3.58509        -0.002773      0.007928      0.015121
      3.03460      6.99483      7.92119        -0.003559     -0.008367     -0.008557
      3.09489     12.01168      7.50105        -0.002200      0.007384     -0.008009
      1.39062      6.68520      1.01266         0.006611      0.010552     -0.005713
      4.33675      9.40170      7.37728        -0.000445     -0.004068     -0.004511
      4.34415      6.55347      1.33732        -0.002705      0.006839     -0.004145
      1.37326      9.15240      7.40463         0.004841     -0.005123     -0.007362
      4.28387      3.31365      1.71719         0.002587     -0.007384     -0.005468
      1.51068      3.55861      1.99212         0.028838     -0.004532     -0.008327
      1.17605      6.55100      3.32006        -0.011262     -0.010204      0.003430
      1.08760      9.77345      3.50934         0.001965      0.003475     -0.000275
      6.23471      4.76586      0.81938        -0.000728     -0.002536      0.006499
      4.46782      9.80659      3.53536         0.002311      0.003022     -0.001780
      2.86328      4.86623      0.65250        -0.003212     -0.004749      0.008063
      6.13887      8.11430      6.25093         0.001246      0.004006      0.000916
      1.13360     11.25120      6.40049        -0.002401     -0.003132     -0.006692
      6.16061      8.19061      0.82682         0.000041     -0.001596      0.004067
      1.09689      1.68318      0.77000        -0.003170      0.006986      0.010430
      0.15244      3.86888      3.97750        -0.018805     -0.009613     -0.030017
      2.75974      8.00967      0.80672        -0.004489     -0.006208      0.016224
      4.53101     11.09298      6.35882         0.004867     -0.012628     -0.011130
      4.52439      1.57286      0.80471         0.012685      0.010477      0.018862
      2.89674      3.08926      3.24836        -0.037448      0.007671     -0.017843
      2.74187      8.23244      6.37596        -0.003476      0.013025      0.002983
      4.52126      6.62757      3.30807         0.016641     -0.016134     -0.009020
      1.93797      4.87194      6.20486        -0.014407      0.006825      0.003774
      5.11849      4.57640      6.13221         0.021247     -0.000985      0.002947
 -----------------------------------------------------------------------------------
    total drift:                               -0.005466     -0.010067     -0.003100
```

Its 42 atoms have −769.9640 eV, or −18.33248 eV each, and its largest force is 0.042 eV/Å. Those leftover forces are taken off the slab's, and the work that they do is added back to its energy, so that only the face moves the atoms.

The slab's point 1:

```
       N       E                     dE             d eps       ncg     rms          rms(c)
DAV:   1    -0.153133777296E+04   -0.15313E+04   -0.26595E-05  2920   0.247E-02    0.112E-01
DAV:   2    -0.153134296837E+04   -0.51954E-02   -0.57360E-04  3448   0.174E-01    0.135E+00
DAV:   3    -0.153133639349E+04    0.65749E-02   -0.75012E-04  4376   0.152E-01    0.157E-01
DAV:   4    -0.153133777511E+04   -0.13816E-02   -0.83365E-04  3624   0.536E-02    0.112E-01
DAV:   5    -0.153133772811E+04    0.47000E-04   -0.68815E-05  3176   0.228E-02    0.355E-02
DAV:   6    -0.153133776016E+04   -0.32046E-04   -0.16252E-05  2496   0.128E-02    0.248E-02
DAV:   7    -0.153133777838E+04   -0.18222E-04   -0.95383E-06  2904   0.140E-02
   1 F= -.15313378E+04 E0= -.15313320E+04  d E =-.115694E-01

  FREE ENERGIE OF THE ION-ELECTRON SYSTEM (eV)
  ---------------------------------------------------
  free  energy   TOTEN  =     -1531.33777838 eV

  energy  without entropy=    -1531.32620903  energy(sigma->0) =    -1531.33199370

 dipolmoment           0.000000      0.000000     -0.180044 electrons x Angstroem

 POSITION                                       TOTAL-FORCE (eV/Angst)
 -----------------------------------------------------------------------------------
      4.28330      7.34940      8.11601        -0.031825      0.102068      0.068636
      5.85679      0.44655      8.00851         0.118174     -0.070735     -0.101526
      2.93439      0.17527      8.15293        -0.067117      0.057191     -0.072144
      1.45475      7.15022      8.14811         0.104832      0.208883      0.066974
      5.79982      2.22445      9.91553        -0.067395     -0.210630      0.053790
      4.48390      9.35910     10.17326         0.101647      0.017490      0.090894
      1.38282      9.11735     10.06939        -0.026481      0.000838      0.054141
      3.02658      2.22285     10.05031        -0.012601     -0.078374      0.027600
      3.02783      6.97593     10.58220         0.031728      0.055168     -0.003140
      5.86185      6.70750     10.61070        -0.097778      0.028547      0.077791
      4.10629      4.45770     11.56688        -0.008849      0.000202      0.003592
      1.35519      4.29383     11.49848         0.070835     -0.054044      0.042241
      1.31399      1.68697     12.11854         0.005012     -0.008093     -0.007772
      4.24720      1.54138     12.45634         0.001627     -0.014394      0.003942
      4.29528      8.14527     12.86600         0.010562      0.007410     -0.012969
      5.84869      5.78389     13.11827         0.135130      0.045847      0.003185
      1.50571      8.39128     13.11965         0.070651     -0.115344      0.172313
      2.96682      6.14405     13.44842        -0.019813     -0.025893     -0.023764
      2.93273      3.06919     13.89107        -0.034292      0.053741     -0.344545
      5.77467      2.96535     14.23614        -0.000910     -0.046367     -0.051011
      5.79782      0.31882     14.69001        -0.004053      0.023014      0.029785
      3.09275      0.03204     14.71263        -0.020054     -0.016781     -0.065997
      1.41581      7.47327     15.62501         0.034994     -0.017210      0.001776
      4.08723      7.24261     15.89131        -0.005456      0.005864     -0.006908
      4.09291      2.32722     16.30645         0.027133     -0.038533     -0.010078
      5.83543      5.17847     16.47971         0.013902     -0.004723      0.023119
      2.87335      4.92273     16.49507        -0.003136     -0.009705     -0.004656
      1.31561      2.30839     16.55987         0.012849      0.027600      0.010563
      5.79725      7.04678     18.40472         0.074656      0.151919      0.111509
      4.25237      4.38538     18.50482        -0.041556     -0.013834     -0.085161
      1.28888      4.13608     18.53217         0.099118     -0.006535     -0.156868
      3.01052      6.99536     18.62859        -0.124381      0.009336      0.309897
      2.95022      1.97851     19.04873         0.051512     -0.181582     -0.086571
      5.80364      1.79590     19.21205        -0.056171     -0.033804      0.101610
      4.07152      9.24318     20.04081         0.036422      0.076134      0.012278
      1.32245      9.11643     20.04382        -0.034939      0.034119      0.009679
      1.29116      6.52277     20.68126        -0.003600      0.009042     -0.030443
      4.38582      6.40871     20.93790         0.055521     -0.046494     -0.140435
      4.23681      3.11281     21.28869        -0.019337      0.009324      0.082662
      5.73324      0.58477     21.61684        -0.027629     -0.019320      0.014984
      1.45123      3.40636     21.63296         0.211800     -0.061784     -0.201820
      2.84071      1.09661     21.90013        -0.007831     -0.008087      0.053729
      2.89804      7.88561     22.44143        -0.010659     -0.030993      0.021089
      5.51422      7.76844     23.37167         0.008134      0.051239     -0.041874
      5.89035      5.05651     23.00096        -0.068999      0.136066     -0.070397
      3.14468      4.95930     23.28371        -0.047044     -0.181164      0.048865
      1.48507      2.44787     24.11164         0.132782     -0.214043      0.124633
      4.25940      1.96807     23.98093        -0.018109     -0.047405      0.077661
      1.09167      1.53468     14.44760         0.022110      0.058956      0.012524
      1.16868      6.20676     22.96646         0.015538      0.010728      0.047491
      6.26453      9.61505     12.04502        -0.012727      0.012914     -0.009345
      1.00322      4.75713     14.63688         0.007530      0.003546      0.002252
      6.18705      4.54916     20.37366         0.000287      0.012711      0.006487
      0.71856      0.06344     23.64968         0.011487     -0.024762     -0.016195
      6.24393      8.15501      8.83188        -0.034889     -0.051924     -0.053015
      1.05608      1.28395      9.11749        -0.050298      0.059831      0.008429
      2.83318      9.67732     11.81701        -0.012241      0.010267      0.030551
      1.09275      6.52756     11.87921        -0.025725      0.001863     -0.005457
      6.08109      3.20366     11.93107         0.013415      0.015126     -0.066422
      4.38344      4.79027     14.66290        -0.005054     -0.041526      0.006649
      6.05450      3.09798     17.37847         0.006374     -0.084362      0.008766
      1.04922      6.23487     17.52803         0.031399      0.024157     -0.026305
      2.75325      4.64809     20.31553        -0.018403      0.023762     -0.047652
      1.01594      1.51248     20.48978        -0.013710      0.054746     -0.011149
      6.07359      8.10500     20.45554        -0.022833     -0.051899     -0.021974
      4.28363      9.69474     23.17017         0.003037     -0.056044      0.053072
      0.14747      8.70155     15.10504        -0.012137     -0.037105      0.030821
      0.19788      3.54956     23.34852        -0.208754      0.160060      0.007551
      4.49935      1.04047      9.12992        -0.055997      0.134916      0.113504
      2.80972      8.16444      8.95407        -0.040840     -0.256921     -0.203200
      4.51257      6.41432     11.94051         0.060420     -0.026223      0.024095
      2.69131      2.99687     11.90083        -0.026208      0.130127     -0.057740
      2.89177      7.92192     14.37590         0.005394     -0.105838      0.280953
      4.43688      1.61124     14.43561        -0.128082      0.271677     -0.118412
      4.44663      6.07666     17.48636        -0.106385      0.000186      0.047153
      2.65750      3.21611     17.50350        -0.021228      0.047417     -0.052747
      4.41667      1.39343     20.44064         0.031549     -0.010131     -0.198744
      2.64240      7.86803     20.45919         0.062833     -0.120481      0.052168
      2.96067      2.84828     23.01089        -0.103877      0.261795      0.020423
      4.50539      6.25361     22.80870         0.068360      0.090895      0.055240
      4.62801      5.03459      8.81805         0.048629     -0.150951     -0.074633
      1.36475      4.82012      8.73269        -0.037766      0.035751     -0.011251
      5.11352      9.40906     17.25975         0.010020      0.005695     -0.021387
      1.93300      9.70460     17.33240        -0.010239      0.035872      0.006639
 -----------------------------------------------------------------------------------
    total drift:                               -0.008962      0.012305      0.025459
```

For each point the relaxation's driver returned the following. Its force is the largest on a free atom, after the crystal's are taken off.

| Point | Energy (eV) | Work added back (eV) | Largest force (eV/Å) | Surface energy (J/m²) | Expected further fall (J/m²) | Electronic cycles |
| --- | --- | --- | --- | --- | --- | --- |
| 1 | −1531.3320 | 0.0119 | 0.341 | 1.0423 | 0.0075 | 7 |

At the lowest point, γ = (E_slab + W − N e_crystal)/2A = (−1531.3320 + (0.0119) − 84 × (−18.33248))/(2 × 66.16) = 0.06505 eV/Å², or 1.042 J/m². PET-MAD gave 1.040. The largest force on a held atom is 0.35 eV/Å. No step was taken in DFT, so this is its energy at PET-MAD's geometry, and a step is expected to gain 0.0075 J/m².

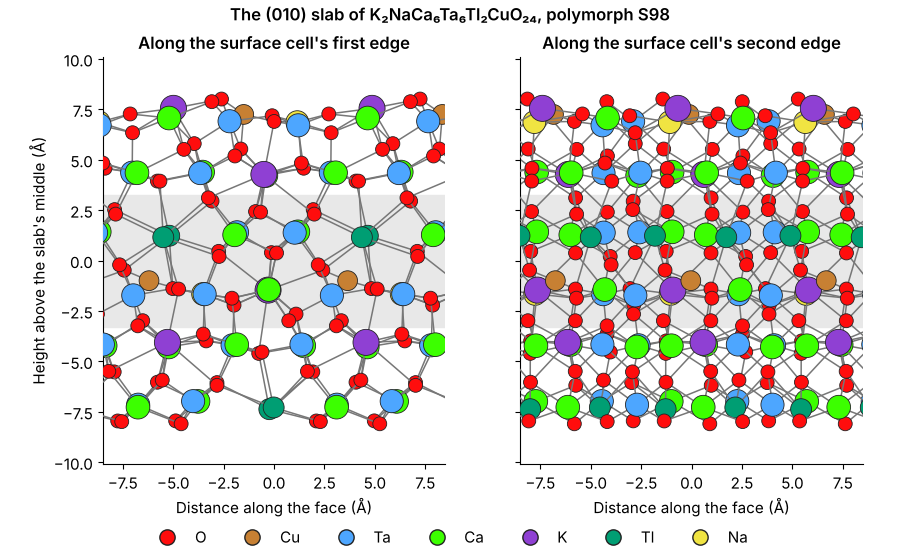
The (010) slab as PET-MAD relaxed it, seen edge on from two directions, with vacuum above and below. The grey band spans the atoms that were held where the crystal has them.

The crystal has a gap of 1.56 eV, but this slab has none. Its sides differ, so charge may pass between them, which PET-MAD can't test. So this γ is rough and has no error bar.

Once relaxed it has O and K outermost on top and O below. The atom that moved most is Tl 81, by 0.68 Å. The atoms are numbered in the order of VASP's output. In the table x and y lie in the face and z is the height above the slab's middle, all in Å. The move is from the atom's place in the crystal, and a positive outward move is away from the middle. Neighbours are counted out to the bonds' cutoffs.

| Atom | x | y | z | Move | Outward | Neighbours in the crystal, as cut and relaxed |
| --- | --- | --- | --- | --- | --- | --- |
| O 1 | 4.283 | 7.349 | −7.983 | 0.352 | −0.336 | 4, 3, 3 |
| O 2 | 5.857 | 0.447 | −8.090 | 0.116 | −0.055 | 5, 3, 3 |
| O 3 | 2.934 | 0.175 | −7.946 | 0.211 | −0.184 | 5, 3, 3 |
| O 4 | 1.455 | 7.150 | −7.951 | 0.216 | −0.115 | 5, 3, 3 |
| O 5 | 5.800 | 2.224 | −6.183 | 0.039 | −0.037 | 5, 5, 5 |
| O 6 | 4.484 | 9.359 | −5.926 | 0.248 | −0.195 | 5, 5, 5 |
| O 7 | 1.383 | 9.117 | −6.029 | 0.073 | −0.064 | 5, 5, 5 |
| O 8 | 3.027 | 2.223 | −6.049 | 0.080 | +0.052 | 4, 4, 4 |
| O 9 | 3.028 | 6.976 | −5.517 | 0.063 | −0.060 | 4, 4, 5 |
| O 10 | 5.862 | 6.707 | −5.488 | 0.147 | +0.073 | 5, 5, 5 |
| O 11 | 4.106 | 4.458 | −4.532 | 0.014 | +0.005 | 4, 4, 4 |
| O 12 | 1.355 | 4.294 | −4.600 | 0.112 | +0.109 | 5, 5, 5 |
| O 13 | 1.314 | 1.687 | −3.980 | 0.029 | +0.022 | 5, 5, 5 |
| O 14 | 4.247 | 1.541 | −3.643 | 0.016 | +0.009 | 5, 5, 5 |
| O 15 | 4.295 | 8.145 | −3.233 | 0.027 | −0.021 | 4, 4, 4 |
| O 16 | 5.849 | 5.784 | −2.981 | held |  | 4, 4, 4 |
| O 17 | 1.506 | 8.391 | −2.979 | held |  | 4, 4, 4 |
| O 18 | 2.967 | 6.144 | −2.650 | held |  | 5, 5, 5 |
| O 19 | 2.933 | 3.069 | −2.208 | held |  | 5, 5, 5 |
| O 20 | 5.775 | 2.965 | −1.863 | held |  | 5, 5, 5 |
| O 21 | 5.798 | 0.319 | −1.409 | held |  | 5, 5, 5 |
| O 22 | 3.093 | 0.032 | −1.386 | held |  | 5, 5, 5 |
| O 23 | 1.416 | 7.473 | −0.474 | held |  | 5, 5, 5 |
| O 24 | 4.087 | 7.243 | −0.208 | held |  | 3, 3, 3 |
| O 25 | 4.093 | 2.327 | 0.208 | held |  | 4, 4, 4 |
| O 26 | 5.835 | 5.178 | 0.381 | held |  | 5, 5, 5 |
| O 27 | 2.873 | 4.923 | 0.396 | held |  | 5, 5, 5 |
| O 28 | 1.316 | 2.308 | 0.461 | held |  | 5, 5, 5 |
| O 29 | 5.797 | 7.047 | 2.306 | held |  | 5, 5, 5 |
| O 30 | 4.252 | 4.385 | 2.406 | held |  | 5, 5, 5 |
| O 31 | 1.289 | 4.136 | 2.433 | held |  | 5, 5, 5 |
| O 32 | 3.011 | 6.995 | 2.530 | held |  | 4, 4, 4 |
| O 33 | 2.950 | 1.979 | 2.950 | held |  | 4, 4, 4 |
| O 34 | 5.804 | 1.796 | 3.113 | 0.025 | +0.002 | 5, 5, 5 |
| O 35 | 4.072 | 9.243 | 3.942 | 0.071 | −0.057 | 4, 4, 4 |
| O 36 | 1.322 | 9.116 | 3.945 | 0.090 | −0.090 | 5, 5, 4 |
| O 37 | 1.291 | 6.523 | 4.582 | 0.028 | +0.015 | 5, 5, 5 |
| O 38 | 4.386 | 6.409 | 4.839 | 0.147 | −0.053 | 5, 5, 5 |
| O 39 | 4.237 | 3.113 | 5.190 | 0.094 | −0.082 | 4, 4, 4 |
| O 40 | 5.733 | 0.585 | 5.518 | 0.188 | −0.028 | 4, 4, 5 |
| O 41 | 1.451 | 3.406 | 5.534 | 0.045 | −0.013 | 4, 4, 5 |
| O 42 | 2.841 | 1.097 | 5.801 | 0.091 | −0.075 | 5, 5, 5 |
| O 43 | 2.898 | 7.886 | 6.343 | 0.041 | +0.024 | 5, 5, 5 |
| O 44 | 5.514 | 7.768 | 7.273 | 0.661 | +0.609 | 5, 5, 4 |
| O 45 | 5.890 | 5.057 | 6.902 | 0.255 | −0.216 | 5, 4, 4 |
| O 46 | 3.145 | 4.959 | 7.185 | 0.119 | +0.045 | 5, 3, 3 |
| O 47 | 1.485 | 2.448 | 8.013 | 0.159 | −0.040 | 5, 3, 3 |
| O 48 | 4.259 | 1.968 | 7.882 | 0.569 | −0.437 | 3, 1, 2 |
| Na 49 | 1.092 | 1.535 | −1.651 | held |  | 6, 6, 6 |
| Na 50 | 1.169 | 6.207 | 6.868 | 0.180 | −0.008 | 6, 5, 5 |
| K 51 | 6.265 | 9.615 | −4.054 | 0.105 | −0.098 | 9, 9, 9 |
| K 52 | 1.003 | 4.757 | −1.462 | held |  | 9, 9, 9 |
| K 53 | 6.187 | 4.549 | 4.275 | 0.113 | −0.100 | 9, 9, 9 |
| K 54 | 0.798 | 9.912 | 7.551 | 0.617 | +0.486 | 9, 6, 5 |
| Ca 55 | 6.244 | 8.155 | −7.267 | 0.114 | +0.020 | 6, 6, 6 |
| Ca 56 | 1.056 | 1.284 | −6.981 | 0.166 | −0.116 | 6, 5, 5 |
| Ca 57 | 2.833 | 9.677 | −4.282 | 0.050 | −0.037 | 6, 6, 6 |
| Ca 58 | 1.093 | 6.528 | −4.220 | 0.022 | +0.018 | 6, 6, 6 |
| Ca 59 | 6.081 | 3.204 | −4.168 | 0.038 | +0.023 | 6, 6, 6 |
| Ca 60 | 4.383 | 4.790 | −1.436 | held |  | 6, 6, 6 |
| Ca 61 | 6.054 | 3.098 | 1.280 | held |  | 6, 6, 6 |
| Ca 62 | 1.049 | 6.235 | 1.429 | held |  | 6, 6, 6 |
| Ca 63 | 2.753 | 4.648 | 4.217 | 0.041 | +0.009 | 6, 6, 6 |
| Ca 64 | 1.016 | 1.512 | 4.391 | 0.068 | +0.066 | 6, 6, 6 |
| Ca 65 | 6.074 | 8.105 | 4.357 | 0.101 | −0.025 | 6, 6, 6 |
| Ca 66 | 4.284 | 9.695 | 7.071 | 0.120 | −0.019 | 6, 4, 5 |
| Cu 67 | 0.147 | 8.702 | −0.994 | held |  | 2, 2, 2 |
| Cu 68 | 0.198 | 3.550 | 7.250 | 0.342 | −0.283 | 2, 2, 3 |
| Ta 69 | 4.499 | 1.040 | −6.969 | 0.269 | −0.170 | 6, 5, 5 |
| Ta 70 | 2.810 | 8.164 | −7.145 | 0.099 | +0.023 | 6, 6, 6 |
| Ta 71 | 4.513 | 6.414 | −4.158 | 0.014 | −0.008 | 6, 6, 6 |
| Ta 72 | 2.691 | 2.997 | −4.198 | 0.037 | +0.033 | 6, 6, 6 |
| Ta 73 | 2.892 | 7.922 | −1.723 | held |  | 6, 6, 6 |
| Ta 74 | 4.437 | 1.611 | −1.663 | held |  | 6, 6, 6 |
| Ta 75 | 4.447 | 6.077 | 1.387 | held |  | 6, 6, 6 |
| Ta 76 | 2.658 | 3.216 | 1.405 | held |  | 6, 6, 6 |
| Ta 77 | 4.417 | 1.393 | 4.342 | 0.026 | −0.018 | 6, 6, 6 |
| Ta 78 | 2.642 | 7.868 | 4.360 | 0.051 | −0.002 | 6, 6, 6 |
| Ta 79 | 2.961 | 2.848 | 6.912 | 0.196 | +0.109 | 6, 6, 6 |
| Ta 80 | 4.505 | 6.254 | 6.710 | 0.255 | −0.153 | 6, 5, 5 |
| Tl 81 | 4.628 | 5.035 | −7.281 | 0.677 | −0.085 | 7, 4, 5 |
| Tl 82 | 1.365 | 4.820 | −7.366 | 0.580 | +0.073 | 6, 4, 4 |
| Tl 83 | 5.114 | 9.409 | 1.161 | held |  | 7, 7, 7 |
| Tl 84 | 1.933 | 9.705 | 1.234 | held |  | 6, 6, 6 |

These are the cut slab's bonds that have an atom within 2 Å of the outermost ones, with the same pairs of atoms after relaxing.

| Bond | Count | Mean and range as cut (Å) | Relaxed (Å) |
| --- | --- | --- | --- |
| Ca–O | 17 | 2.357 (2.25 to 2.49) | 2.369 (2.24 to 2.99) |
| Cu–O | 2 | 1.828 (1.82 to 1.84) | 1.857 (1.86) |
| K–O | 8 | 2.839 (2.62 to 3.24) | 2.999 (2.55 to 3.73) |
| Na–O | 5 | 2.431 (2.32 to 2.52) | 2.462 (2.30 to 2.87) |
| Ta–O | 23 | 2.010 (1.87 to 2.22) | 2.006 (1.84 to 2.39) |
| Tl–O | 8 | 2.946 (2.63 to 3.19) | 2.893 (2.40 to 3.35) |

### What the slabs give

| Face | DFT (J/m²) | PET-MAD (J/m²) | Ratio | 2γ in DFT (meV/Å²) |
| --- | --- | --- | --- | --- |
| (100) | 0.966 | 1.007 | 0.96 | 120.5 |
| (0 1 −1) | 0.980 | 0.966 | 1.01 | 122.3 |
| (010) | 1.042 | 1.040 | 1.00 | 130.1 |

The errors of (100) in J/m² are 0.000 for further relaxation, 0.046 for the thickness and 0.000 for the mesh, which combine as √(0.000² + 0.046² + 0.000²) = 0.046. The mesh's was found on (0 1 −1), and is taken for every face. The error bars cover further relaxation, the thickness and the mesh. They don't cover the functional's own error.

The least work that parts the crystal along (100) is that of making two faces, 2γ = 1.931 J/m². A real crack takes more.

### Result

Of the 3 faces calculated in r²SCAN+rVV10, the lowest is (100) at 0.97 ± 0.05 J/m², with K, Ca and O outermost on top and K, Na, Ca and O below. Its cut breaks 6 K–O bonds, 8 Ca–O bonds, 2 Na–O bonds and 1 Cu–O bond in each surface cell. Making two such faces takes 2γ = 1.93 J/m², or 121 meV/Å². Next come (0 1 −1) at roughly 0.98 and (010) at roughly 1.04 J/m². PET-MAD gives 1.01, 0.97 and 1.04 for these. The error bars cover further relaxation, the thickness and the mesh. They don't cover the functional's own error. In PET-MAD the 11 faces run from 0.97 to 1.36 J/m².

By PET-MAD's energies the equilibrium crystal has the most area on (0 1 −1) (22% of its area), (100) (19%) and (010) (17%), with a mean of 1.07 J/m².

### Limits

The faces are clean, in vacuum and at 0 K, and have the crystal's own composition. A rearrangement that one shake missed, a reconstruction in a larger cell, another termination or adsorbed molecules could lower them. The relaxation of (0 1 −1) ended with forces of up to 0.69 eV/Å. Its next step was expected to gain 0.017 J/m², and later ones could gain more. The relaxation of (010) ended with forces of up to 0.34 eV/Å. Its next step was expected to gain 0.007 J/m², and later ones could gain more. (0 1 −1) has one DFT point, at PET-MAD's geometry. (010) has one DFT point, at PET-MAD's geometry. The two sides of (100) differ, so its energy is their mean. The two sides of (0 1 −1) differ, so its energy is their mean. The two sides of (010) differ, so its energy is their mean. In PET-MAD an atom moves over 2 Å on (1 −1 1), (011), (1 0 −1), (110), (1 −1 0), (101) and (1 1 −1), which may be a reaction. DFT didn't check that, and the ranking depends on it. The (0 1 −1) slab is polar and has lost the crystal's gap, so its γ may change with the thickness, and a real face would probably reconstruct or take up ions. The (010) slab has lost the crystal's gap, so its γ is rough. Spin–orbit coupling is left out, though it is strong in Ta and Tl.

## Adsorption of small molecules on K₂NaCa₆Ta₆Tl₂CuO₂₄, polymorph S98

### Set-up

The slabs are cut from polymorph S98, as DFT relaxed it. Its indices are those of the surface energies.

The adsorption energy is E = E_both − E_slab − E_molecule, which is negative where the molecule binds. It bears on how the crystal takes to air, and on its use as a sensor or a catalyst.

The face is (0 1 −1), on its best cut. It is the upper side of the (0 1 −1) slab, whose other side differs and isn't searched. It is in a slab of 84 atoms whose surface cell is 6.72 by 9.89 Å at 89.5°, with one molecule in it. The sites are searched in PET-MAD, an open machine-learned potential trained on r²SCAN, with the D3 dispersion correction added. In each try the molecule is turned at random, lowered at a random place until it touches, and relaxed together with 16 of the slab's atoms. Those over 4 Å under the top are held. Water is also started split, as OH and H. A molecule counts as split if its own bonds have changed. After each try the molecule is taken away and the face relaxed again. If that lies over 0.05 eV under the clean face, the molecule has also set off a change of the face, and E_slab is the changed face's energy. A try doesn't count if it gains over 6 eV, if it only swaps an H with the slab, or if the molecule or a piece of it ends over 4.5 Å from the slab.

### The search

PET-MAD returned −689.7620 eV for the clean slab, and the following for the molecules alone.

| Molecule | Energy (eV) | Bonds (Å) |
| --- | --- | --- |
| H₂O | −15.3019 | O–H 0.96, O–H 0.96 |
| CO₂ | −24.7570 | C–O 1.16, C–O 1.16 |
| CO | −16.0395 | O–C 1.13 |
| NH₃ | −20.7768 | N–H 1.01, N–H 1.01, N–H 1.01 |

#### H₂O

The contacts are the shortest distance from each of the molecule's elements to the slab, and name the molecule's atom first. The height is its mean above the face's outermost atom.

| Started | Ended | Energy (eV) | E_slab (eV) | Adsorption energy (eV) | Its bonds (Å) | Closest contacts (Å) | Height (Å) | Face's largest move (Å) | Counts |
| --- | --- | --- | --- | --- | --- | --- | --- | --- | --- |
| split | split | −706.5149 | −689.7620 | −1.451 | O–H 0.96 | H–O 0.97, O–Ta 2.03 | −1.08 | 0.51 | yes |
| whole | whole | −706.0110 | −689.7620 | −0.947 | O–H 0.97, O–H 1.00 | H–O 1.73, O–Ta 2.35 | −0.29 | 0.25 | yes |
| split | whole | −706.0105 | −689.7620 | −0.947 | O–H 0.97, O–H 1.00 | H–O 1.71, O–Ta 2.36 | −0.33 | 0.19 | yes |
| whole | whole | −706.0104 | −689.7620 | −0.946 | O–H 0.97, O–H 1.00 | H–O 1.72, O–Ta 2.35 | −0.30 | 0.24 | yes |
| whole | whole | −706.0103 | −689.7620 | −0.946 | O–H 0.97, O–H 1.00 | H–O 1.73, O–Ta 2.35 | −0.28 | 0.27 | yes |
| whole | whole | −705.8235 | −689.7620 | −0.760 | O–H 0.96, O–H 0.99 | H–O 1.70, O–O 2.67 | 0.02 | 0.72 | yes |
| whole | whole | −705.7709 | −689.7620 | −0.707 | O–H 0.96, O–H 0.99 | H–O 1.67, O–Na 2.41 | −0.11 | 0.37 | yes |
| whole | whole | −705.7707 | −689.7620 | −0.707 | O–H 0.96, O–H 0.99 | H–O 1.68, O–Na 2.40 | −0.14 | 0.32 | yes |
| split | whole | −705.7551 | −689.7620 | −0.691 | O–H 0.96, O–H 0.98 | H–O 1.83, O–Na 2.39 | −0.12 | 0.30 | yes |
| whole | whole | −705.7105 | −689.7620 | −0.647 | O–H 0.97, O–H 0.99 | H–O 1.68, O–O 2.63 | −0.33 | 1.18 | yes |
| whole | whole | −705.6819 | −689.7620 | −0.618 | O–H 0.96, O–H 0.98 | H–O 1.75, O–Na 2.49 | 0.03 | 0.26 | yes |
| whole | whole | −705.6702 | −689.7620 | −0.606 | O–H 0.97, O–H 0.98 | H–O 1.83, O–Ca 2.59 | 0.18 | 0.30 | yes |
| split | split | −705.6452 | −689.7620 | −0.581 | O–H 0.96 | H–O 0.96, O–Na 2.42 | −0.30 | 0.90 | yes |
| split | split | −705.6451 | −689.7620 | −0.581 | O–H 0.96 | H–O 0.96, O–Na 2.42 | −0.28 | 0.92 | yes |
| whole | whole | −705.6102 | −689.7620 | −0.546 | O–H 0.97, O–H 0.98 | H–O 1.74, O–O 2.64 | −0.11 | 0.25 | yes |
| split | split | −705.5022 | −689.7620 | −0.438 | O–H 0.96 | H–O 1.00, O–Tl 2.34 | −0.60 | 1.91 | yes |
| whole | whole | −705.3817 | −689.7620 | −0.318 | O–H 0.96, O–H 1.00 | H–O 1.64, O–O 2.64 | 0.01 | 0.39 | yes |
| whole | whole | −705.1003 | −689.7620 | −0.036 | O–H 0.96, O–H 0.96 | O–Tl 3.43, H–Tl 3.60 | 3.32 | 0.46 | yes |
| whole | whole | −705.0957 | −689.7620 | −0.032 | O–H 0.96, O–H 0.96 | H–Tl 3.35, O–Tl 3.44 | 3.50 | 0.40 | yes |
| whole | whole | −705.0587 | −689.7620 | 0.005 | O–H 0.96, O–H 0.96 | H–Tl 3.03, O–Tl 3.75 | 2.81 | 0.21 | yes |
| split | split | −704.4939 | −689.7620 | 0.570 | O–H 0.96 | H–Tl 1.60, O–Ta 2.07 | −1.18 | 0.42 | yes, though still falling |
| split | split | −703.5653 | −689.7620 | 1.499 | O–H 0.96 | H–O 0.98, O–Tl 2.13 | 0.86 | 1.57 | yes |
| split | split | −703.2326 | −689.7620 | 1.831 | O–H 0.96 | H–Tl 1.67, O–Tl 2.05 | 0.68 | 0.28 | yes |
| split | split | −703.2259 | −689.7620 | 1.838 | O–H 0.96 | H–Tl 1.71, O–Ta 2.06 | 0.26 | 0.85 | yes, though still falling |
| split | split | −703.0771 | −689.7620 | 1.987 | O–H 0.96 | H–Tl 1.70, O–Tl 2.07 | 1.27 | 0.34 | yes |
| split | split | −703.0721 | −689.7620 | 1.992 | O–H 0.96 | H–Tl 1.70, O–Tl 2.07 | 1.21 | 0.45 | yes |
| split | split | −703.0468 | −689.7620 | 2.017 | O–H 0.96 | H–Cu 1.56, O–Tl 2.25 | −1.93 | 0.88 | yes |
| split | split | −703.0067 | −689.7620 | 2.057 | O–H 0.96 | H–Tl 1.67, O–Tl 2.18 | 0.85 | 0.93 | yes |

#### CO₂

| Started | Ended | Energy (eV) | E_slab (eV) | Adsorption energy (eV) | Its bonds (Å) | Closest contacts (Å) | Height (Å) | Face's largest move (Å) | Counts |
| --- | --- | --- | --- | --- | --- | --- | --- | --- | --- |
| whole | whole | −715.0498 | −689.7620 | −0.531 | C–O 1.15, C–O 1.17 | C–O 2.65, O–Ta 2.71 | 0.46 | 0.07 | yes |
| whole | whole | −715.0440 | −689.7620 | −0.525 | C–O 1.15, C–O 1.17 | O–Ta 2.68, C–O 2.80 | 0.60 | 0.13 | yes |
| whole | whole | −715.0100 | −689.7620 | −0.491 | C–O 1.16, C–O 1.16 | O–Na 2.64, C–O 2.70 | 0.46 | 0.10 | yes |
| whole | whole | −715.0073 | −689.7620 | −0.488 | C–O 1.16, C–O 1.16 | C–O 2.62, O–Na 2.65 | 0.44 | 0.17 | yes |
| whole | whole | −714.9935 | −689.7620 | −0.475 | C–O 1.16, C–O 1.16 | O–Na 2.55, C–O 2.76 | −0.07 | 0.18 | yes |
| whole | whole | −714.9932 | −689.7620 | −0.474 | C–O 1.16, C–O 1.16 | O–Na 2.55, C–O 2.77 | 0.01 | 0.29 | yes |
| whole | whole | −714.9519 | −689.7620 | −0.433 | C–O 1.15, C–O 1.17 | C–O 2.58, O–Ta 2.68 | 0.25 | 0.18 | yes |
| whole | whole | −714.9190 | −689.7620 | −0.400 | C–O 1.16, C–O 1.16 | C–O 2.69, O–Ca 2.84 | 0.98 | 0.07 | yes |
| whole | whole | −714.9143 | −689.7620 | −0.395 | C–O 1.16, C–O 1.16 | C–O 2.59, O–O 2.85 | 0.92 | 0.16 | yes |
| whole | whole | −714.7496 | −689.7620 | −0.231 | C–O 1.16, C–O 1.16 | O–Tl 3.76, C–Tl 3.97 | 3.89 | 0.04 | yes |
| whole | whole | −714.7389 | −689.7620 | −0.220 | C–O 1.16, C–O 1.16 | O–Tl 3.69, C–Tl 3.86 | 3.48 | 0.04 | yes |
| whole | whole | −714.7373 | −689.7620 | −0.218 | C–O 1.16, C–O 1.16 | O–Tl 3.78, C–Tl 3.96 | 3.27 | 0.15 | yes |
| whole | whole | −714.7361 | −689.7620 | −0.217 | C–O 1.16, C–O 1.16 | O–Tl 3.82, C–Tl 3.93 | 3.76 | 0.04 | yes |
| whole | whole | −714.7189 | −689.7620 | −0.200 | C–O 1.16, C–O 1.16 | O–Tl 3.62, C–Tl 4.17 | 2.86 | 0.05 | yes |

#### CO

| Started | Ended | Energy (eV) | E_slab (eV) | Adsorption energy (eV) | Its bonds (Å) | Closest contacts (Å) | Height (Å) | Face's largest move (Å) | Counts |
| --- | --- | --- | --- | --- | --- | --- | --- | --- | --- |
| whole | whole | −706.2643 | −689.7620 | −0.463 | O–C 1.12 | C–Ta 2.41, O–O 3.26 | −0.01 | 0.08 | yes |
| whole | whole | −706.0499 | −689.7620 | −0.248 | O–C 1.12 | C–Na 2.72, O–O 3.32 | 0.05 | 0.09 | yes |
| whole | whole | −706.0023 | −689.7620 | −0.201 | O–C 1.13 | C–O 2.83, O–Na 2.89 | −0.13 | 0.09 | yes |
| whole | whole | −705.9952 | −689.7620 | −0.194 | O–C 1.13 | C–O 2.66, O–O 3.14 | 1.18 | 0.25 | yes |
| whole | whole | −705.9949 | −689.7620 | −0.193 | O–C 1.13 | C–O 2.68, O–O 3.17 | 1.15 | 0.13 | yes |
| whole | whole | −705.9765 | −689.7620 | −0.175 | O–C 1.12 | O–Na 2.52, C–Na 3.49 | −0.27 | 0.06 | yes |
| whole | whole | −705.9723 | −689.7620 | −0.171 | O–C 1.13 | C–O 2.87, O–O 3.22 | 0.89 | 0.03 | yes |
| whole | whole | −705.9489 | −689.7620 | −0.147 | O–C 1.13 | C–O 2.96, O–O 3.17 | 0.73 | 0.06 | yes |
| whole | whole | −705.9443 | −689.7620 | −0.143 | O–C 1.13 | O–Na 2.74, C–O 3.07 | 0.38 | 0.03 | yes |
| whole | whole | −705.8826 | −689.7620 | −0.081 | O–C 1.13 | C–Tl 3.98, O–Tl 4.34 | 4.03 | 0.06 | yes |
| whole | whole | −705.8806 | −689.7620 | −0.079 | O–C 1.13 | C–Tl 4.08, O–Tl 4.58 | 4.05 | 0.07 | yes |
| whole | whole | −705.8759 | −689.7620 | −0.074 | O–C 1.13 | C–Tl 3.55, O–Tl 3.91 | 2.30 | 0.15 | yes |
| whole | whole | −705.8701 | −689.7620 | −0.069 | O–C 1.13 | C–Tl 4.09, O–Tl 4.46 | 3.77 | 0.04 | yes |
| whole | whole | −705.8526 | −689.7620 | −0.051 | O–C 1.13 | C–Tl 3.83, O–Tl 4.41 | 3.67 | 0.09 | yes |

#### NH₃

| Started | Ended | Energy (eV) | E_slab (eV) | Adsorption energy (eV) | Its bonds (Å) | Closest contacts (Å) | Height (Å) | Face's largest move (Å) | Counts |
| --- | --- | --- | --- | --- | --- | --- | --- | --- | --- |
| whole | whole | −711.5628 | −689.7620 | −1.024 | N–H 1.01, N–H 1.01, N–H 1.02 | H–O 2.20, N–Ta 2.36 | −0.12 | 0.36 | yes |
| whole | whole | −711.5612 | −689.7620 | −1.022 | N–H 1.01, N–H 1.01, N–H 1.02 | H–O 2.19, N–Ta 2.36 | −0.20 | 0.32 | yes |
| whole | whole | −711.5193 | −689.7620 | −0.980 | N–H 1.01, N–H 1.01, N–H 1.01 | H–O 2.35, N–Ta 2.39 | −0.03 | 0.40 | yes |
| whole | whole | −711.1644 | −689.7620 | −0.626 | N–H 1.01, N–H 1.01, N–H 1.02 | H–O 1.99, N–Tl 2.80 | 0.78 | 0.38 | yes |
| whole | whole | −711.1166 | −689.7620 | −0.578 | N–H 1.01, N–H 1.01, N–H 1.02 | H–O 2.23, N–Na 2.48 | 0.23 | 0.17 | yes |
| whole | whole | −711.1054 | −689.7620 | −0.567 | N–H 1.01, N–H 1.01, N–H 1.02 | H–O 2.10, N–Na 2.49 | −0.02 | 0.21 | yes |
| whole | whole | −711.1045 | −689.7620 | −0.566 | N–H 1.01, N–H 1.01, N–H 1.02 | H–O 2.08, N–Na 2.49 | 0.05 | 0.34 | yes |
| whole | whole | −711.0480 | −689.7620 | −0.509 | N–H 1.01, N–H 1.02, N–H 1.03 | H–O 1.95, N–Tl 2.79 | 0.17 | 1.29 | yes |
| whole | whole | −711.0410 | −689.7620 | −0.502 | N–H 1.01, N–H 1.02, N–H 1.02 | H–O 2.08, N–Tl 2.87 | 0.47 | 0.77 | yes |
| whole | whole | −710.8172 | −689.7620 | −0.278 | N–H 1.01, N–H 1.01, N–H 1.02 | H–O 2.18, N–O 3.20 | 1.01 | 0.50 | yes |
| whole | whole | −710.5662 | −689.7620 | −0.027 | N–H 1.01, N–H 1.01, N–H 1.01 | H–Tl 3.18, N–Tl 3.87 | 3.44 | 0.32 | yes |
| whole | whole | −710.5594 | −689.7620 | −0.021 | N–H 1.01, N–H 1.01, N–H 1.01 | H–Tl 3.40, N–Tl 3.45 | 3.60 | 0.54 | yes |
| whole | whole | −710.5550 | −689.7620 | −0.016 | N–H 1.01, N–H 1.01, N–H 1.01 | H–Tl 3.11, N–Tl 3.85 | 3.44 | 0.45 | yes |
| whole | whole | −710.5329 | −689.7620 | 0.006 | N–H 1.01, N–H 1.01, N–H 1.01 | H–Tl 3.12, N–Tl 3.70 | 3.08 | 0.60 | yes |

For the most strongly bound try, H₂O, split, E = −706.5149 − (−689.7620) − (−15.3019) = −1.451 eV. The whole search took 8 minutes on a machine with 60 CPU cores.

### The check in DFT

These lowest tries are run as they are in r²SCAN+rVV10, with a dipole correction, a 600 eV cutoff and a 2×2×1 mesh. Forces remain, since DFT relaxes nothing here and the held atoms never moved. For the clean slab VASP printed:

```
       N       E                     dE             d eps       ncg     rms          rms(c)
DAV:   1    -0.153340673917E+04   -0.15334E+04   -0.73869E+00  5704   0.217E+01    0.630E+00
DAV:   2    -0.153251550053E+04    0.89124E+00   -0.23470E+00  5960   0.998E+00    0.276E+00
DAV:   3    -0.153214560564E+04    0.36989E+00   -0.48821E-01  5504   0.565E+00    0.249E+00
DAV:   4    -0.153203471477E+04    0.11089E+00   -0.43506E-01  5744   0.319E+00    0.241E+00
DAV:   5    -0.153195210746E+04    0.82607E-01   -0.20246E-01  5720   0.200E+00    0.174E+00
DAV:   6    -0.153187306993E+04    0.79038E-01   -0.69440E-02  5616   0.197E+00    0.116E+00
DAV:   7    -0.153194146883E+04   -0.68399E-01   -0.16902E+00  5688   0.374E+00    0.497E+00
DAV:   8    -0.153197213487E+04   -0.30666E-01   -0.29910E-01  5640   0.129E+00    0.526E+00
DAV:   9    -0.153198474933E+04   -0.12614E-01   -0.22740E-02  5408   0.397E-01    0.532E+00
DAV:  10    -0.153199678437E+04   -0.12035E-01   -0.29560E-03  4696   0.140E-01    0.533E+00
DAV:  11    -0.153199794667E+04   -0.11623E-02   -0.56354E-04  4024   0.705E-02    0.534E+00
DAV:  12    -0.153196788565E+04    0.30061E-01   -0.10964E-03  4624   0.175E-01    0.535E+00
DAV:  13    -0.153201670037E+04   -0.48815E-01   -0.45560E-02  4760   0.733E-01    0.528E+00
DAV:  14    -0.153210996995E+04   -0.93270E-01   -0.73085E-03  5664   0.517E-01    0.543E+00
DAV:  15    -0.153212621717E+04   -0.16247E-01   -0.25621E-02  5392   0.549E-01    0.566E+00
DAV:  16    -0.153218936949E+04   -0.63152E-01   -0.33640E-03  5440   0.317E-01    0.586E+00
DAV:  17    -0.153248411688E+04   -0.29475E+00   -0.27747E-01  5544   0.254E+00    0.817E+00
DAV:  18    -0.153249952034E+04   -0.15403E-01   -0.94660E-02  5360   0.747E-01    0.873E+00
DAV:  19    -0.153241273675E+04    0.86784E-01   -0.16371E-02  5808   0.548E-01    0.882E+00
DAV:  20    -0.153228333903E+04    0.12940E+00   -0.72320E-03  5488   0.514E-01    0.826E+00
DAV:  21    -0.153223998530E+04    0.43354E-01   -0.11512E-02  5280   0.279E-01    0.800E+00
DAV:  22    -0.153222997738E+04    0.10008E-01   -0.17055E-03  4872   0.156E-01    0.816E+00
DAV:  23    -0.153200154355E+04    0.22843E+00   -0.16055E-02  5712   0.103E+00    0.839E+00
DAV:  24    -0.153192902647E+04    0.72517E-01   -0.69510E-01  5672   0.831E-01    0.772E+00
DAV:  25    -0.153191615194E+04    0.12875E-01   -0.34357E-02  4440   0.432E-01    0.709E+00
DAV:  26    -0.153191070192E+04    0.54500E-02   -0.24582E-02  5128   0.372E-01    0.658E+00
DAV:  27    -0.153188704269E+04    0.23659E-01   -0.13064E-02  5392   0.368E-01    0.589E+00
DAV:  28    -0.153186792997E+04    0.19113E-01   -0.15997E-02  5864   0.571E-01    0.504E+00
DAV:  29    -0.153184054754E+04    0.27382E-01   -0.59616E-02  5848   0.805E-01    0.321E+00
DAV:  30    -0.153183360890E+04    0.69386E-02   -0.20457E-02  6184   0.517E-01    0.192E+00
DAV:  31    -0.153183226271E+04    0.13462E-02   -0.88050E-03  5544   0.379E-01    0.130E+00
DAV:  32    -0.153183141700E+04    0.84571E-03   -0.42221E-03  5560   0.199E-01    0.768E-01
DAV:  33    -0.153183217458E+04   -0.75758E-03   -0.34952E-04  3160   0.117E-01    0.658E-01
DAV:  34    -0.153183234588E+04   -0.17129E-03   -0.50050E-04  3984   0.580E-02    0.587E-01
DAV:  35    -0.153183024212E+04    0.21038E-02   -0.50031E-04  3176   0.174E-01    0.569E-01
DAV:  36    -0.153182683650E+04    0.34056E-02   -0.32508E-03  5256   0.238E-01    0.432E-01
DAV:  37    -0.153182705000E+04   -0.21350E-03   -0.75779E-04  4056   0.114E-01    0.397E-01
DAV:  38    -0.153182704199E+04    0.80108E-05   -0.64178E-05  2568   0.377E-02
   1 F= -.15318270E+04 E0= -.15318270E+04  d E =-.772794E-04

  FREE ENERGIE OF THE ION-ELECTRON SYSTEM (eV)
  ---------------------------------------------------
  free  energy   TOTEN  =     -1531.82704199 eV

  energy  without entropy=    -1531.82696471  energy(sigma->0) =    -1531.82700335

 dipolmoment           0.000000      0.000000      0.686545 electrons x Angstroem
```

With H₂O, split:

```
       N       E                     dE             d eps       ncg     rms          rms(c)
DAV:   1     0.149195146138E+05    0.14920E+05   -0.33537E+05  3600   0.175E+03
DAV:   2     0.258811931058E+04   -0.12331E+05   -0.11792E+05  4050   0.729E+02
DAV:   3    -0.136737595155E+04   -0.39555E+04   -0.37679E+04  5940   0.459E+02
DAV:   4    -0.193901281234E+04   -0.57164E+03   -0.56265E+03  6420   0.235E+02
DAV:   5    -0.197662689940E+04   -0.37614E+02   -0.37183E+02  6480   0.663E+01
DAV:   6    -0.197972227937E+04   -0.30954E+01   -0.30590E+01  6540   0.158E+01    0.113E+02
DAV:   7    -0.167998801102E+04    0.29973E+03   -0.43913E+01  5010   0.331E+01    0.110E+02
DAV:   8    -0.161958482733E+04    0.60403E+02   -0.45944E+01  6150   0.245E+01    0.106E+02
DAV:   9    -0.157379756511E+04    0.45787E+02   -0.63796E+01  6270   0.232E+01    0.959E+01
DAV:  10    -0.155178422646E+04    0.22013E+02   -0.62313E+01  6270   0.213E+01    0.704E+01
DAV:  11    -0.154953265217E+04    0.22516E+01   -0.39924E+01  6390   0.174E+01    0.265E+01
DAV:  12    -0.155028826925E+04   -0.75562E+00   -0.62590E+00  6090   0.806E+00    0.143E+01
DAV:  13    -0.154986775065E+04    0.42052E+00   -0.62350E-01  6165   0.341E+00    0.971E+00
DAV:  14    -0.154940779037E+04    0.45996E+00   -0.82581E-01  5985   0.305E+00    0.832E+00
DAV:  15    -0.154902467067E+04    0.38312E+00   -0.92791E-01  6030   0.376E+00    0.633E+00
DAV:  16    -0.154913842948E+04   -0.11376E+00   -0.32797E+00  5895   0.395E+00    0.716E+00
DAV:  17    -0.154882748105E+04    0.31095E+00   -0.11599E+00  6135   0.276E+00    0.400E+00
DAV:  18    -0.154876566509E+04    0.61816E-01   -0.12470E-01  5895   0.128E+00    0.347E+00
DAV:  19    -0.154869040867E+04    0.75256E-01   -0.15204E-01  6105   0.116E+00    0.235E+00
DAV:  20    -0.154867116103E+04    0.19248E-01   -0.37917E-01  6060   0.140E+00    0.468E+00
DAV:  21    -0.154861221448E+04    0.58947E-01   -0.55457E-01  5970   0.692E-01    0.156E+00
DAV:  22    -0.154858384176E+04    0.28373E-01   -0.31207E-02  5850   0.589E-01    0.121E+00
DAV:  23    -0.154854659917E+04    0.37243E-01   -0.22561E-02  5865   0.604E-01    0.930E-01
DAV:  24    -0.154851692103E+04    0.29678E-01   -0.25208E-02  5820   0.573E-01    0.654E-01
DAV:  25    -0.154849266927E+04    0.24252E-01   -0.14714E-02  5805   0.559E-01    0.916E-01
DAV:  26    -0.154848579871E+04    0.68706E-02   -0.95338E-03  5550   0.264E-01    0.823E-01
DAV:  27    -0.154847056341E+04    0.15235E-01   -0.38625E-03  5835   0.285E-01    0.692E-01
DAV:  28    -0.154844525429E+04    0.25309E-01   -0.81357E-03  5460   0.400E-01    0.622E-01
DAV:  29    -0.154844048548E+04    0.47688E-02   -0.52898E-03  5040   0.210E-01    0.560E-01
DAV:  30    -0.154843611766E+04    0.43678E-02   -0.12663E-03  5100   0.133E-01    0.520E-01
DAV:  31    -0.154841527205E+04    0.20846E-01   -0.80641E-03  5670   0.514E-01    0.512E-01
DAV:  32    -0.154840622410E+04    0.90479E-02   -0.10483E-02  5865   0.444E-01    0.509E-01
DAV:  33    -0.154840398324E+04    0.22409E-02   -0.52049E-03  4710   0.186E-01    0.465E-01
DAV:  34    -0.154840153625E+04    0.24470E-02   -0.11072E-03  5070   0.118E-01    0.477E-01
DAV:  35    -0.154839744012E+04    0.40961E-02   -0.19297E-03  5145   0.172E-01    0.420E-01
DAV:  36    -0.154839477381E+04    0.26663E-02   -0.13030E-03  5100   0.181E-01    0.362E-01
DAV:  37    -0.154839311498E+04    0.16588E-02   -0.34264E-04  3330   0.128E-01    0.318E-01
DAV:  38    -0.154838951514E+04    0.35998E-02   -0.15412E-03  4740   0.307E-01    0.252E-01
DAV:  39    -0.154838843422E+04    0.10809E-02   -0.26587E-03  5385   0.229E-01    0.248E-01
DAV:  40    -0.154838865005E+04   -0.21582E-03   -0.11328E-03  4305   0.980E-02    0.246E-01
DAV:  41    -0.154838856287E+04    0.87176E-04   -0.49336E-05  2820   0.366E-02    0.242E-01
DAV:  42    -0.154838837687E+04    0.18600E-03   -0.35774E-05  2820   0.366E-02    0.240E-01
DAV:  43    -0.154838683392E+04    0.15430E-02   -0.40988E-04  3075   0.152E-01    0.220E-01
DAV:  44    -0.154838346031E+04    0.33736E-02   -0.10489E-02  5550   0.554E-01    0.210E-01
DAV:  45    -0.154838378468E+04   -0.32437E-03   -0.34664E-03  5160   0.122E-01    0.229E-01
DAV:  46    -0.154838377314E+04    0.11546E-04   -0.14768E-04  3000   0.493E-02
   1 F= -.15483838E+04 E0= -.15483820E+04  d E =-.345164E-02

  FREE ENERGIE OF THE ION-ELECTRON SYSTEM (eV)
  ---------------------------------------------------
  free  energy   TOTEN  =     -1548.38377314 eV

  energy  without entropy=    -1548.38032149  energy(sigma->0) =    -1548.38204731

 dipolmoment           0.000000      0.000000      0.615484 electrons x Angstroem

 POSITION                                       TOTAL-FORCE (eV/Angst)
 -----------------------------------------------------------------------------------
      4.51784      2.42388     24.83985         0.002467      0.053409      0.061816
      4.55717      8.40492     22.91996         0.019139      0.118050     -0.035545
      4.37270      2.76733      7.54042        -0.134612     -0.150159     -0.093366
      1.50316      2.55567      7.42318        -0.000194     -0.106321     -0.085250
      6.11258      9.52426      8.51121         0.151355      0.130632      0.003512
      3.35019      9.70947      8.09831        -0.213200      0.286180     -0.061451
      5.63274      6.89518      7.95894        -0.125608      0.064901      0.053443
      3.06185      6.89184      8.95494        -0.000244      0.030854     -0.111789
      2.95440      3.62738      9.61517         0.005039     -0.117663     -0.132993
      5.97866      3.80110      9.72303        -0.017036     -0.106517     -0.025709
      1.54144      1.28797      9.81977        -0.003383     -0.019867     -0.214270
      4.44763      1.58578     10.12400        -0.086157      0.027657     -0.117520
      4.52422      8.27232     10.53919         0.135289      0.167717     -0.268923
      1.71038      8.27590     10.82694         0.082963      0.132107     -0.232707
      4.23233      5.29948     11.20887         0.123712     -0.293365     -0.184015
      1.55037      5.60876     11.24276        -0.007367     -0.022067     -0.133869
      5.97021      2.95550     12.31524        -0.089751      0.053057     -0.348905
      3.17927      2.73283     12.41897         0.205832      0.376612     -0.750631
      3.34091      7.57126     12.92043        -0.444692     -0.415483     -0.777152
      1.47003      0.72583     13.02680        -0.123508     -0.018791     -0.387294
      4.42356      0.37921     13.07789        -0.000265      0.101380     -0.287622
      6.04598      7.73618     13.15614         0.042869     -0.025880     -0.201815
      1.49648      2.50835     15.00526         0.117093     -0.092949     -0.515538
      3.18089      9.81944     15.12156        -0.009075      0.044708     -0.518845
      4.26544      2.62363     15.13097        -0.237088     -0.270390     -1.020484
      6.02283      9.46936     15.20704        -0.210948     -0.139134     -0.611393
      4.34107      7.36138     15.70684         0.254434      0.265169     -0.970570
      1.56376      7.13341     15.81912        -0.267214     -0.041791     -0.774761
      6.04023      4.60073     16.74063         0.229896      0.260128     -0.461088
      3.19838      4.82099     16.79683        -0.149207      0.080675     -0.579050
      6.01247      1.96946     17.06949         0.096334     -0.050027     -0.361262
      3.13060      1.86753     17.54732         0.191219      0.142942     -0.445266
      3.12151      8.51493     18.03956        -0.162243     -0.112246     -0.456927
      6.08359      8.65785     18.25218        -0.011286     -0.078544     -0.166170
      1.53704      6.36027     18.39451         0.075630      0.188447     -0.436051
      4.49660      6.51185     18.55664        -0.057669      0.017609     -0.125753
      4.43478      3.43274     18.94190         0.201344      0.110357     -0.474040
      1.67733      3.30579     19.31467        -0.146693      0.224953     -0.296153
      4.27045      0.33534     19.72717         0.098820     -0.343229     -0.120868
      1.59503      0.69271     19.79874        -0.076895     -0.278410     -0.088591
      6.01827      7.92109     20.84815         0.037310     -0.005918     -0.234944
      3.24160      7.68531     20.87547         0.088353      0.059252     -0.370313
      3.39588      2.70819     21.36960        -0.055547     -0.084395     -0.219022
      1.49892      5.70817     21.50026        -0.167581     -0.079246     -0.225025
      4.50588      5.43362     21.54706        -0.031537     -0.045378     -0.111799
      6.09405      2.90731     21.65554         0.085304     -0.053298     -0.220984
      1.65351      7.52875     23.51348        -0.102118     -0.130634     -0.107510
      3.13254      4.89459     23.56558         0.042004     -0.005702     -0.123865
      4.41425      7.64489     23.50430        -0.006257     -0.274036     -0.021304
      6.03098      4.59573     23.69544         0.088987     -0.000909     -0.032953
      4.18765      2.32213     23.94387        -0.045943     -0.063006     -0.070956
      1.33983      8.56165     14.08116        -0.018177      0.001755      0.203532
      1.34470      3.60568     22.77495         0.003331      0.016603      0.050705
      1.05408      5.14251      8.27594        -0.005550      0.027478      0.082220
      6.41199      9.88154     11.31969         0.052338      0.018489      0.123185
      1.16700      0.13993     16.95458         0.039108      0.004622      0.336875
      6.42369      4.93205     19.68698        -0.365569     -0.096910      0.376858
      6.26722      1.88048      8.40445        -0.058129      0.076556      0.149852
      4.43491      4.98031      8.44745         0.071152      0.064427      0.078475
      1.41213      8.67094      8.68992         0.048108     -0.144716      0.085078
      1.22495      3.29204     11.17519        -0.031976      0.045552      0.075369
      2.95289      0.22753     11.29175         0.030565     -0.100476      0.250148
      6.24002      1.64936     14.23008        -0.063933      0.035367      0.489171
      6.30265      6.82824     16.91476        -0.013645      0.149303      0.509300
      4.54723      0.13430     16.99634        -0.078981      0.097250      0.738000
      1.25571      3.39277     17.08136         0.168535     -0.139127      0.599090
      1.28423      8.32913     19.76057         0.067928      0.222470      0.047269
      2.97521      5.16331     19.75984         0.517412     -0.592367      0.047708
      6.38524      6.60126     22.70751        -0.025983      0.070429      0.199919
      0.30061      6.64528     12.10465        -0.031375     -0.036366      0.030411
      0.37270      1.81420     20.57484        -0.098166      0.242288      0.132692
      4.66368      8.36266      8.66115         0.154252     -0.612552      0.286006
      2.89838      1.99458      8.47291         0.127796      0.029159      0.012905
      4.61122      3.28733     11.04511         0.101783      0.032015      0.447647
      3.01811      6.87040     11.10444        -0.159398      0.227246      0.149456
      2.83914      1.57494     14.06393         0.263770      0.197762      1.573310
      4.68504      8.61080     14.14108         0.295829      0.281771      1.546635
      4.68320      3.30691     17.00387        -0.487695     -0.283741      1.596095
      2.90565      6.78038     17.07998         0.077084      0.176947      1.524029
      4.68497      8.24517     19.55828        -0.070473      0.096405      0.300391
      3.05387      1.97821     19.60193         0.010600      0.028829      0.332210
      2.88238      6.46391     22.52295         0.135687      0.221211      0.455579
      4.71540      3.81787     22.68268         0.073920      0.129885      0.285564
      5.28228      5.13658     13.80523        -0.025825     -0.014205      0.557034
      2.10175      5.22382     14.09680        -0.032358     -0.015974      0.645694
      5.28784      0.57869     22.13626        -0.074362     -0.020203      0.183219
      2.78526      8.93329     24.98378         0.010322      0.051377     -0.008095
 -----------------------------------------------------------------------------------
    total drift:                               -0.003107     -0.013849      0.637282
```

For H₂O alone:

```
  FREE ENERGIE OF THE ION-ELECTRON SYSTEM (eV)
  ---------------------------------------------------
  free  energy   TOTEN  =       -15.06444121 eV

  energy  without entropy=      -15.06444121  energy(sigma->0) =      -15.06444121
```

So E = −1548.3820 − (−1531.8270) − (−15.0644) = −1.491 eV, against PET-MAD's −1.451. The largest force on the molecule's atoms is 0.12 eV/Å.

With NH₃:

```
       N       E                     dE             d eps       ncg     rms          rms(c)
DAV:   1     0.149432366369E+05    0.14943E+05   -0.33540E+05  3600   0.175E+03
DAV:   2     0.257657732141E+04   -0.12367E+05   -0.11827E+05  4050   0.730E+02
DAV:   3    -0.138149000622E+04   -0.39581E+04   -0.37712E+04  5940   0.460E+02
DAV:   4    -0.194579028824E+04   -0.56430E+03   -0.55561E+03  6420   0.235E+02
DAV:   5    -0.198266173105E+04   -0.36871E+02   -0.36440E+02  6480   0.656E+01
DAV:   6    -0.198571152891E+04   -0.30498E+01   -0.30130E+01  6525   0.157E+01    0.113E+02
DAV:   7    -0.168597842070E+04    0.29973E+03   -0.44246E+01  5145   0.331E+01    0.110E+02
DAV:   8    -0.162367893549E+04    0.62299E+02   -0.48131E+01  6015   0.249E+01    0.106E+02
DAV:   9    -0.157696632518E+04    0.46713E+02   -0.69237E+01  6255   0.239E+01    0.959E+01
DAV:  10    -0.155848565184E+04    0.18481E+02   -0.46307E+01  6255   0.184E+01    0.679E+01
DAV:  11    -0.155439439027E+04    0.40913E+01   -0.51434E+01  6135   0.192E+01    0.291E+01
DAV:  12    -0.155519839190E+04   -0.80400E+00   -0.79247E+00  6075   0.923E+00    0.146E+01
DAV:  13    -0.155475331913E+04    0.44507E+00   -0.65126E-01  6060   0.347E+00    0.101E+01
DAV:  14    -0.155419818649E+04    0.55513E+00   -0.86610E-01  6015   0.326E+00    0.858E+00
DAV:  15    -0.155389780657E+04    0.30038E+00   -0.71257E-01  6135   0.283E+00    0.724E+00
DAV:  16    -0.155371915600E+04    0.17865E+00   -0.10014E+00  5940   0.386E+00    0.638E+00
DAV:  17    -0.155365795712E+04    0.61199E-01   -0.33092E+00  6285   0.320E+00    0.434E+00
DAV:  18    -0.155358609704E+04    0.71860E-01   -0.25070E-01  6090   0.153E+00    0.286E+00
DAV:  19    -0.155349342595E+04    0.92671E-01   -0.13694E-01  6105   0.128E+00    0.210E+00
DAV:  20    -0.155346535287E+04    0.28073E-01   -0.39154E-02  6210   0.647E-01    0.175E+00
DAV:  21    -0.155342516697E+04    0.40186E-01   -0.17392E-02  5685   0.794E-01    0.178E+00
DAV:  22    -0.155340651524E+04    0.18652E-01   -0.18906E-02  6285   0.517E-01    0.164E+00
DAV:  23    -0.155340195430E+04    0.45609E-02   -0.42634E-03  4740   0.197E-01    0.157E+00
DAV:  24    -0.155336609074E+04    0.35864E-01   -0.23677E-02  5745   0.643E-01    0.926E-01
DAV:  25    -0.155337438994E+04   -0.82992E-02   -0.49620E-01  5835   0.780E-01    0.462E+00
DAV:  26    -0.155331042621E+04    0.63964E-01   -0.98869E-02  5175   0.596E-01    0.230E+00
DAV:  27    -0.155332418119E+04   -0.13755E-01   -0.84286E-02  5655   0.362E-01    0.421E+00
DAV:  28    -0.155327628781E+04    0.47893E-01   -0.21414E-01  5430   0.378E-01    0.898E-01
DAV:  29    -0.155326971528E+04    0.65725E-02   -0.86600E-03  5310   0.254E-01    0.680E-01
DAV:  30    -0.155328534715E+04   -0.15632E-01   -0.15277E-01  5115   0.336E-01    0.374E+00
DAV:  31    -0.155323330093E+04    0.52046E-01   -0.55111E-01  5475   0.652E-01    0.369E-01
DAV:  32    -0.155322017080E+04    0.13130E-01   -0.20490E-02  5670   0.579E-01    0.603E-01
DAV:  33    -0.155320994956E+04    0.10221E-01   -0.78716E-03  5250   0.294E-01    0.444E-01
DAV:  34    -0.155319996946E+04    0.99801E-02   -0.33921E-03  5115   0.238E-01    0.432E-01
DAV:  35    -0.155319561743E+04    0.43520E-02   -0.29010E-03  5295   0.242E-01    0.345E-01
DAV:  36    -0.155318953822E+04    0.60792E-02   -0.44591E-03  5460   0.337E-01    0.274E-01
DAV:  37    -0.155318731895E+04    0.22193E-02   -0.23347E-03  5100   0.146E-01    0.253E-01
DAV:  38    -0.155318872709E+04   -0.14081E-02   -0.16556E-03  3885   0.262E-01    0.277E-01
DAV:  39    -0.155318940441E+04   -0.67732E-03   -0.48009E-03  5700   0.343E-01    0.305E-01
DAV:  40    -0.155318751914E+04    0.18853E-02   -0.21777E-03  5100   0.219E-01    0.257E-01
DAV:  41    -0.155318723159E+04    0.28755E-03   -0.47139E-04  4275   0.734E-02    0.238E-01
DAV:  42    -0.155318749098E+04   -0.25940E-03   -0.64521E-05  2820   0.471E-02    0.239E-01
DAV:  43    -0.155319017013E+04   -0.26791E-02   -0.44447E-04  3315   0.140E-01    0.252E-01
DAV:  44    -0.155319584446E+04   -0.56743E-02   -0.27076E-03  4860   0.167E-01    0.300E-01
DAV:  45    -0.155319547346E+04    0.37101E-03   -0.53404E-04  4140   0.842E-02    0.285E-01
DAV:  46    -0.155319546436E+04    0.90925E-05   -0.40038E-05  2790   0.327E-02
   1 F= -.15531955E+04 E0= -.15531955E+04  d E =-.127455E-11

  FREE ENERGIE OF THE ION-ELECTRON SYSTEM (eV)
  ---------------------------------------------------
  free  energy   TOTEN  =     -1553.19546436 eV

  energy  without entropy=    -1553.19546436  energy(sigma->0) =    -1553.19546436

 dipolmoment           0.000000      0.000000      0.466140 electrons x Angstroem

 POSITION                                       TOTAL-FORCE (eV/Angst)
 -----------------------------------------------------------------------------------
      3.70455      1.76604     24.45970        -0.061950     -0.058803     -0.021397
      5.10596      2.44137     24.98607         0.116804     -0.051632      0.052827
      3.73951      3.34579     24.94721        -0.032975      0.003722      0.003105
      4.25803      2.61501     24.46281         0.031254      0.156341     -0.100231
      4.37270      2.76733      7.54042        -0.133803     -0.150739     -0.090470
      1.50316      2.55567      7.42318        -0.001019     -0.107122     -0.084227
      6.11258      9.52426      8.51121         0.152729      0.131656      0.006196
      3.35019      9.70947      8.09831        -0.214059      0.286932     -0.058037
      5.63274      6.89518      7.95894        -0.125924      0.064356      0.055986
      3.06185      6.89184      8.95494         0.001546      0.031674     -0.111705
      2.95440      3.62738      9.61517         0.003599     -0.122213     -0.131927
      5.97866      3.80110      9.72303        -0.017758     -0.108966     -0.023250
      1.54144      1.28797      9.81977        -0.002650     -0.019893     -0.209733
      4.44763      1.58578     10.12400        -0.088061      0.024475     -0.114416
      4.52422      8.27232     10.53919         0.138842      0.171893     -0.270675
      1.71038      8.27590     10.82694         0.077653      0.135310     -0.224858
      4.23233      5.29948     11.20887         0.123813     -0.301818     -0.168703
      1.55037      5.60876     11.24276        -0.024310     -0.020638     -0.115791
      5.97021      2.95550     12.31524        -0.082447      0.053164     -0.335462
      3.17927      2.73283     12.41897         0.203349      0.369712     -0.724093
      3.34091      7.57126     12.92043        -0.440435     -0.426015     -0.753616
      1.47003      0.72583     13.02680        -0.117985     -0.013049     -0.366335
      4.42356      0.37921     13.07789        -0.004400      0.108401     -0.273640
      6.04598      7.73618     13.15614         0.047134     -0.039062     -0.191118
      1.49648      2.50835     15.00526         0.106461     -0.090328     -0.480304
      3.18089      9.81944     15.12156        -0.013602      0.055777     -0.494433
      4.26544      2.62363     15.13097        -0.227253     -0.254988     -0.947665
      6.02283      9.46936     15.20704        -0.204464     -0.120664     -0.586617
      4.34107      7.36138     15.70684         0.251504      0.260543     -0.963892
      1.56376      7.13341     15.81912        -0.260073     -0.038401     -0.761350
      6.04023      4.60073     16.74063         0.202635      0.206408     -0.433038
      3.19838      4.82099     16.79683        -0.125014      0.027221     -0.559585
      6.01247      1.96946     17.06949         0.093394     -0.045353     -0.327311
      3.13060      1.86753     17.54732         0.148177      0.108595     -0.265493
      3.12151      8.51493     18.03956        -0.126109     -0.042814     -0.463922
      6.08359      8.65785     18.25218         0.085318     -0.060418     -0.267874
      1.53704      6.36027     18.39451         0.102756      0.188891     -0.558936
      4.49660      6.51185     18.55664         0.016086      0.045873     -0.052542
      4.43478      3.43274     18.94190         0.108971      0.026489     -0.274367
      1.67733      3.30579     19.31467        -0.007759      0.194148     -0.161307
      4.27045      0.33534     19.72717         0.068601     -0.139620     -0.072068
      1.59503      0.69271     19.79874         0.028087     -0.162068     -0.075884
      6.02784      8.02525     20.86453         0.071049     -0.013195     -0.088976
      3.26553      7.73306     20.86049         0.003518      0.054514     -0.165896
      3.38445      2.68506     21.40786        -0.063319     -0.056325     -0.168480
      1.52229      5.83405     21.45764        -0.038171     -0.018210     -0.119473
      4.57966      5.45711     21.45327        -0.074164      0.107798     -0.130481
      6.07281      2.89288     21.61873         0.034202     -0.064196     -0.092692
      1.67384      7.56030     23.55743        -0.192948     -0.078564     -0.094514
      3.12989      4.84551     23.45052         0.013707      0.131442     -0.113906
      4.40262      7.53184     23.48043         0.068100     -0.088879     -0.096633
      6.03949      4.61823     23.63695         0.088782      0.038015      0.016860
      1.33983      8.56165     14.08116        -0.017597      0.001594      0.203447
      1.30699      3.78324     22.54009        -0.024015     -0.030790      0.062337
      1.05408      5.14251      8.27594        -0.007209      0.023968      0.077639
      6.41199      9.88154     11.31969         0.052059      0.027726      0.108923
      1.16700      0.13993     16.95458         0.029510     -0.001952      0.339106
      6.42369      4.93205     19.68698        -0.127973     -0.043326      0.198500
      6.26722      1.88048      8.40445        -0.057160      0.078652      0.161253
      4.43491      4.98031      8.44745         0.071590      0.062869      0.082880
      1.41213      8.67094      8.68992         0.047805     -0.143384      0.092512
      1.22495      3.29204     11.17519        -0.034932      0.037540      0.056800
      2.95289      0.22753     11.29175         0.031522     -0.105526      0.236199
      6.24002      1.64936     14.23008        -0.059490      0.019796      0.455123
      6.30265      6.82824     16.91476         0.004983      0.170565      0.492012
      4.54723      0.13430     16.99634        -0.057941      0.043467      0.669269
      1.25571      3.39277     17.08136         0.146836     -0.118029      0.544040
      1.28423      8.32913     19.76057         0.164977     -0.000934      0.055501
      2.97521      5.16331     19.75984         0.203007     -0.229723      0.117935
      6.39497      6.71121     22.74570         0.002066      0.020458      0.104830
      0.30061      6.64528     12.10465        -0.027981     -0.031728      0.035306
      0.37270      1.81420     20.57484        -0.235914     -0.009434      0.117421
      4.66368      8.36266      8.66115         0.145652     -0.614515      0.303685
      2.89838      1.99458      8.47291         0.123912      0.031161      0.029488
      4.61122      3.28733     11.04511         0.106568      0.047193      0.447716
      3.01811      6.87040     11.10444        -0.162248      0.219232      0.152590
      2.83914      1.57494     14.06393         0.255749      0.184602      1.498526
      4.68504      8.61080     14.14108         0.295900      0.244074      1.495788
      4.68320      3.30691     17.00387        -0.442418     -0.198180      1.395558
      2.90565      6.78038     17.07998         0.009314      0.185714      1.504888
      4.68497      8.24517     19.55828        -0.209942      0.020375     -0.118884
      3.05387      1.97821     19.60193        -0.006792     -0.014481      0.310519
      2.95803      6.59138     22.56356        -0.012289     -0.074657      0.209644
      4.73357      3.91882     22.54808         0.094055     -0.230252      0.236965
      5.28228      5.13658     13.80523        -0.038838     -0.002352      0.524404
      2.10175      5.22382     14.09680        -0.014044     -0.007813      0.611033
      5.22210      0.36389     22.11685        -0.004311      0.050735      0.145308
      3.11822      8.88080     24.83296         0.048171      0.097979      0.094090
 -----------------------------------------------------------------------------------
    total drift:                                0.047424      0.015707      0.132983
```

For NH₃ alone:

```
  FREE ENERGIE OF THE ION-ELECTRON SYSTEM (eV)
  ---------------------------------------------------
  free  energy   TOTEN  =       -20.19720939 eV

  energy  without entropy=      -20.19720939  energy(sigma->0) =      -20.19720939
```

So E = −1553.1955 − (−1531.8270) − (−20.1972) = −1.171 eV, against PET-MAD's −1.024. The largest force on the molecule's atoms is 0.19 eV/Å.

With H₂O:

```
       N       E                     dE             d eps       ncg     rms          rms(c)
DAV:   1    -0.120834717582E+06   -0.12083E+06   -0.98371E+05  5640   0.182E+03    0.777E+04
DAV:   2    -0.935456300482E+05    0.27289E+05   -0.24014E+06  6615   0.417E+03    0.264E+04
DAV:   3    -0.159048394387E+05    0.77641E+05   -0.65989E+05  6525   0.347E+03    0.185E+04
DAV:   4    -0.179848759038E+05   -0.20800E+04   -0.41173E+05  6930   0.218E+03    0.191E+04
DAV:   5    -0.446511244578E+05   -0.26666E+05   -0.10975E+06  6495   0.252E+03    0.161E+04
DAV:   6    -0.206620898767E+05    0.23989E+05   -0.11336E+05  6960   0.121E+03    0.139E+04
DAV:   7    -0.283891217491E+05   -0.77270E+04   -0.88483E+05  6735   0.194E+03    0.184E+04
DAV:   8    -0.245607797179E+05    0.38283E+04   -0.13680E+05  6960   0.117E+03    0.153E+04
DAV:   9    -0.291927695070E+05   -0.46320E+04   -0.31940E+04  6885   0.643E+02    0.158E+04
DAV:  10    -0.354669267190E+03    0.28838E+05   -0.13738E+05  6870   0.727E+02    0.146E+04
DAV:  11    -0.639008231125E+04   -0.60354E+04   -0.55102E+04  6930   0.790E+02    0.132E+04
DAV:  12    -0.127148374014E+05   -0.63248E+04   -0.30514E+04  6465   0.713E+02    0.122E+04
DAV:  13    -0.184537828784E+05   -0.57389E+04   -0.26768E+04  6780   0.637E+02    0.124E+04
DAV:  14    -0.462160713418E+04    0.13832E+05   -0.13640E+04  6435   0.475E+02    0.142E+04
DAV:  15    -0.164080991071E+05   -0.11786E+05   -0.25059E+05  6960   0.760E+02    0.149E+04
DAV:  16    -0.234893637045E+05   -0.70813E+04   -0.78285E+04  6960   0.116E+03    0.148E+04
DAV:  17    -0.395637978200E+04    0.19533E+05   -0.15177E+04  6660   0.576E+02    0.147E+04
DAV:  18    -0.154336726420E+04    0.24130E+04   -0.17065E+04  6240   0.261E+02    0.140E+04
DAV:  19    -0.128138970135E+04    0.26198E+03   -0.16160E+04  5925   0.335E+02    0.146E+04
DAV:  20    -0.232795241096E+04   -0.10466E+04   -0.11761E+04  6375   0.384E+02    0.151E+04
DAV:  21    -0.232249188428E+04    0.54605E+01   -0.30041E+03  6450   0.163E+02    0.149E+04
DAV:  22    -0.207226128299E+04    0.25023E+03   -0.84105E+02  6540   0.864E+01    0.145E+04
DAV:  23    -0.236741834596E+04   -0.29516E+03   -0.53588E+02  6120   0.712E+01    0.139E+04
DAV:  24    -0.191038657585E+04    0.45703E+03   -0.83441E+02  5760   0.526E+01    0.130E+04
DAV:  25    -0.221618542484E+04   -0.30580E+03   -0.94286E+02  5910   0.106E+02    0.102E+04
DAV:  26    -0.200942428435E+04    0.20676E+03   -0.77830E+02  5730   0.795E+01    0.784E+03
DAV:  27    -0.250707068557E+04   -0.49765E+03   -0.14371E+03  5730   0.105E+02    0.540E+03
DAV:  28    -0.254144047025E+04   -0.34370E+02   -0.73642E+02  6165   0.677E+01    0.518E+03
DAV:  29    -0.248332069733E+04    0.58120E+02   -0.58211E+02  6510   0.366E+01    0.509E+03
DAV:  30    -0.251992953409E+04   -0.36609E+02   -0.60615E+02  6015   0.277E+01    0.513E+03
DAV:  31    -0.265840903393E+04   -0.13848E+03   -0.85404E+02  5745   0.566E+01    0.505E+03
DAV:  32    -0.281574923949E+04   -0.15734E+03   -0.31884E+02  6105   0.320E+01    0.210E+04
DAV:  33    -0.281378939107E+04    0.19598E+01   -0.81621E+02  5970   0.362E+01    0.722E+04
DAV:  34    -0.310687357647E+04   -0.29308E+03   -0.12797E+03  6075   0.667E+01    0.128E+05
DAV:  35    -0.324205903535E+04   -0.13519E+03   -0.87522E+02  5865   0.406E+01    0.119E+05
DAV:  36    -0.352899740508E+04   -0.28694E+03   -0.10835E+03  5910   0.637E+01    0.810E+03
DAV:  37    -0.778132661260E+04   -0.42523E+04   -0.43577E+04  5685   0.176E+02    0.531E+03
DAV:  38    -0.605512199237E+04    0.17262E+04   -0.59170E+03  6030   0.189E+02    0.518E+03
DAV:  39    -0.229346373713E+04    0.37617E+04   -0.46341E+03  5955   0.165E+02    0.550E+03
DAV:  40    -0.294612126659E+04   -0.65266E+03   -0.40771E+03  6330   0.153E+02    0.544E+03
DAV:  41    -0.280430596498E+04    0.14182E+03   -0.11502E+03  5880   0.882E+01    0.574E+03
DAV:  42    -0.340784144530E+04   -0.60354E+03   -0.69372E+03  5910   0.747E+01    0.110E+05
DAV:  43    -0.194316146141E+05   -0.16024E+05   -0.11627E+05  5505   0.504E+02    0.521E+03
DAV:  44    -0.932174073620E+05   -0.73786E+05   -0.22148E+05  6555   0.198E+03    0.836E+03
DAV:  45    -0.970081007855E+05   -0.37907E+04   -0.80069E+04  6945   0.164E+03    0.655E+03
DAV:  46    -0.666278868345E+05    0.30380E+05   -0.19386E+04  6960   0.746E+02    0.415E+03
DAV:  47    -0.259979251080E+04    0.64028E+05   -0.23660E+05  6840   0.123E+03    0.981E+03
DAV:  48    -0.677584095534E+04   -0.41760E+04   -0.68290E+04  6795   0.799E+02    0.678E+03
DAV:  49    -0.781475112344E+04   -0.10389E+04   -0.17619E+04  6600   0.449E+02    0.638E+03
DAV:  50    -0.649528609145E+04    0.13195E+04   -0.45845E+03  6540   0.235E+02    0.420E+03
DAV:  51    -0.268933905120E+04    0.38059E+04   -0.13465E+04  6300   0.390E+02    0.316E+03
DAV:  52    -0.130804637760E+05   -0.10391E+05   -0.67126E+04  6360   0.108E+03    0.328E+03
DAV:  53    -0.114665485921E+05    0.16139E+04   -0.14589E+04  6555   0.450E+02    0.173E+03
DAV:  54    -0.617443894100E+04    0.52921E+04   -0.55400E+03  6570   0.300E+02    0.162E+03
DAV:  55    -0.330941213442E+04    0.28650E+04   -0.10636E+04  6435   0.363E+02    0.282E+03
DAV:  56    -0.354967322418E+04   -0.24026E+03   -0.27543E+04  6705   0.460E+02    0.258E+03
DAV:  57    -0.778325098045E+04   -0.42336E+04   -0.23568E+04  6705   0.520E+02    0.477E+03
DAV:  58    -0.760418794907E+04    0.17906E+03   -0.14545E+04  6825   0.348E+02    0.245E+03
DAV:  59    -0.463899261425E+04    0.29652E+04   -0.43891E+03  6720   0.232E+02    0.490E+03
DAV:  60    -0.529492400271E+04   -0.65593E+03   -0.16066E+03  6165   0.126E+02    0.609E+04
DAV:  61    -0.301035840108E+04    0.22846E+04   -0.16559E+03  6165   0.130E+02    0.289E+03
DAV:  62    -0.396497630321E+04   -0.95462E+03   -0.22289E+04  6495   0.289E+02    0.275E+03
DAV:  63    -0.404114982161E+04   -0.76174E+02   -0.10330E+04  5775   0.317E+02    0.107E+03
DAV:  64    -0.314682927110E+04    0.89432E+03   -0.38047E+03  5865   0.218E+02    0.983E+02
DAV:  65    -0.231326183716E+04    0.83357E+03   -0.45824E+03  5940   0.180E+02    0.580E+02
DAV:  66    -0.292916404620E+04   -0.61590E+03   -0.36237E+03  6285   0.160E+02    0.514E+02
DAV:  67    -0.264769770204E+04    0.28147E+03   -0.46082E+03  6120   0.178E+02    0.424E+02
DAV:  68    -0.248838474103E+04    0.15931E+03   -0.17439E+03  5715   0.156E+02    0.406E+02
DAV:  69    -0.254413808130E+04   -0.55753E+02   -0.48307E+02  5655   0.910E+01    0.385E+02
DAV:  70    -0.228738610337E+04    0.25675E+03   -0.12454E+03  6090   0.739E+01    0.357E+02
DAV:  71    -0.234047565717E+04   -0.53090E+02   -0.52031E+02  5340   0.528E+01    0.331E+02
DAV:  72    -0.236966230791E+04   -0.29187E+02   -0.21555E+03  5670   0.115E+02    0.436E+02
DAV:  73    -0.215252697063E+04    0.21714E+03   -0.10938E+03  6150   0.843E+01    0.371E+02
DAV:  74    -0.204794652970E+04    0.10458E+03   -0.77651E+02  6360   0.745E+01    0.297E+02
DAV:  75    -0.201019873157E+04    0.37748E+02   -0.32096E+02  6225   0.542E+01    0.286E+02
DAV:  76    -0.194415528703E+04    0.66043E+02   -0.37348E+02  6060   0.408E+01    0.276E+02
DAV:  77    -0.219554874554E+04   -0.25139E+03   -0.14504E+03  6015   0.121E+02    0.283E+02
DAV:  78    -0.196553816791E+04    0.23001E+03   -0.95397E+02  6330   0.661E+01    0.260E+02
DAV:  79    -0.193502003866E+04    0.30518E+02   -0.63340E+02  6210   0.596E+01    0.274E+02
DAV:  80    -0.183520720543E+04    0.99813E+02   -0.37466E+02  6240   0.597E+01    0.279E+02
DAV:  81    -0.176629841987E+04    0.68909E+02   -0.19903E+02  6075   0.385E+01    0.285E+02
DAV:  82    -0.170453246717E+04    0.61766E+02   -0.10032E+03  5955   0.858E+01    0.262E+02
DAV:  83    -0.164672804180E+04    0.57804E+02   -0.10500E+03  5955   0.631E+01    0.273E+02
DAV:  84    -0.161541974966E+04    0.31308E+02   -0.17385E+02  6135   0.386E+01    0.269E+02
DAV:  85    -0.161909956038E+04   -0.36798E+01   -0.11215E+02  6105   0.256E+01    0.270E+02
DAV:  86    -0.160795063627E+04    0.11149E+02   -0.15981E+02  5910   0.147E+01    0.267E+02
DAV:  87    -0.189126802365E+04   -0.28332E+03   -0.75702E+02  6180   0.632E+01    0.299E+02
DAV:  88    -0.163752391834E+04    0.25374E+03   -0.12535E+03  5835   0.717E+01    0.274E+02
DAV:  89    -0.167264070082E+04   -0.35117E+02   -0.22264E+02  5970   0.585E+01    0.276E+02
DAV:  90    -0.174228239026E+04   -0.69642E+02   -0.26737E+02  6405   0.442E+01    0.291E+02
DAV:  91    -0.170269553435E+04    0.39587E+02   -0.46972E+02  6135   0.375E+01    0.296E+02
DAV:  92    -0.198575566228E+04   -0.28306E+03   -0.55556E+02  5865   0.844E+01    0.291E+02
DAV:  93    -0.207118456274E+04   -0.85429E+02   -0.67373E+02  6105   0.772E+01    0.293E+02
DAV:  94    -0.218522985378E+04   -0.11405E+03   -0.53507E+02  6075   0.598E+01    0.270E+02
DAV:  95    -0.195307823807E+04    0.23215E+03   -0.64424E+02  6375   0.669E+01    0.249E+02
DAV:  96    -0.183853654981E+04    0.11454E+03   -0.28581E+02  6165   0.382E+01    0.242E+02
DAV:  97    -0.184398443108E+04   -0.54479E+01   -0.39673E+02  5955   0.603E+01    0.201E+02
DAV:  98    -0.175950538845E+04    0.84479E+02   -0.61934E+02  6000   0.665E+01    0.166E+02
DAV:  99    -0.174530571133E+04    0.14200E+02   -0.58000E+02  6105   0.577E+01    0.178E+02
DAV: 100    -0.172218795958E+04    0.23118E+02   -0.15605E+02  5985   0.280E+01    0.152E+02
DAV: 101    -0.170268492417E+04    0.19503E+02   -0.18932E+02  6075   0.329E+01    0.142E+02
DAV: 102    -0.180610864209E+04   -0.10342E+03   -0.56379E+02  5985   0.699E+01    0.137E+02
DAV: 103    -0.166088290408E+04    0.14523E+03   -0.68160E+02  6000   0.645E+01    0.128E+02
DAV: 104    -0.170106758853E+04   -0.40185E+02   -0.52967E+02  5865   0.498E+01    0.149E+02
DAV: 105    -0.167576132417E+04    0.25306E+02   -0.91806E+01  5955   0.334E+01    0.117E+02
DAV: 106    -0.162493180927E+04    0.50830E+02   -0.24495E+02  5970   0.369E+01    0.812E+01
DAV: 107    -0.161426972218E+04    0.10662E+02   -0.38523E+02  5940   0.449E+01    0.716E+01
DAV: 108    -0.159415384992E+04    0.20116E+02   -0.23160E+02  6015   0.348E+01    0.544E+01
DAV: 109    -0.158478149947E+04    0.93724E+01   -0.13241E+02  5895   0.226E+01    0.496E+01
DAV: 110    -0.157894231131E+04    0.58392E+01   -0.66145E+01  6045   0.143E+01    0.422E+01
DAV: 111    -0.158429453479E+04   -0.53522E+01   -0.74560E+01  5745   0.164E+01    0.538E+01
DAV: 112    -0.156688980847E+04    0.17405E+02   -0.23558E+02  5850   0.255E+01    0.463E+01
DAV: 113    -0.156521622335E+04    0.16736E+01   -0.18471E+01  6180   0.154E+01    0.441E+01
DAV: 114    -0.156641743869E+04   -0.12012E+01   -0.22126E+01  5595   0.156E+01    0.373E+01
DAV: 115    -0.156474303564E+04    0.16744E+01   -0.10907E+01  6315   0.149E+01    0.344E+01
DAV: 116    -0.156539071070E+04   -0.64768E+00   -0.58660E+00  6045   0.111E+01    0.334E+01
DAV: 117    -0.156245693839E+04    0.29338E+01   -0.14564E+01  5655   0.106E+01    0.313E+01
DAV: 118    -0.156540274366E+04   -0.29458E+01   -0.84865E+00  6015   0.122E+01    0.287E+01
DAV: 119    -0.156542103415E+04   -0.18290E-01   -0.17285E+01  5925   0.968E+00    0.252E+01
DAV: 120    -0.156406328531E+04    0.13577E+01   -0.43897E+00  6075   0.501E+00    0.227E+01
DAV: 121    -0.156275093753E+04    0.13123E+01   -0.61423E+00  6060   0.424E+00    0.222E+01
DAV: 122    -0.155675365353E+04    0.59973E+01   -0.76792E+01  5205   0.294E+01    0.220E+01
DAV: 123    -0.155520656021E+04    0.15471E+01   -0.92631E+00  5895   0.115E+01    0.166E+01
DAV: 124    -0.155531599477E+04   -0.10943E+00   -0.28453E+00  5310   0.886E+00    0.138E+01
DAV: 125    -0.155409170332E+04    0.12243E+01   -0.29711E+00  6225   0.729E+00    0.105E+01
DAV: 126    -0.155324283938E+04    0.84886E+00   -0.19443E+00  6255   0.449E+00    0.814E+00
DAV: 127    -0.155232843770E+04    0.91440E+00   -0.13501E+00  6015   0.410E+00    0.600E+00
DAV: 128    -0.155176242637E+04    0.56601E+00   -0.91970E-01  6105   0.312E+00    0.484E+00
DAV: 129    -0.155119593595E+04    0.56649E+00   -0.44119E-01  6330   0.258E+00    0.406E+00
DAV: 130    -0.155074259694E+04    0.45334E+00   -0.28690E-01  6180   0.224E+00    0.350E+00
DAV: 131    -0.155011006599E+04    0.63253E+00   -0.25314E-01  6000   0.324E+00    0.281E+00
DAV: 132    -0.154961665775E+04    0.49341E+00   -0.42570E-01  5850   0.342E+00    0.237E+00
DAV: 133    -0.154938168557E+04    0.23497E+00   -0.29407E-01  5970   0.181E+00    0.253E+00
DAV: 134    -0.154926732984E+04    0.11436E+00   -0.80578E-02  6120   0.105E+00    0.254E+00
DAV: 135    -0.154920312966E+04    0.64200E-01   -0.46925E-02  5955   0.968E-01    0.236E+00
DAV: 136    -0.154913318383E+04    0.69946E-01   -0.73749E-02  5835   0.157E+00    0.185E+00
DAV: 137    -0.154894396093E+04    0.18922E+00   -0.26832E-01  5580   0.338E+00    0.155E+00
DAV: 138    -0.154883168618E+04    0.11227E+00   -0.24911E-01  5655   0.174E+00    0.155E+00
DAV: 139    -0.154873465845E+04    0.97028E-01   -0.63915E-02  6030   0.121E+00    0.140E+00
DAV: 140    -0.154866043584E+04    0.74223E-01   -0.29972E-02  5910   0.932E-01    0.123E+00
DAV: 141    -0.154854103220E+04    0.11940E+00   -0.21891E-02  5790   0.150E+00    0.109E+00
DAV: 142    -0.154841944018E+04    0.12159E+00   -0.44259E-02  5850   0.175E+00    0.999E-01
DAV: 143    -0.154834929329E+04    0.70147E-01   -0.58389E-02  5895   0.127E+00    0.876E-01
DAV: 144    -0.154832546814E+04    0.23825E-01   -0.43358E-02  5790   0.630E-01    0.888E-01
DAV: 145    -0.154831328129E+04    0.12187E-01   -0.66894E-03  5400   0.293E-01    0.923E-01
DAV: 146    -0.154830006246E+04    0.13219E-01   -0.12878E-03  5280   0.253E-01    0.871E-01
DAV: 147    -0.154810553214E+04    0.19453E+00   -0.54769E-02  5820   0.408E+00    0.981E-01
DAV: 148    -0.154803711016E+04    0.68422E-01   -0.12498E-01  6075   0.210E+00    0.118E+00
DAV: 149    -0.154803697661E+04    0.13355E-03   -0.92613E-02  5790   0.680E-01    0.638E-01
DAV: 150    -0.154802996708E+04    0.70095E-02   -0.71983E-03  5655   0.324E-01    0.581E-01
DAV: 151    -0.154800394621E+04    0.26021E-01   -0.45424E-03  5850   0.869E-01    0.567E-01
DAV: 152    -0.154796093089E+04    0.43015E-01   -0.24471E-02  5805   0.179E+00    0.627E-01
DAV: 153    -0.154795061351E+04    0.10317E-01   -0.56539E-02  6060   0.939E-01    0.605E-01
DAV: 154    -0.154795218824E+04   -0.15747E-02   -0.22407E-02  5055   0.334E-01    0.337E-01
DAV: 155    -0.154795181218E+04    0.37606E-03   -0.20678E-03  5040   0.116E-01    0.332E-01
DAV: 156    -0.154795181396E+04   -0.17843E-05   -0.28430E-04  3405   0.589E-02
   1 F= -.15479518E+04 E0= -.15479514E+04  d E =-.833436E-03

  FREE ENERGIE OF THE ION-ELECTRON SYSTEM (eV)
  ---------------------------------------------------
  free  energy   TOTEN  =     -1547.95181396 eV

  energy  without entropy=    -1547.95098053  energy(sigma->0) =    -1547.95139725

 dipolmoment           0.000000      0.000000      0.496541 electrons x Angstroem

 POSITION                                       TOTAL-FORCE (eV/Angst)
 -----------------------------------------------------------------------------------
      4.90470      2.96156     24.96973         0.042343      0.018624      0.056335
      3.54303      3.56890     24.56156        -0.006951     -0.088939     -0.007128
      4.37270      2.76733      7.54042        -0.123700     -0.132258     -0.107738
      1.50316      2.55567      7.42318        -0.010667     -0.095791     -0.107226
      6.11258      9.52426      8.51121         0.173186      0.151103     -0.002793
      3.35019      9.70947      8.09831        -0.226251      0.308054     -0.074773
      5.63274      6.89518      7.95894        -0.100314      0.033333      0.024214
      3.06185      6.89184      8.95494        -0.019816      0.001282     -0.081647
      2.95440      3.62738      9.61517         0.012389     -0.103577     -0.097307
      5.97866      3.80110      9.72303        -0.024867     -0.105364      0.008435
      1.54144      1.28797      9.81977        -0.007659     -0.012010     -0.183471
      4.44763      1.58578     10.12400        -0.083138      0.046499     -0.083469
      4.52422      8.27232     10.53919         0.124580      0.160039     -0.202650
      1.71038      8.27590     10.82694         0.071815      0.111506     -0.183550
      4.23233      5.29948     11.20887         0.133713     -0.312584     -0.135614
      1.55037      5.60876     11.24276        -0.042673     -0.042053     -0.089843
      5.97021      2.95550     12.31524        -0.065346      0.063107     -0.290829
      3.17927      2.73283     12.41897         0.186707      0.366765     -0.681565
      3.34091      7.57126     12.92043        -0.427256     -0.418355     -0.702647
      1.47003      0.72583     13.02680        -0.106015      0.000901     -0.341409
      4.42356      0.37921     13.07789        -0.004868      0.104282     -0.253623
      6.04598      7.73618     13.15614         0.044005     -0.044573     -0.185368
      1.49648      2.50835     15.00526         0.108179     -0.072951     -0.483862
      3.18089      9.81944     15.12156        -0.012035      0.058126     -0.498105
      4.26544      2.62363     15.13097        -0.227903     -0.242350     -0.952637
      6.02283      9.46936     15.20704        -0.208086     -0.129791     -0.592195
      4.34107      7.36138     15.70684         0.248018      0.250774     -0.962619
      1.56376      7.13341     15.81912        -0.263951     -0.049728     -0.780564
      6.04023      4.60073     16.74063         0.207426      0.222234     -0.454002
      3.19838      4.82099     16.79683        -0.129386      0.037448     -0.574428
      6.01247      1.96946     17.06949         0.077698     -0.026068     -0.345596
      3.13060      1.86753     17.54732         0.154481      0.119767     -0.274731
      3.12151      8.51493     18.03956        -0.141147     -0.077562     -0.474354
      6.08359      8.65785     18.25218         0.045235     -0.080291     -0.241452
      1.53704      6.36027     18.39451         0.113395      0.188370     -0.561322
      4.49660      6.51185     18.55664        -0.010505      0.033303     -0.050594
      4.43478      3.43274     18.94190         0.113010      0.051359     -0.283866
      1.67733      3.30579     19.31467         0.042620      0.207326     -0.183173
      4.27045      0.33534     19.72717         0.049011     -0.177071     -0.069949
      1.59503      0.69271     19.79874         0.089531     -0.141331     -0.105957
      6.02326      8.00992     20.86353         0.066095     -0.026638     -0.070912
      3.25812      7.73437     20.86691        -0.004262      0.002912     -0.104167
      3.38376      2.68453     21.41298        -0.043223      0.006111     -0.126116
      1.52541      5.81738     21.46252        -0.007321      0.004455     -0.048769
      4.58939      5.44978     21.44575        -0.081106      0.159132     -0.102377
      6.07248      2.89615     21.60038        -0.065637      0.016414     -0.046919
      1.65963      7.56389     23.55387        -0.097698     -0.016599     -0.014577
      3.12241      4.83955     23.46058        -0.025381      0.243245     -0.114143
      4.40391      7.52345     23.47756        -0.017827     -0.073170     -0.037067
      6.02080      4.57974     23.64663         0.134401      0.109598      0.041622
      4.11088      2.75604     24.45847        -0.020517      0.010050     -0.049678
      1.33983      8.56165     14.08116        -0.017266      0.004138      0.197688
      1.29818      3.76312     22.56676        -0.036299     -0.066760      0.032562
      1.05408      5.14251      8.27594        -0.012956      0.024165      0.067556
      6.41199      9.88154     11.31969         0.050558      0.026438      0.116082
      1.16700      0.13993     16.95458         0.032107     -0.006742      0.334177
      6.42369      4.93205     19.68698        -0.076814     -0.005199      0.165267
      6.26722      1.88048      8.40445        -0.056172      0.072652      0.138538
      4.43491      4.98031      8.44745         0.075255      0.076720      0.060234
      1.41213      8.67094      8.68992         0.035274     -0.149842      0.059603
      1.22495      3.29204     11.17519        -0.035047      0.042187      0.035626
      2.95289      0.22753     11.29175         0.030071     -0.110772      0.212833
      6.24002      1.64936     14.23008        -0.062250      0.024222      0.452536
      6.30265      6.82824     16.91476         0.003038      0.168272      0.501518
      4.54723      0.13430     16.99634        -0.054640      0.052103      0.713243
      1.25571      3.39277     17.08136         0.149798     -0.117097      0.563505
      1.28423      8.32913     19.76057         0.109712      0.035874      0.097985
      2.97521      5.16331     19.75984         0.130871     -0.208562      0.168826
      6.39109      6.69333     22.74965         0.018219      0.033000      0.098150
      0.30061      6.64528     12.10465        -0.028330     -0.035007      0.022893
      0.37270      1.81420     20.57484        -0.216228     -0.165447      0.113012
      4.66368      8.36266      8.66115         0.142391     -0.617145      0.253028
      2.89838      1.99458      8.47291         0.126224     -0.006654     -0.005011
      4.61122      3.28733     11.04511         0.101332      0.036757      0.340117
      3.01811      6.87040     11.10444        -0.149176      0.273541      0.028764
      2.83914      1.57494     14.06393         0.247492      0.168496      1.466393
      4.68504      8.61080     14.14108         0.291022      0.270187      1.488418
      4.68320      3.30691     17.00387        -0.433342     -0.240546      1.447458
      2.90565      6.78038     17.07998         0.017529      0.194959      1.539731
      4.68497      8.24517     19.55828        -0.105978      0.166484     -0.058150
      3.05387      1.97821     19.60193        -0.089819     -0.143313      0.279245
      2.94164      6.61663     22.57517         0.068223     -0.097556      0.112677
      4.72867      3.91546     22.50888         0.162944     -0.378915      0.060177
      5.28228      5.13658     13.80523        -0.028680     -0.004943      0.502275
      2.10175      5.22382     14.09680        -0.029715      0.001329      0.609678
      5.18516      0.35690     22.16930        -0.024925      0.086516      0.142621
      3.15627      8.86848     24.95485         0.033246     -0.020606     -0.073082
 -----------------------------------------------------------------------------------
    total drift:                                0.060493     -0.024860      0.729293
```

So E = −1547.9514 − (−1531.8270) − (−15.0644) = −1.060 eV, against PET-MAD's −0.947. The largest force on the molecule's atoms is 0.09 eV/Å.

With CO₂:

```
       N       E                     dE             d eps       ncg     rms          rms(c)
DAV:   1    -0.155812083804E+04   -0.15581E+04   -0.24761E+00  5970   0.110E+01    0.567E+00
DAV:   2    -0.155776300140E+04    0.35784E+00   -0.26903E+00  4980   0.148E+01    0.487E+00
DAV:   3    -0.155762141617E+04    0.14159E+00   -0.66516E-01  5100   0.325E+00    0.117E+00
DAV:   4    -0.155758230362E+04    0.39113E-01   -0.14774E-01  5955   0.190E+00    0.161E+00
DAV:   5    -0.155754851257E+04    0.33791E-01   -0.89421E-02  5820   0.130E+00    0.660E-01
DAV:   6    -0.155753499064E+04    0.13522E-01   -0.39276E-02  5835   0.801E-01    0.574E-01
DAV:   7    -0.155752157757E+04    0.13413E-01   -0.27667E-02  5850   0.941E-01    0.407E-01
DAV:   8    -0.155752660813E+04   -0.50306E-02   -0.32396E-02  4635   0.771E-01    0.361E-01
DAV:   9    -0.155752143985E+04    0.51683E-02   -0.11942E-02  5220   0.541E-01    0.160E-01
DAV:  10    -0.155752228544E+04   -0.84560E-03   -0.41522E-03  4680   0.212E-01    0.248E-01
DAV:  11    -0.155752242731E+04   -0.14187E-03   -0.66072E-04  4680   0.841E-02    0.216E-01
DAV:  12    -0.155752190521E+04    0.52210E-03   -0.31368E-03  3570   0.181E-01    0.173E-01
DAV:  13    -0.155752328688E+04   -0.13817E-02   -0.74397E-03  3450   0.294E-01    0.216E-01
DAV:  14    -0.155752211949E+04    0.11674E-02   -0.16466E-03  4515   0.134E-01    0.177E-01
DAV:  15    -0.155752217515E+04   -0.55660E-04   -0.17182E-04  3075   0.593E-02
   1 F= -.15575222E+04 E0= -.15575216E+04  d E =-.121104E-02

  FREE ENERGIE OF THE ION-ELECTRON SYSTEM (eV)
  ---------------------------------------------------
  free  energy   TOTEN  =     -1557.52217515 eV

  energy  without entropy=    -1557.52096410  energy(sigma->0) =    -1557.52156962

 dipolmoment           0.000000      0.000000      0.689698 electrons x Angstroem

 POSITION                                       TOTAL-FORCE (eV/Angst)
 -----------------------------------------------------------------------------------
      3.87466      3.36680     25.50953         0.039964      0.118521      0.162217
      4.37270      2.76733      7.54042        -0.127900     -0.147233     -0.104811
      1.50316      2.55567      7.42318        -0.009410     -0.103734     -0.096778
      6.11258      9.52426      8.51121         0.154002      0.133129     -0.002279
      3.35019      9.70947      8.09831        -0.213751      0.288784     -0.066454
      5.63274      6.89518      7.95894        -0.121707      0.059803      0.048431
      3.06185      6.89184      8.95494         0.004907      0.033995     -0.134158
      2.95440      3.62738      9.61517         0.000062     -0.126744     -0.151788
      5.97866      3.80110      9.72303        -0.010876     -0.106177     -0.044864
      1.54144      1.28797      9.81977         0.000728     -0.016099     -0.229892
      4.44763      1.58578     10.12400        -0.090967      0.020077     -0.135080
      4.52422      8.27232     10.53919         0.144603      0.175471     -0.296098
      1.71038      8.27590     10.82694         0.080682      0.142988     -0.245778
      4.23233      5.29948     11.20887         0.124735     -0.303435     -0.188328
      1.55037      5.60876     11.24276        -0.008704     -0.020671     -0.136290
      5.97021      2.95550     12.31524        -0.094235      0.054520     -0.362188
      3.17927      2.73283     12.41897         0.213717      0.378706     -0.760762
      3.34091      7.57126     12.92043        -0.448274     -0.430012     -0.790735
      1.47003      0.72583     13.02680        -0.123059     -0.015605     -0.389933
      4.42356      0.37921     13.07789        -0.005999      0.114480     -0.294991
      6.04598      7.73618     13.15614         0.045449     -0.034401     -0.202184
      1.49648      2.50835     15.00526         0.116549     -0.096090     -0.502234
      3.18089      9.81944     15.12156        -0.013177      0.061476     -0.513530
      4.26544      2.62363     15.13097        -0.234529     -0.262941     -0.980615
      6.02283      9.46936     15.20704        -0.212044     -0.124175     -0.607268
      4.34107      7.36138     15.70684         0.263022      0.273120     -0.996356
      1.56376      7.13341     15.81912        -0.266382     -0.040478     -0.789677
      6.04023      4.60073     16.74063         0.198881      0.208911     -0.455350
      3.19838      4.82099     16.79683        -0.126726      0.024685     -0.578085
      6.01247      1.96946     17.06949         0.086132     -0.040571     -0.347394
      3.13060      1.86753     17.54732         0.154519      0.111135     -0.288998
      3.12151      8.51493     18.03956        -0.143403     -0.067263     -0.473380
      6.08359      8.65785     18.25218         0.038001     -0.072060     -0.243723
      1.53704      6.36027     18.39451         0.126107      0.192725     -0.577180
      4.49660      6.51185     18.55664        -0.017508      0.041651     -0.067187
      4.43478      3.43274     18.94190         0.098635      0.040623     -0.276816
      1.67733      3.30579     19.31467         0.069683      0.194461     -0.199638
      4.27045      0.33534     19.72717         0.037299     -0.176600     -0.091901
      1.59503      0.69271     19.79874         0.095305     -0.135697     -0.114986
      6.02301      8.00858     20.86284         0.050518      0.020917     -0.099475
      3.25701      7.72849     20.87309         0.041151      0.041411     -0.194088
      3.38071      2.67525     21.41683        -0.041667     -0.025992     -0.116878
      1.51782      5.81368     21.46040         0.001977     -0.028459     -0.082753
      4.61689      5.45736     21.41784        -0.016009      0.113093     -0.161966
      6.06488      2.89271     21.60430        -0.026290     -0.012019     -0.090211
      1.66298      7.52042     23.58812        -0.084692     -0.030952     -0.091515
      3.13507      4.81230     23.42031         0.024708      0.090577     -0.091981
      4.40358      7.48888     23.48947         0.011311     -0.080232     -0.129632
      5.97808      4.58022     23.65716         0.072749      0.027054      0.051153
      3.70582      4.12197     26.36078        -0.044788      0.207296      0.163425
      4.05121      2.53374     24.70913         0.096597     -0.301174     -0.442501
      1.33983      8.56165     14.08116        -0.018126      0.000215      0.213224
      1.27857      3.74528     22.60029        -0.020671     -0.039146      0.061659
      1.05408      5.14251      8.27594        -0.007045      0.025025      0.090802
      6.41199      9.88154     11.31969         0.053600      0.021764      0.117999
      1.16700      0.13993     16.95458         0.030715      0.000797      0.350042
      6.42369      4.93205     19.68698        -0.009873     -0.055907      0.101882
      6.26722      1.88048      8.40445        -0.057866      0.078410      0.169043
      4.43491      4.98031      8.44745         0.072070      0.062407      0.096034
      1.41213      8.67094      8.68992         0.048163     -0.144040      0.106589
      1.22495      3.29204     11.17519        -0.033607      0.042254      0.071508
      2.95289      0.22753     11.29175         0.030557     -0.100838      0.250479
      6.24002      1.64936     14.23008        -0.061742      0.029500      0.476127
      6.30265      6.82824     16.91476         0.005816      0.161919      0.510244
      4.54723      0.13430     16.99634        -0.060306      0.059987      0.718405
      1.25571      3.39277     17.08136         0.148739     -0.122072      0.578333
      1.28423      8.32913     19.76057         0.103101      0.039919      0.097423
      2.97521      5.16331     19.75984         0.061863     -0.209534      0.078017
      6.39373      6.69530     22.75371        -0.002717      0.008408      0.149290
      0.30061      6.64528     12.10465        -0.033182     -0.035228      0.038946
      0.37270      1.81420     20.57484        -0.265681     -0.068324      0.141552
      4.66368      8.36266      8.66115         0.142081     -0.615215      0.330224
      2.89838      1.99458      8.47291         0.126246      0.026694      0.067736
      4.61122      3.28733     11.04511         0.103893      0.047186      0.495952
      3.01811      6.87040     11.10444        -0.173501      0.211434      0.200987
      2.83914      1.57494     14.06393         0.261398      0.197776      1.551373
      4.68504      8.61080     14.14108         0.307198      0.245092      1.552287
      4.68320      3.30691     17.00387        -0.443387     -0.216507      1.465422
      2.90565      6.78038     17.07998        -0.001943      0.181822      1.565274
      4.68497      8.24517     19.55828        -0.114842      0.137951      0.066498
      3.05387      1.97821     19.60193        -0.090582     -0.164762      0.306171
      2.93688      6.60371     22.57350        -0.024775      0.009686      0.259692
      4.70921      3.94687     22.49152         0.054165     -0.307662      0.173625
      5.28228      5.13658     13.80523        -0.023019     -0.007557      0.543525
      2.10175      5.22382     14.09680        -0.031977     -0.008864      0.630206
      5.17793      0.37414     22.16928        -0.013035      0.066764      0.149071
      3.17543      8.69738     25.07050         0.028376      0.069851      0.037844
 -----------------------------------------------------------------------------------
    total drift:                                0.026844     -0.002838     -0.061487
```

For CO₂ alone:

```
  FREE ENERGIE OF THE ION-ELECTRON SYSTEM (eV)
  ---------------------------------------------------
  free  energy   TOTEN  =       -25.19075556 eV

  energy  without entropy=      -25.19075556  energy(sigma->0) =      -25.19075556
```

So E = −1557.5216 − (−1531.8270) − (−25.1908) = −0.504 eV, against PET-MAD's −0.531. The largest force on the molecule's atoms is 0.54 eV/Å.

### Result

| Molecule | PET-MAD (eV) | DFT at that geometry, where checked (eV) | Closest contacts (Å) |
| --- | --- | --- | --- |
| H₂O, split | −1.45 | −1.49 | H–O 0.97, O–Ta 2.03 |
| NH₃ | −1.02 | −1.17 | H–O 2.20, N–Ta 2.36 |
| H₂O | −0.95 | −1.06 | H–O 1.73, O–Ta 2.35 |
| CO₂ | −0.53 | −0.50 | C–O 2.65, O–Ta 2.71 |
| CO | −0.46 |  | C–Ta 2.41, O–O 3.26 |

DFT differs from PET-MAD by −0.04, −0.15, −0.11 and +0.03 eV. The largest in size, 0.15 eV, is taken as PET-MAD's error bar for the molecules that were checked.

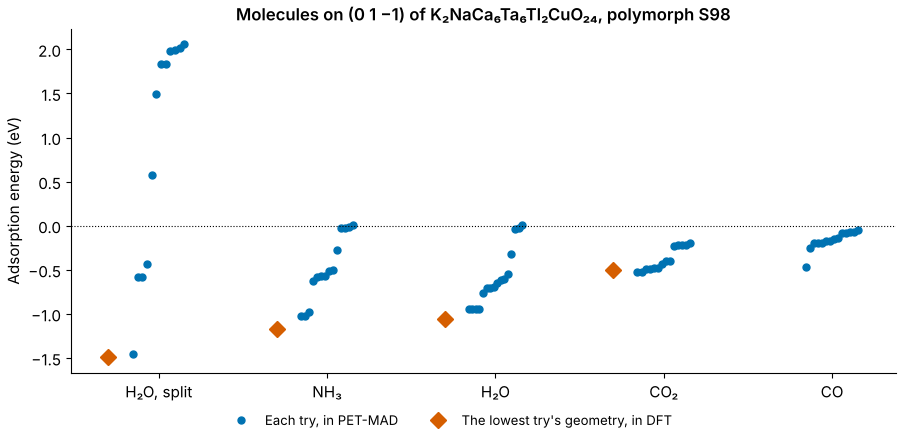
The adsorption energy at the end of each try that counts. Below zero the molecule is bound.

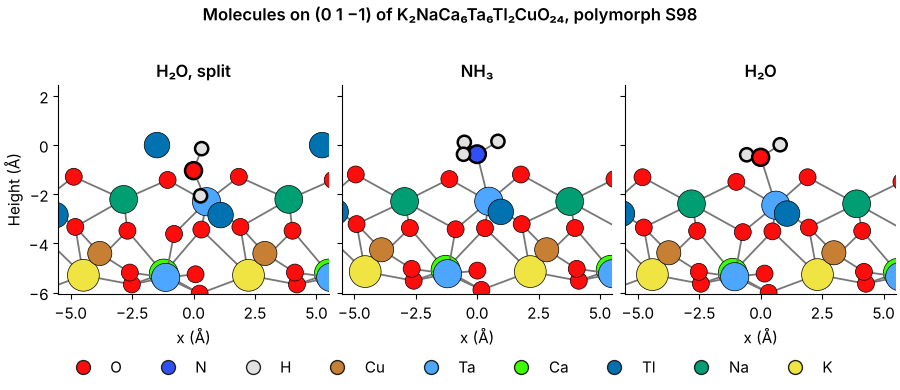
The geometries of the most strongly bound molecules in PET-MAD, seen along y, with a slice of the slab 7.2 Å deep. The molecule's atoms have heavy outlines and are drawn in front, and heights are from the face's outermost atom, which can lie outside the slice.

### Limits

These are static energies at 0 K for one molecule in each cell, with no zero-point energy or entropy. No barrier to splitting was calculated, and a search from random starts can miss the lowest site. Molecules with a spin, such as O₂, were left out, as PET-MAD has none. CO₂ was only started straight, and its lowest try stayed nearly so. Bent and bonded to the face, it might bind far more strongly. Spin–orbit coupling is left out, though it is strong in Ta and Tl.
